# Simulated properties of Y12ZnSn4, polymorph F1

Y12ZnSn4 is treated as an alloy, with no charges. A structure search gave the polymorphs and their orderings their names. “The learned potential” is the interatomic potential of that search. PET-MAD and PET-OMat are open learned potentials, and are named wherever they're used. Our DFT code, like VASP, is a plane-wave DFT code. These logs supplement a report on the compound, whose other calculations supply the inputs that aren't derived here.

F1-1, one ordering of polymorph F1, as relaxed in r²SCAN+rVV10 with no U, in fractional coordinates:
C2/m; a 14.139, b 9.760, c 8.081, α 90.0, β 118.7, γ 90.0
Y 8j 0.790 0.311 0.733
Y 8j 0.055 0.675 0.738
Y 4i 0.580 0.500 0.392
Y 4i 0.310 0.500 0.014
Zn 2b 0.000 0.500 0.000
Sn 4g 0.000 0.159 0.000
Sn 4i 0.176 0.500 0.557
Y has 11 to 13 neighbours at 3.05–3.93 Å; Zn has 8 neighbours at 3.10–3.28 Å (uncounted ones from 3.33, among them Sn); Sn has 8 or 10 neighbours at 3.05–3.43 Å (uncounted ones from 3.11, among them Zn/Sn).

A calculation below may use another cell or other axes, or relax the structure again.

## Charges and bonding of Y12ZnSn4 in polymorph F1

Values are weighted means over 2 orderings of this polymorph, ordering F1-1 (C2/m) (95%) and ordering F1-3 (C2) (5%), which together stand for 100% of its weight at 300 K. Each one's share includes the orderings that it stands for, which have no DFT of their own.

Bader's analysis divides space at the surfaces across which the electron density has no gradient, so that each nucleus has a basin. The basins were found in the density of all electrons, rebuilt from the projector-augmented waves, with the weights of Yu and Trinkle in critic2. The smooth valence density was then added up in them, since a grid can't resolve the cusps at the nuclei.

### Ordering F1-1 (C2/m)

The cell has 17 atoms, and these vectors in Å, which fix the axes x, y and z and all fractional coordinates: a₁ = (-3.8922, 0.0000, 7.0823); a₂ = (7.0696, -4.8798, 0.0115); a₃ = (7.0696, 4.8798, 0.0115). The density is that of r²SCAN+rVV10 in VASP at 600 eV, on a 5×5×5 mesh of k-points, and is tabulated on a grid of 144×144×144 points.

```
       N       E                     dE             d eps       ncg     rms          rms(c)
DAV:   1    -0.355699352352E+03   -0.35570E+03   -0.77776E+00 14760   0.224E+01    0.575E+00
DAV:   2    -0.355674178579E+03    0.25174E-01   -0.57663E-01 17472   0.130E+01    0.530E+00
DAV:   3    -0.355675248823E+03   -0.10702E-02   -0.10666E-01 18064   0.427E+00    0.277E+00
DAV:   4    -0.355680810923E+03   -0.55621E-02   -0.43680E-02 18096   0.166E+00    0.232E-01
DAV:   5    -0.355681028113E+03   -0.21719E-03   -0.10779E-02 17784   0.136E+00    0.233E-01
DAV:   6    -0.355681398259E+03   -0.37015E-03   -0.28684E-03 18096   0.432E-01    0.872E-02
DAV:   7    -0.355681435114E+03   -0.36855E-04   -0.99036E-04 18096   0.300E-01    0.375E-02
DAV:   8    -0.355681431954E+03    0.31606E-05   -0.33091E-04 11912   0.161E-01    0.109E-02
DAV:   9    -0.355681434026E+03   -0.20721E-05   -0.11934E-04  9192   0.102E-01    0.550E-03
DAV:  10    -0.355681439926E+03   -0.59000E-05   -0.47191E-05  8376   0.661E-02    0.377E-03
DAV:  11    -0.355681442178E+03   -0.22525E-05   -0.21847E-05  7704   0.558E-02
   1 F= -.35568144E+03 E0= -.35564531E+03  d E =-.722565E-01
```

This is critic2's table, with the atoms in order of atomic number. Volumes are in bohr³, each of 0.14818 Å³. The last column has the valence electrons in each basin, and the columns cp, ncp and mult, which label the sites, aren't used. Nor are Pop and Lap, the sums of the whole density and its Laplacian, which the cusps spoil.

```
* Integrated atomic properties
# Integrable properties 1 to 4
# Id   cp   ncp   Name  Z   mult     Volume            Pop             Lap          electrons
  1    1    1      Zn   30  --   2.05297335E+02  5.69202070E+01  5.02014530E+00  1.34673421E+01
  2    2    2      Y    39  --   1.62333501E+02  3.67730830E+01 -2.24169146E+00  1.00668503E+01
  3    3    2      Y    39  --   1.62333501E+02  3.67730830E+01 -2.24169156E+00  1.00668503E+01
  4    4    3      Y    39  --   1.62911561E+02  3.71677570E+01  9.26229608E-01  1.00834281E+01
  5    5    3      Y    39  --   1.62911561E+02  3.71677570E+01  9.26229573E-01  1.00834281E+01
  6    6    4      Y    39  --   1.66272256E+02  3.65400816E+01  1.09992352E+00  1.00899283E+01
  7    7    3      Y    39  --   1.62911561E+02  3.71677570E+01  9.26229517E-01  1.00834281E+01
  8    8    2      Y    39  --   1.62333501E+02  3.67730830E+01 -2.24169153E+00  1.00668503E+01
  9    9    2      Y    39  --   1.62333501E+02  3.67730830E+01 -2.24169147E+00  1.00668503E+01
  10   10   5      Y    39  --   1.59210908E+02  3.66273890E+01 -1.20344383E+02  1.00147550E+01
  11   11   3      Y    39  --   1.62911561E+02  3.71677570E+01  9.26229566E-01  1.00834281E+01
  12   12   4      Y    39  --   1.66272256E+02  3.65400816E+01  1.09992352E+00  1.00899283E+01
  13   13   5      Y    39  --   1.59210908E+02  3.66273890E+01 -1.20344383E+02  1.00147550E+01
  14   14   6      Sn   50  --   2.50098468E+02  9.27150384E+01  1.23916243E+02  1.60665898E+01
  15   15   7      Sn   50  --   2.97110747E+02  5.09352282E+01 -2.03938387E+00  1.64539057E+01
  16   16   7      Sn   50  --   2.97110747E+02  5.09352282E+01 -2.03938387E+00  1.64539057E+01
  17   17   6      Sn   50  --   2.50098468E+02  9.27150384E+01  1.23916243E+02  1.60665898E+01
  18    --   --    ??   --  --   2.44544670E+01  3.40590664E-01 -2.51154814E+00  3.40593917E-01
  19    --   --    ??   --  --   2.44544670E+01  3.40590664E-01 -2.51154818E+00  3.40593917E-01
------------------------------------------------------------------------------------------------
  Sum                            3.30057128E+03  7.87000222E+02  6.19579943E-11  2.00000001E+02
```

critic2 took 10.7 s, reading the grids included, with 16 threads (Intel(R) Xeon(R) Processor).

The basins hold 200.000 of the cell's 200 valence electrons, and fill 489.09 of its 489.09 Å³. An atom's charge is the valence count that the calculation gives it, less the electrons N in its basin. Its radius is that of a sphere of the basin's volume.

| Site | Atoms | Fractional position | Valence | N | Charge (e) | Volume (Å³) | Radius (Å) |
| --- | --- | --- | --- | --- | --- | --- | --- |
| Y1 | 4 | 0.733 0.478 0.101 | 11 | 10.067 | +0.933 | 24.06 | 1.79 |
| Y2 | 4 | 0.738 0.380 0.730 | 11 | 10.083 | +0.917 | 24.14 | 1.79 |
| Y3 | 2 | 0.392 0.080 0.080 | 11 | 10.090 | +0.910 | 24.64 | 1.81 |
| Y4 | 2 | 0.014 0.810 0.810 | 11 | 10.015 | +0.985 | 23.59 | 1.78 |
| Zn | 1 | 0.000 0.500 0.500 | 12 | 13.467 | -1.467 | 30.42 | 1.94 |
| Sn1 | 2 | 0.000 0.841 0.159 | 14 | 16.067 | -2.067 | 37.06 | 2.07 |
| Sn2 | 2 | 0.557 0.676 0.676 | 14 | 16.454 | -2.454 | 44.03 | 2.19 |

The density also has 2 maxima away from the nuclei, whose 0.68 electrons a cell belong to no atom here. The largest holds 0.34.

For an error bar the charges were found again in r²SCAN with lighter settings: 500 eV, a 4×3×3 mesh, a grid of 120×120×120 points and no rVV10.

```
* Integrated atomic properties
# Integrable properties 1 to 4
# Id   cp   ncp   Name  Z   mult     Volume            Pop             Lap          electrons
  1    1    1      Zn   30  --   2.04725006E+02  7.65722509E+01  4.18263380E+01  1.34548172E+01
  2    2    2      Y    39  --   1.62520246E+02  3.67058609E+01  9.52097819E-01  1.00698457E+01
  3    3    2      Y    39  --   1.62520246E+02  3.67058609E+01  9.52097818E-01  1.00698457E+01
  4    4    3      Y    39  --   1.63311897E+02  3.64912240E+01 -7.71556681E+00  1.00885358E+01
  5    5    3      Y    39  --   1.63311897E+02  3.64912240E+01 -7.71556683E+00  1.00885358E+01
  6    6    4      Y    39  --   1.67267104E+02  3.65510864E+01 -1.00580774E+00  1.01032009E+01
  7    7    3      Y    39  --   1.63311897E+02  3.64912240E+01 -7.71556681E+00  1.00885358E+01
  8    8    2      Y    39  --   1.62520246E+02  3.67058609E+01  9.52097796E-01  1.00698457E+01
  9    9    2      Y    39  --   1.62520246E+02  3.67058609E+01  9.52097851E-01  1.00698457E+01
  10   10   5      Y    39  --   1.59121273E+02  3.66660318E+01  8.17240792E+01  1.00147811E+01
  11   11   3      Y    39  --   1.63311897E+02  3.64912240E+01 -7.71556685E+00  1.00885358E+01
  12   12   4      Y    39  --   1.67267104E+02  3.65510864E+01 -1.00580774E+00  1.01032009E+01
  13   13   5      Y    39  --   1.59121273E+02  3.66660318E+01  8.17240792E+01  1.00147811E+01
  14   14   6      Sn   50  --   2.49768979E+02  8.19850934E+01 -8.87403176E+01  1.60621873E+01
  15   15   7      Sn   50  --   2.96608753E+02  5.22196452E+01 -2.28775456E-01  1.64482683E+01
  16   16   7      Sn   50  --   2.96608753E+02  5.22196452E+01 -2.28775456E-01  1.64482683E+01
  17   17   6      Sn   50  --   2.49768979E+02  8.19850934E+01 -8.87403175E+01  1.60621873E+01
  18    --   --    ??   --  --   2.34927392E+01  3.27385977E-01  8.64590625E-01  3.27391237E-01
  19    --   --    ??   --  --   2.34927392E+01  3.27385977E-01  8.64590555E-01  3.27391237E-01
------------------------------------------------------------------------------------------------
  Sum                            3.30057128E+03  7.84859076E+02 -3.03473913E-11  2.00000001E+02
```

critic2 took 5.4 s, reading the grids included, with 16 threads (AMD EPYC).

The error bar is the size of the change in each element's mean. It covers the settings, but neither the functional nor the choice of how to divide space.

| Element | First run (e) | Lighter settings (e) | ± |
| --- | --- | --- | --- |
| Y | +0.932 | +0.928 | 0.005 |
| Zn | -1.467 | -1.455 | 0.012 |
| Sn | -2.260 | -2.255 | 0.005 |

Hirshfeld's rule divides space otherwise. It shares the density at each point among the atoms in proportion to their free, neutral densities, and usually gives smaller charges. Here it was applied to the smooth valence density of the first run.

```
* Integrated atomic properties
# Integrable properties 1 to 4
# Id   cp   ncp   Name  Z   mult     Volume            Pop             Lap          electrons
  1    1    1      Zn   30  --   1.21864469E+02  5.54045875E+01 -1.95110289E+00  1.19612443E+01
  2    2    2      Y    39  --   2.08387109E+02  3.76487795E+01  6.85501354E-01  1.09350620E+01
  3    3    2      Y    39  --   2.08387109E+02  3.76487795E+01  6.85501354E-01  1.09350620E+01
  4    4    3      Y    39  --   2.06328142E+02  3.80346425E+01  7.31062420E-01  1.09425399E+01
  5    5    3      Y    39  --   2.06328142E+02  3.80346425E+01  7.31062420E-01  1.09425399E+01
  6    6    4      Y    39  --   2.12505675E+02  3.73998539E+01  5.02707853E-01  1.09433047E+01
  7    7    3      Y    39  --   2.06328142E+02  3.80346425E+01  7.31062420E-01  1.09425399E+01
  8    8    2      Y    39  --   2.08387109E+02  3.76487795E+01  6.85501354E-01  1.09350620E+01
  9    9    2      Y    39  --   2.08387109E+02  3.76487795E+01  6.85501354E-01  1.09350620E+01
  10   10   5      Y    39  --   2.09372170E+02  3.75606416E+01  5.56873492E-01  1.09411102E+01
  11   11   3      Y    39  --   2.06328142E+02  3.80346425E+01  7.31062420E-01  1.09425399E+01
  12   12   4      Y    39  --   2.12505675E+02  3.73998539E+01  5.02707853E-01  1.09433047E+01
  13   13   5      Y    39  --   2.09372170E+02  3.75606416E+01  5.56873492E-01  1.09411102E+01
  14   14   6      Sn   50  --   1.62052981E+02  9.08299732E+01 -1.47021607E+00  1.42018457E+01
  15   15   7      Sn   50  --   1.75992075E+02  4.86405047E+01 -1.44694138E+00  1.41779138E+01
  16   16   7      Sn   50  --   1.75992075E+02  4.86405047E+01 -1.44694138E+00  1.41779138E+01
  17   17   6      Sn   50  --   1.62052981E+02  9.08299732E+01 -1.47021607E+00  1.42018457E+01
------------------------------------------------------------------------------------------------
  Sum                            3.30057128E+03  7.87000222E+02 -1.09636566E-09  2.00000001E+02
```

critic2 took 34.7 s, reading the grids included, with 16 threads (Intel(R) Xeon(R) Processor).

| Element | Valence | Mean N | Hirshfeld charge (e) | Bader charge (e) |
| --- | --- | --- | --- | --- |
| Y | 11 | 10.940 | +0.060 | +0.932 |
| Zn | 12 | 11.961 | +0.039 | -1.467 |
| Sn | 14 | 14.190 | -0.190 | -2.260 |

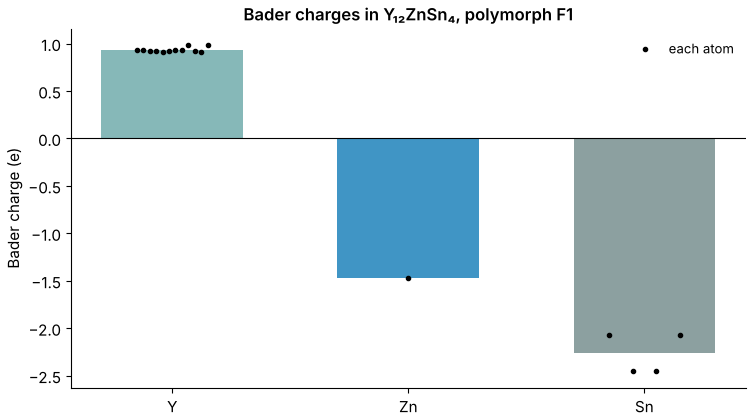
Ordering F1-1 (C2/m). The Bader charge of each atom (dots) and each element's mean (bars).

Neighbours are pairs with no third atom in the sphere that they span, and within 1.2 times either atom's nearest distance, with each distance scaled by the two covalent radii. A contact with under a fifth of the density of the densest one between the same elements is left out, as is one whose line dips twice. Along each pair's straight line the density of all electrons was interpolated, and its least value found. That lies close to the bond critical point of an unbent bond. It is low where closed shells touch, and higher where electrons are shared. Its place divides the distance into two radii.

| Pair | Distance (Å) | In the cell | Least density (e/Å³) | First radius (Å) | Second radius (Å) |
| --- | --- | --- | --- | --- | --- |
| Y2–Sn1 | 3.046 | 4 | 0.198 | 1.40 | 1.64 |
| Y1–Sn1 | 3.091 | 4 | 0.194 | 1.42 | 1.67 |
| Y4–Sn1 | 3.157 | 4 | 0.178 | 1.45 | 1.70 |
| Y1–Sn2 | 3.191 | 4 | 0.162 | 1.47 | 1.72 |
| Y3–Sn1 | 3.207 | 4 | 0.164 | 1.48 | 1.73 |
| Y2–Sn2 | 3.225 | 4 | 0.160 | 1.45 | 1.77 |
| Y4–Sn2 | 3.244 | 2 | 0.157 | 1.49 | 1.75 |
| Y3–Sn2 | 3.275 | 2 | 0.151 | 1.47 | 1.80 |
| Y1–Sn2 | 3.413 | 4 | 0.126 | 1.54 | 1.88 |
| Y2–Sn2 | 3.433 | 4 | 0.120 | 1.54 | 1.89 |
| Y2–Zn | 3.098 | 4 | 0.137 | 1.52 | 1.58 |
| Y1–Zn | 3.277 | 4 | 0.108 | 1.57 | 1.70 |
| Y2–Y2 | 3.386 | 2 | 0.079 | 1.69 | 1.69 |
| Y2–Y2 | 3.421 | 2 | 0.091 | 1.71 | 1.71 |
| Y1–Y3 | 3.453 | 4 | 0.094 | 1.73 | 1.73 |
| Y3–Y3 | 3.454 | 1 | 0.063 | 1.73 | 1.73 |
| Y1–Y4 | 3.508 | 4 | 0.091 | 1.79 | 1.72 |
| Y3–Y4 | 3.566 | 2 | 0.084 | 1.82 | 1.75 |
| Y1–Y1 | 3.575 | 2 | 0.079 | 1.79 | 1.79 |
| Y2–Y3 | 3.585 | 4 | 0.090 | 1.79 | 1.79 |
| Y1–Y2 | 3.593 | 4 | 0.079 | 1.80 | 1.80 |
| Y2–Y4 | 3.627 | 4 | 0.092 | 1.85 | 1.78 |
| Y1–Y1 | 3.681 | 2 | 0.096 | 1.84 | 1.84 |
| Y1–Y4 | 3.725 | 4 | 0.079 | 1.86 | 1.86 |
| Y1–Y2 | 3.735 | 4 | 0.079 | 1.87 | 1.87 |
| Y2–Y4 | 3.748 | 4 | 0.091 | 1.87 | 1.87 |
| Y1–Y2 | 3.759 | 4 | 0.083 | 1.88 | 1.88 |
| Y1–Y3 | 3.930 | 4 | 0.087 | 2.00 | 1.93 |

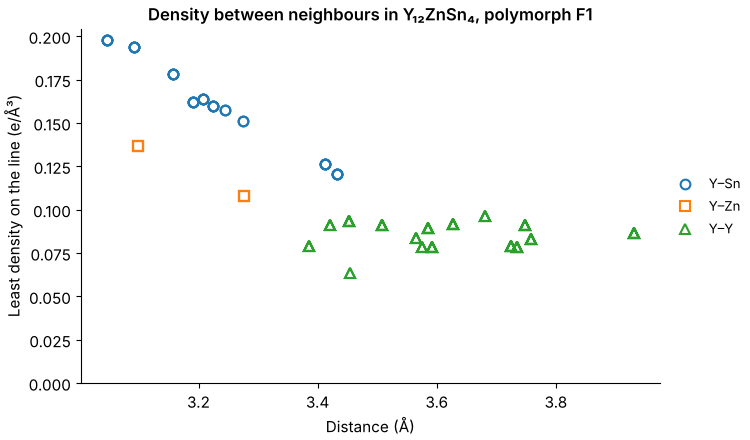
Ordering F1-1 (C2/m). The least electron density on the straight line between each pair of neighbours, against their distance.

This is the density in e/Å³ along the densest contact of each pair of elements, against the share of the way from the first atom to the second.

| Share | Y–Sn, 3.05 Å | Y–Zn, 3.10 Å | Y–Y, 3.68 Å |
| --- | --- | --- | --- |
| 0.15 | 6.86 | 6.49 | 4.22 |
| 0.20 | 3.41 | 3.26 | 2 |
| 0.25 | 1.79 | 1.68 | 0.806 |
| 0.30 | 0.854 | 0.773 | 0.325 |
| 0.35 | 0.418 | 0.362 | 0.161 |
| 0.40 | 0.248 | 0.199 | 0.112 |
| 0.45 | 0.199 | 0.145 | 0.0987 |
| 0.50 | 0.207 | 0.138 | 0.0961 |
| 0.55 | 0.247 | 0.154 | 0.0987 |
| 0.60 | 0.321 | 0.192 | 0.112 |
| 0.65 | 0.465 | 0.267 | 0.161 |
| 0.70 | 0.816 | 0.441 | 0.325 |
| 0.75 | 1.91 | 0.945 | 0.806 |
| 0.80 | 5.64 | 2.81 | 2 |
| 0.85 | 16.4 | 10.6 | 4.22 |

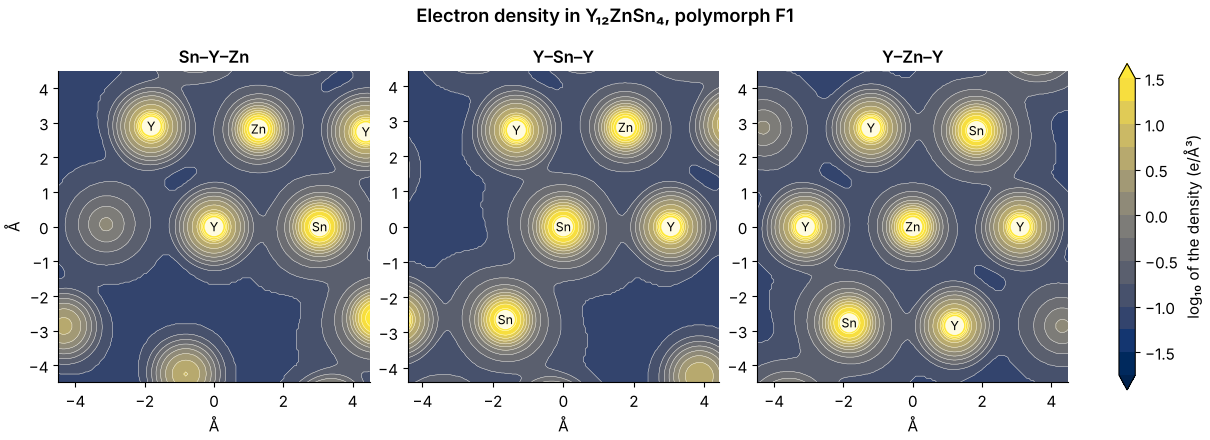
Ordering F1-1 (C2/m). The density of all electrons in planes through Sn–Y–Zn, Y–Sn–Y and Y–Zn–Y, with contours a quarter of a decade apart. Atoms within 0.35 Å of a plane are labelled.

The electron localisation function, ELF, is near 1 where electrons pair, 0.5 in a uniform gas, and near 0 between closed shells. It was found from the smooth valence orbitals on a grid of 48×54×54 points, so it is only qualitative near a nucleus, and means nothing inside the cores. These are its values along the same lines.

| Share | Y–Sn | Y–Zn | Y–Y |
| --- | --- | --- | --- |
| 0.25 | 0.66 | 0.65 | 0.53 |
| 0.30 | 0.52 | 0.52 | 0.27 |
| 0.35 | 0.29 | 0.28 | 0.10 |
| 0.40 | 0.14 | 0.12 | 0.11 |
| 0.45 | 0.15 | 0.10 | 0.20 |
| 0.50 | 0.32 | 0.18 | 0.26 |
| 0.55 | 0.47 | 0.30 | 0.20 |
| 0.60 | 0.44 | 0.32 | 0.11 |
| 0.65 | 0.39 | 0.25 | 0.10 |
| 0.70 | 0.38 | 0.22 | 0.27 |
| 0.75 | 0.29 | 0.21 | 0.53 |

| Pair | Mean ELF where the density is least |
| --- | --- |
| Y–Sn | 0.19 |
| Y–Zn | 0.15 |
| Y–Y | 0.16 |

Its maxima above 0.6 that lie over 0.45 Å from every nucleus mark bonding pairs, lone pairs, or the closed outer shell of an anion or a cation. One this close to a heavy atom can lie inside its core. In a void with almost no density the function is unreliable. This is the highest beside each site.

| Nearest site | ELF | Fractional position | Distance (Å) | Next nearest | Its distance (Å) |
| --- | --- | --- | --- | --- | --- |
| Y1 | 0.91 | 0.000 0.500 0.000 | 2.55 | Y1 | 2.55 |
| Y2 | 0.79 | 0.312 0.000 0.778 | 2.34 | Y4 | 2.38 |
| Zn | 0.78 | 0.000 0.352 0.352 | 2.09 | Y4 | 2.23 |
| Y4 | 0.78 | 0.292 0.815 0.815 | 2.21 | Y3 | 2.26 |
| Y3 | 0.73 | 0.458 0.074 0.093 | 0.52 | Y3 | 3.08 |
| Sn1 | 0.68 | 0.146 0.093 0.833 | 1.53 | Y2 | 2.19 |
| Sn2 | 0.68 | 0.458 0.759 0.741 | 1.59 | Y3 | 2.11 |

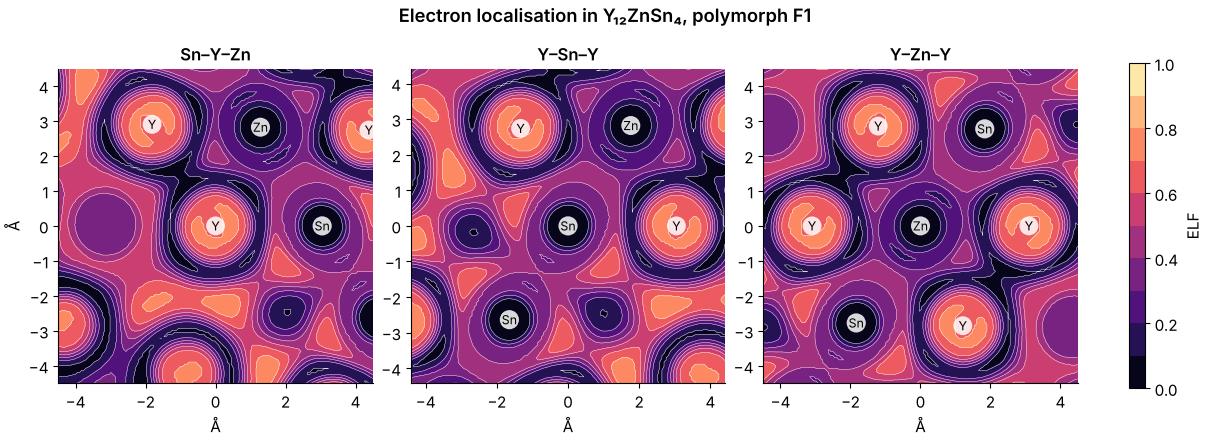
Ordering F1-1 (C2/m). The electron localisation function of the valence electrons in planes through Sn–Y–Zn, Y–Sn–Y and Y–Zn–Y. Atoms within 0.35 Å of a plane are labelled, and values inside their cores mean nothing. Any specks or ragged edges where the density is low are numerical noise.

VASP averages an electron's electrostatic energy in the smooth density over a small sphere round each nucleus. Between atoms of one element, a lower energy tends to bind the core electrons more tightly. It isn't a core level, which also feels exchange and correlation, and the true shape of the atom's own shells inside its sphere. So calculated core levels can split by more or less. These are VASP's values in eV, with the atoms in order of atomic number.

```
 average (electrostatic) potential at core
       1 -69.9900       2 -41.0451       3 -41.0451       4 -41.0844       5 -41.0844
       6 -41.0058       7 -41.0844       8 -41.0451       9 -41.0451      10 -41.0133
      11 -41.0844      12 -41.0058      13 -41.0133      14 -81.5199      15 -81.5586
      16 -81.5586      17 -81.5199
```

| Site | Energy at the core (eV) | Below the element's mean (eV) | Madelung potential of the Bader charges (V) |
| --- | --- | --- | --- |
| Y1 | -41.045 | 0.00 | -6.90 |
| Y2 | -41.084 | +0.04 | -7.07 |
| Y3 | -41.006 | -0.04 | -4.75 |
| Y4 | -41.013 | -0.03 | -5.76 |
| Zn | -69.990 | 0.00 | +7.99 |
| Sn1 | -81.520 | -0.02 | +12.40 |
| Sn2 | -81.559 | +0.02 | +16.08 |

The Madelung potentials are Ewald sums over point charges at the other nuclei. A higher one binds electrons more tightly, but it leaves out the atom's own charge and the shapes of its neighbours, so it need not follow small shifts. Their energy, E = ½ Σ qV, is -6.27 eV per atom with the Bader charges.

### Ordering F1-3 (C2)

The cell has 34 atoms, and these vectors in Å, which fix the axes x, y and z and all fractional coordinates: a₁ = (9.2091, 0.0084, 0.0084); a₂ = (-4.0811, 8.2562, -0.0082); a₃ = (-4.3890, -2.9977, 12.8357). The density is that of r²SCAN+rVV10 in VASP at 600 eV, on a 5×4×3 mesh of k-points, and is tabulated on a grid of 160×160×240 points.

```
       N       E                     dE             d eps       ncg     rms          rms(c)
DAV:   1    -0.711245913315E+03   -0.71125E+03   -0.95591E+00 24688   0.158E+01    0.517E+00
DAV:   2    -0.711227857347E+03    0.18056E-01   -0.21945E+00 28192   0.132E+01    0.529E+00
DAV:   3    -0.711183909235E+03    0.43948E-01   -0.66003E-01 28744   0.601E+00    0.456E+00
DAV:   4    -0.711202789320E+03   -0.18880E-01   -0.19273E-01 28768   0.275E+00    0.457E+00
DAV:   5    -0.711209488866E+03   -0.66995E-02   -0.65439E-02 28768   0.170E+00    0.438E+00
DAV:   6    -0.711220532067E+03   -0.11043E-01   -0.79085E-02 27032   0.273E+00    0.801E-01
DAV:   7    -0.711217929036E+03    0.26030E-02   -0.46833E-02 27816   0.183E+00    0.124E+00
DAV:   8    -0.711219049128E+03   -0.11201E-02   -0.13582E-02 28624   0.773E-01    0.867E-01
DAV:   9    -0.711219333209E+03   -0.28408E-03   -0.47657E-03 28768   0.411E-01    0.755E-01
DAV:  10    -0.711219327038E+03    0.61704E-05   -0.27972E-03 21704   0.434E-01    0.397E-01
DAV:  11    -0.711219419089E+03   -0.92050E-04   -0.26775E-03 26656   0.435E-01    0.185E-01
DAV:  12    -0.711219510764E+03   -0.91675E-04   -0.98046E-04 28400   0.218E-01    0.117E-01
DAV:  13    -0.711219548278E+03   -0.37514E-04   -0.41009E-04 14224   0.996E-02    0.961E-02
DAV:  14    -0.711219556455E+03   -0.81774E-05   -0.25892E-04 13440   0.969E-02    0.493E-02
DAV:  15    -0.711219557323E+03   -0.86766E-06   -0.14823E-04 11968   0.107E-01    0.160E-02
DAV:  16    -0.711219570163E+03   -0.12841E-04   -0.94672E-05 11800   0.592E-02    0.211E-02
DAV:  17    -0.711219574907E+03   -0.47441E-05   -0.57057E-05 11392   0.649E-02
   1 F= -.71121957E+03 E0= -.71115695E+03  d E =-.125257E+00
```

This is critic2's table, with the atoms in order of atomic number. Volumes are in bohr³, each of 0.14818 Å³. The last column has the valence electrons in each basin, and the columns cp, ncp and mult, which label the sites, aren't used. Nor are Pop and Lap, the sums of the whole density and its Laplacian, which the cusps spoil.

```
* Integrated atomic properties
# Integrable properties 1 to 4
# Id   cp   ncp   Name  Z   mult     Volume            Pop             Lap          electrons
  1    1    1      Zn   30  --   2.05543061E+02  3.21981076E+01  1.78021957E+01  1.39585408E+01
  2    2    2      Zn   30  --   2.11947070E+02  4.25664651E+01  1.81539045E+01  1.37410432E+01
  3    3    3      Y    39  --   1.60941829E+02  3.66529197E+01  4.65797203E+00  1.00556345E+01
  4    4    4      Y    39  --   1.80691115E+02  3.74025528E+01 -3.25310774E+00  1.03078771E+01
  5    5    5      Y    39  --   1.65643687E+02  3.76816333E+01 -1.13718386E+01  1.01047175E+01
  6    6    6      Y    39  --   1.67445200E+02  3.71580265E+01 -3.08742959E+00  1.01709556E+01
  7    7    7      Y    39  --   1.68262781E+02  3.68635502E+01  6.00101986E+00  1.01779708E+01
  8    8    8      Y    39  --   1.66263322E+02  3.71074023E+01  9.21604034E-01  1.01193999E+01
  9    9    9      Y    39  --   1.61276385E+02  4.97692189E+01  6.85226278E-01  1.00675717E+01
  10   10   10     Y    39  --   1.71645518E+02  5.42402322E+01 -1.67698486E+01  1.01715765E+01
  11   11   11     Y    39  --   1.57494188E+02  3.69062477E+01  1.25428219E+00  1.00040896E+01
  12   12   12     Y    39  --   1.75492271E+02  3.70535126E+01 -6.23506224E-02  1.02608256E+01
  13   13   13     Y    39  --   1.64097816E+02  3.65031756E+01 -1.71906023E+00  1.00151432E+01
  14   14   14     Y    39  --   1.56796149E+02  3.65307960E+01  1.10106061E+00  9.94558261E+00
  15   15   15     Y    39  --   1.79652422E+02  4.52681991E+01 -6.92585484E+00  1.02925190E+01
  16   16   16     Y    39  --   1.62199073E+02  3.67574525E+01  2.92167365E+00  1.00730959E+01
  17   17   17     Y    39  --   1.74992888E+02  3.90952556E+01 -6.58414057E+00  1.02540104E+01
  18   18   18     Y    39  --   1.66417016E+02  3.69306924E+01 -6.79896571E+00  1.01216555E+01
  19   19   19     Y    39  --   1.63780366E+02  3.66538913E+01 -2.30780267E-01  1.00108176E+01
  20   20   20     Y    39  --   1.64676785E+02  3.67341372E+01 -1.23657942E+00  1.01322967E+01
  21   21   21     Y    39  --   1.71943483E+02  5.01358125E+01 -9.16799757E+00  1.01754124E+01
  22   22   22     Y    39  --   1.59953079E+02  5.06527598E+01 -1.16861077E+01  1.00486517E+01
  23   23   23     Y    39  --   1.56591850E+02  3.65254615E+01  1.48746371E+01  9.94262255E+00
  24   24   24     Y    39  --   1.65377700E+02  4.07459760E+01 -3.95479329E-01  1.01006168E+01
  25   25   25     Y    39  --   1.68413500E+02  3.71227678E+01  5.94091060E+00  1.01802056E+01
  26   26   26     Y    39  --   1.56940632E+02  3.76058008E+01  7.64753802E+00  9.99671639E+00
  27   27   27     Sn   50  --   2.99834737E+02  5.08594082E+01  3.08373504E+00  1.64737771E+01
  28   28   28     Sn   50  --   2.89697972E+02  5.07928912E+01 -3.13712344E+00  1.64010624E+01
  29   29   29     Sn   50  --   2.53477150E+02  5.92889807E+01  8.19365128E-01  1.61068623E+01
  30   30   30     Sn   50  --   2.44178508E+02  7.68038428E+01  1.05224318E+00  1.59465788E+01
  31   31   31     Sn   50  --   2.89827714E+02  5.08121916E+01  4.15147836E+00  1.64007489E+01
  32   32   32     Sn   50  --   2.99807854E+02  5.08630350E+01  1.69015262E+00  1.64726092E+01
  33   33   33     Sn   50  --   2.62344162E+02  5.16692800E+01 -4.68133620E+01  1.57657391E+01
  34   34   34     Sn   50  --   2.44605395E+02  7.40258531E+01  3.49198764E+01  1.59771428E+01
  35    --   --    ??   --  --   1.85499430E+00  2.59301272E-02  1.56115091E+00  2.59300210E-02
------------------------------------------------------------------------------------------------
  Sum                            6.59010767E+03  1.49800346E+03 -2.88694624E-10  4.00000000E+02
```

critic2 took 33.0 s, reading the grids included, with 16 threads (AMD EPYC).

The basins hold 400.000 of the cell's 400 valence electrons, and fill 976.55 of its 976.55 Å³. An atom's charge is the valence count that the calculation gives it, less the electrons N in its basin. Its radius is that of a sphere of the basin's volume.

| Site | Atoms | Fractional position | Valence | N | Charge (e) | Volume (Å³) | Radius (Å) |
| --- | --- | --- | --- | --- | --- | --- | --- |
| Y1 | 2 | 0.904 0.554 0.077 | 11 | 10.064 | +0.936 | 23.94 | 1.79 |
| Y2 | 2 | 0.491 0.317 0.428 | 11 | 10.300 | +0.700 | 26.70 | 1.85 |
| Y3 | 2 | 0.263 0.178 0.809 | 11 | 10.103 | +0.897 | 24.53 | 1.80 |
| Y4 | 2 | 0.737 0.302 0.678 | 11 | 10.152 | +0.848 | 24.61 | 1.80 |
| Y5 | 2 | 0.915 0.192 0.112 | 11 | 10.179 | +0.821 | 24.95 | 1.81 |
| Y6 | 2 | 0.627 0.536 0.809 | 11 | 10.121 | +0.879 | 24.65 | 1.81 |
| Y7 | 2 | 0.518 0.169 0.075 | 11 | 10.058 | +0.942 | 23.80 | 1.78 |
| Y8 | 2 | 0.100 0.944 0.425 | 11 | 10.174 | +0.827 | 25.46 | 1.82 |
| Y9 | 2 | 0.187 0.008 0.199 | 11 | 10.000 | +1.000 | 23.30 | 1.77 |
| Y10 | 2 | 0.384 0.954 0.683 | 11 | 10.257 | +0.743 | 25.97 | 1.84 |
| Y11 | 2 | 0.076 0.304 0.381 | 11 | 10.013 | +0.987 | 24.29 | 1.80 |
| Y12 | 2 | 0.803 0.493 0.302 | 11 | 9.944 | +1.056 | 23.22 | 1.77 |
| Zn1 | 1 | 0.854 0.354 0.500 | 12 | 13.959 | -1.959 | 30.46 | 1.94 |
| Zn2 | 1 | 0.501 0.000 0.500 | 12 | 13.741 | -1.741 | 31.41 | 1.96 |
| Sn1 | 2 | 0.323 0.278 0.601 | 14 | 16.473 | -2.473 | 44.43 | 2.20 |
| Sn2 | 2 | 0.679 0.215 0.894 | 14 | 16.401 | -2.401 | 42.94 | 2.17 |
| Sn3 | 1 | 0.149 0.649 0.500 | 14 | 16.107 | -2.107 | 37.56 | 2.08 |
| Sn4 | 1 | 0.837 0.837 0.000 | 14 | 15.947 | -1.947 | 36.18 | 2.05 |
| Sn5 | 1 | 0.498 0.498 0.000 | 14 | 15.766 | -1.766 | 38.88 | 2.10 |
| Sn6 | 1 | 0.157 0.157 0.000 | 14 | 15.977 | -1.977 | 36.25 | 2.05 |

The density also has 1 maxima away from the nuclei, whose 0.03 electrons a cell belong to no atom here. The largest holds 0.03.

For an error bar the charges were found again in r²SCAN with lighter settings: 500 eV, a 3×3×2 mesh, a grid of 128×128×192 points and no rVV10.

```
* Integrated atomic properties
# Integrable properties 1 to 4
# Id   cp   ncp   Name  Z   mult     Volume            Pop             Lap          electrons
  1    1    1      Zn   30  --   2.04911263E+02  3.21298679E+01 -4.02738585E+00  1.39507091E+01
  2    2    2      Zn   30  --   2.11221746E+02  5.43504710E+01  1.28832482E+01  1.37291705E+01
  3    3    3      Y    39  --   1.60526339E+02  4.02043549E+01 -2.65068443E+00  1.00485091E+01
  4    4    4      Y    39  --   1.81723062E+02  3.67727392E+01 -2.70131092E+00  1.03219053E+01
  5    5    5      Y    39  --   1.65623415E+02  3.67471537E+01 -2.67379602E+01  1.01033455E+01
  6    6    6      Y    39  --   1.64378940E+02  3.66266947E+01  1.42008141E+00  1.01280663E+01
  7    7    7      Y    39  --   1.68742289E+02  3.65833348E+01  2.26195476E+00  1.01836825E+01
  8    8    8      Y    39  --   1.66952843E+02  3.65503961E+01  6.70819440E-01  1.01282057E+01
  9    9    9      Y    39  --   1.61632316E+02  3.64644045E+01 -9.80129131E+00  1.00714278E+01
  10   10   10     Y    39  --   1.71677903E+02  3.85890368E+01 -9.95927490E-01  1.01719536E+01
  11   11   11     Y    39  --   1.57790891E+02  4.22384926E+01 -1.53910705E+00  1.00089020E+01
  12   12   12     Y    39  --   1.75588723E+02  4.58812068E+01 -2.71081814E+01  1.02624973E+01
  13   13   13     Y    39  --   1.64947896E+02  3.69014522E+01 -4.96562225E+00  1.00261224E+01
  14   14   14     Y    39  --   1.57896620E+02  4.21483824E+01  4.40038167E-01  9.96069010E+00
  15   15   15     Y    39  --   1.81229568E+02  3.81678496E+01  6.50168482E+00  1.03147192E+01
  16   16   16     Y    39  --   1.62018169E+02  4.25807306E+01 -1.37135479E+01  1.00693986E+01
  17   17   17     Y    39  --   1.75208819E+02  3.83236492E+01 -3.90324467E+01  1.02574054E+01
  18   18   18     Y    39  --   1.66873028E+02  3.65959802E+01 -2.20648081E+01  1.01266516E+01
  19   19   19     Y    39  --   1.64620277E+02  3.80212587E+01 -1.05548600E+01  1.00218472E+01
  20   20   20     Y    39  --   1.63953774E+02  3.70056699E+01 -2.16268600E+01  1.01223476E+01
  21   21   21     Y    39  --   1.71558202E+02  3.68074680E+01 -8.67128317E+00  1.01695593E+01
  22   22   22     Y    39  --   1.60253331E+02  3.65582125E+01  1.94103328E+00  1.00518837E+01
  23   23   23     Y    39  --   1.57863374E+02  3.71249926E+01  2.35662660E+00  9.95994739E+00
  24   24   24     Y    39  --   1.65445239E+02  3.71640007E+01 -4.02041764E-01  1.01006385E+01
  25   25   25     Y    39  --   1.68920155E+02  3.66458167E+01  4.44830112E-01  1.01860927E+01
  26   26   26     Y    39  --   1.57286425E+02  3.65469296E+01  1.07047264E+00  1.00021453E+01
  27   27   27     Sn   50  --   2.99367158E+02  5.05428258E+01  2.67968998E+01  1.64691767E+01
  28   28   28     Sn   50  --   2.89460833E+02  5.05830873E+01 -7.55111045E+00  1.63985406E+01
  29   29   29     Sn   50  --   2.53191797E+02  1.49076654E+02  6.94416098E+01  1.61028026E+01
  30   30   30     Sn   50  --   2.43886816E+02  8.10872103E+01  2.07676700E+01  1.59444496E+01
  31   31   31     Sn   50  --   2.89563852E+02  5.06526605E+01 -3.15190834E-01  1.63976907E+01
  32   32   32     Sn   50  --   2.99391409E+02  5.05857222E+01  1.17586975E+01  1.64686765E+01
  33   33   33     Sn   50  --   2.62255831E+02  5.33731074E+01  1.89247959E+01  1.57679856E+01
  34   34   34     Sn   50  --   2.44145367E+02  9.70340023E+01  2.67791574E+01  1.59728589E+01
------------------------------------------------------------------------------------------------
  Sum                            6.59010767E+03  1.58666582E+03  4.24904556E-11  4.00000005E+02
```

critic2 took 12.7 s, reading the grids included, with 16 threads (AMD EPYC).

The error bar is the size of the change in each element's mean. It covers the settings, but neither the functional nor the choice of how to divide space.

| Element | First run (e) | Lighter settings (e) | ± |
| --- | --- | --- | --- |
| Y | +0.886 | +0.883 | 0.003 |
| Zn | -1.850 | -1.840 | 0.010 |
| Sn | -2.193 | -2.190 | 0.003 |

Hirshfeld's rule divides space otherwise. It shares the density at each point among the atoms in proportion to their free, neutral densities, and usually gives smaller charges. Here it was applied to the smooth valence density of the first run.

```
* Integrated atomic properties
# Integrable properties 1 to 4
# Id   cp   ncp   Name  Z   mult     Volume            Pop             Lap          electrons
  1    1    1      Zn   30  --   1.12388992E+02  3.02867585E+01 -1.87022288E+00  1.20576409E+01
  2    2    2      Zn   30  --   1.19443556E+02  4.08128766E+01 -1.86717205E+00  1.19976987E+01
  3    3    3      Y    39  --   2.06170087E+02  3.75327239E+01  6.14329178E-01  1.09271831E+01
  4    4    4      Y    39  --   2.09557735E+02  3.80428449E+01  7.32081344E-01  1.09420948E+01
  5    5    5      Y    39  --   2.06391227E+02  3.85111545E+01  6.16131780E-01  1.09257911E+01
  6    6    6      Y    39  --   2.05856587E+02  3.79553129E+01  7.53736623E-01  1.09623892E+01
  7    7    7      Y    39  --   2.08612003E+02  3.76527213E+01  4.94520520E-01  1.09604367E+01
  8    8    8      Y    39  --   2.05897925E+02  3.79233770E+01  6.33101954E-01  1.09265764E+01
  9    9    9      Y    39  --   2.05647607E+02  5.06372464E+01  5.78231497E-01  1.09272276E+01
  10   10   10     Y    39  --   2.09019489E+02  5.50020162E+01  6.10353566E-01  1.09259712E+01
  11   11   11     Y    39  --   2.08348247E+02  3.78573259E+01  5.53459591E-01  1.09480093E+01
  12   12   12     Y    39  --   2.05273274E+02  3.77421465E+01  7.09889980E-01  1.09417177E+01
  13   13   13     Y    39  --   2.16414291E+02  3.74370303E+01  5.39103681E-01  1.09435044E+01
  14   14   14     Y    39  --   2.12371731E+02  3.75351247E+01  5.95970612E-01  1.09438368E+01
  15   15   15     Y    39  --   2.09550530E+02  4.59237926E+01  7.11339371E-01  1.09420456E+01
  16   16   16     Y    39  --   2.06173786E+02  3.76196140E+01  6.11079558E-01  1.09269733E+01
  17   17   17     Y    39  --   2.05303365E+02  3.97907075E+01  7.05320909E-01  1.09417190E+01
  18   18   18     Y    39  --   2.05925891E+02  3.77444210E+01  6.33133958E-01  1.09265872E+01
  19   19   19     Y    39  --   2.16398503E+02  3.75921519E+01  5.38272749E-01  1.09435634E+01
  20   20   20     Y    39  --   2.05866711E+02  3.75701994E+01  7.52912269E-01  1.09625227E+01
  21   21   21     Y    39  --   2.09026317E+02  5.08935449E+01  6.23640251E-01  1.09257294E+01
  22   22   22     Y    39  --   2.05622333E+02  5.15398245E+01  5.71892349E-01  1.09273503E+01
  23   23   23     Y    39  --   2.12378137E+02  3.75327660E+01  5.96112492E-01  1.09438350E+01
  24   24   24     Y    39  --   2.06423194E+02  4.15795009E+01  6.06672539E-01  1.09257056E+01
  25   25   25     Y    39  --   2.08617972E+02  3.79097695E+01  4.98253942E-01  1.09604972E+01
  26   26   26     Y    39  --   2.08297015E+02  3.85643024E+01  5.49913648E-01  1.09480297E+01
  27   27   27     Sn   50  --   1.76567196E+02  4.85527892E+01 -1.44271340E+00  1.41858305E+01
  28   28   28     Sn   50  --   1.74214343E+02  4.85481323E+01 -1.45747025E+00  1.41753424E+01
  29   29   29     Sn   50  --   1.63176239E+02  5.73798183E+01 -1.28821017E+00  1.42179024E+01
  30   30   30     Sn   50  --   1.61205933E+02  7.50114632E+01 -1.38876094E+00  1.41740364E+01
  31   31   31     Sn   50  --   1.74269296E+02  4.85676205E+01 -1.45698702E+00  1.41751864E+01
  32   32   32     Sn   50  --   1.76573854E+02  4.85574986E+01 -1.44101130E+00  1.41857232E+01
  33   33   33     Sn   50  --   1.72443534E+02  4.99924962E+01 -1.23542370E+00  1.41056045E+01
  34   34   34     Sn   50  --   1.60680774E+02  7.22043873E+01 -1.38148265E+00  1.41757376E+01
------------------------------------------------------------------------------------------------
  Sum                            6.59010767E+03  1.49800346E+03 -2.85542190E-09  4.00000000E+02
```

critic2 took 57.5 s, reading the grids included, with 16 threads (AMD EPYC).

| Element | Valence | Mean N | Hirshfeld charge (e) | Bader charge (e) |
| --- | --- | --- | --- | --- |
| Y | 11 | 10.940 | +0.060 | +0.886 |
| Zn | 12 | 12.028 | -0.028 | -1.850 |
| Sn | 14 | 14.174 | -0.174 | -2.193 |

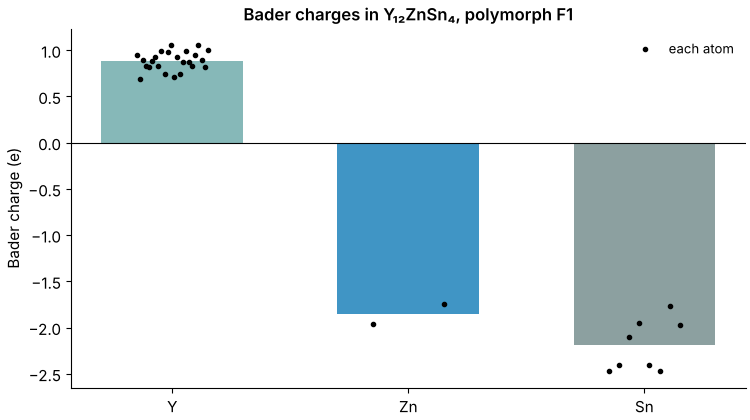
Ordering F1-3 (C2). The Bader charge of each atom (dots) and each element's mean (bars).

Neighbours are pairs with no third atom in the sphere that they span, and within 1.2 times either atom's nearest distance, with each distance scaled by the two covalent radii. A contact with under a fifth of the density of the densest one between the same elements is left out, as is one whose line dips twice. Along each pair's straight line the density of all electrons was interpolated, and its least value found. That lies close to the bond critical point of an unbent bond. It is low where closed shells touch, and higher where electrons are shared. Its place divides the distance into two radii.

| Pair | Distance (Å) | In the cell | Least density (e/Å³) | First radius (Å) | Second radius (Å) |
| --- | --- | --- | --- | --- | --- |
| Zn1–Sn3 | 2.866 | 1 | 0.235 | 1.35 | 1.52 |
| Sn4–Sn6 | 3.113 | 1 | 0.217 | 1.56 | 1.56 |
| Y10–Sn3 | 3.074 | 2 | 0.191 | 1.41 | 1.66 |
| Y3–Sn6 | 3.097 | 2 | 0.185 | 1.42 | 1.67 |
| Y1–Sn4 | 3.107 | 1 | 0.189 | 1.43 | 1.68 |
| Y1–Sn4 | 3.108 | 1 | 0.189 | 1.43 | 1.68 |
| Y7–Sn6 | 3.108 | 2 | 0.189 | 1.43 | 1.68 |
| Y6–Sn4 | 3.110 | 2 | 0.181 | 1.43 | 1.68 |
| Y8–Sn3 | 3.126 | 1 | 0.187 | 1.44 | 1.69 |
| Y12–Sn3 | 3.126 | 1 | 0.183 | 1.44 | 1.69 |
| Y8–Sn3 | 3.127 | 1 | 0.187 | 1.44 | 1.69 |
| Y12–Sn3 | 3.127 | 1 | 0.183 | 1.44 | 1.69 |
| Y9–Sn6 | 3.139 | 1 | 0.181 | 1.44 | 1.70 |
| Y9–Sn6 | 3.140 | 1 | 0.181 | 1.44 | 1.70 |
| Y9–Sn4 | 3.150 | 1 | 0.179 | 1.45 | 1.70 |
| Y9–Sn4 | 3.151 | 1 | 0.179 | 1.45 | 1.70 |
| Y8–Sn1 | 3.171 | 1 | 0.168 | 1.46 | 1.71 |
| Y8–Sn1 | 3.173 | 1 | 0.168 | 1.46 | 1.71 |
| Y6–Sn1 | 3.176 | 2 | 0.169 | 1.46 | 1.72 |
| Y11–Sn3 | 3.177 | 1 | 0.169 | 1.46 | 1.72 |
| Y11–Sn3 | 3.179 | 1 | 0.168 | 1.46 | 1.72 |
| Y10–Sn2 | 3.189 | 2 | 0.167 | 1.47 | 1.72 |
| Y2–Sn1 | 3.197 | 1 | 0.159 | 1.47 | 1.73 |
| Y5–Sn6 | 3.197 | 2 | 0.163 | 1.47 | 1.73 |
| Y2–Sn1 | 3.198 | 1 | 0.159 | 1.47 | 1.73 |
| Y5–Sn2 | 3.202 | 2 | 0.162 | 1.47 | 1.73 |
| Y5–Sn4 | 3.202 | 1 | 0.163 | 1.47 | 1.73 |
| Y5–Sn4 | 3.203 | 1 | 0.162 | 1.47 | 1.73 |
| Y6–Sn5 | 3.204 | 1 | 0.157 | 1.47 | 1.73 |
| Y6–Sn5 | 3.206 | 1 | 0.157 | 1.47 | 1.73 |
| Y3–Sn1 | 3.206 | 1 | 0.165 | 1.47 | 1.73 |
| Y3–Sn1 | 3.207 | 1 | 0.165 | 1.48 | 1.73 |
| Y3–Sn5 | 3.213 | 1 | 0.156 | 1.48 | 1.74 |
| Y3–Sn5 | 3.215 | 1 | 0.155 | 1.48 | 1.74 |
| Y9–Sn2 | 3.224 | 1 | 0.164 | 1.48 | 1.74 |
| Y9–Sn2 | 3.225 | 1 | 0.164 | 1.48 | 1.74 |
| Y12–Sn1 | 3.236 | 2 | 0.157 | 1.46 | 1.78 |
| Y1–Sn2 | 3.248 | 1 | 0.155 | 1.46 | 1.79 |
| Y1–Sn2 | 3.251 | 1 | 0.154 | 1.46 | 1.79 |
| Y7–Sn2 | 3.256 | 1 | 0.152 | 1.47 | 1.79 |
| Y7–Sn2 | 3.257 | 1 | 0.152 | 1.47 | 1.79 |
| Y11–Sn1 | 3.281 | 2 | 0.149 | 1.48 | 1.80 |
| Y4–Sn2 | 3.293 | 2 | 0.148 | 1.48 | 1.81 |
| Y7–Sn2 | 3.309 | 1 | 0.144 | 1.49 | 1.82 |
| Y7–Sn2 | 3.311 | 1 | 0.144 | 1.49 | 1.82 |
| Y7–Sn5 | 3.323 | 1 | 0.128 | 1.50 | 1.83 |
| Y7–Sn5 | 3.325 | 1 | 0.127 | 1.50 | 1.83 |
| Y1–Sn5 | 3.334 | 1 | 0.125 | 1.50 | 1.83 |
| Y1–Sn2 | 3.336 | 2 | 0.140 | 1.50 | 1.83 |
| Y1–Sn5 | 3.338 | 1 | 0.125 | 1.50 | 1.84 |
| Y8–Sn1 | 3.395 | 1 | 0.130 | 1.53 | 1.87 |
| Y8–Sn1 | 3.396 | 1 | 0.130 | 1.53 | 1.87 |
| Y6–Sn2 | 3.409 | 1 | 0.124 | 1.53 | 1.87 |
| Y6–Sn2 | 3.411 | 1 | 0.123 | 1.53 | 1.88 |
| Y10–Sn1 | 3.454 | 2 | 0.119 | 1.55 | 1.90 |
| Y2–Sn1 | 3.460 | 1 | 0.117 | 1.52 | 1.94 |
| Y2–Sn1 | 3.461 | 1 | 0.117 | 1.52 | 1.94 |
| Y3–Sn2 | 3.477 | 1 | 0.117 | 1.53 | 1.95 |
| Y3–Sn2 | 3.478 | 1 | 0.117 | 1.53 | 1.95 |
| Y4–Sn1 | 3.517 | 1 | 0.112 | 1.55 | 1.97 |
| Y4–Sn1 | 3.519 | 1 | 0.112 | 1.55 | 1.97 |
| Y4–Zn1 | 2.977 | 2 | 0.178 | 1.46 | 1.52 |
| Y4–Zn2 | 3.011 | 1 | 0.159 | 1.48 | 1.54 |
| Y4–Zn2 | 3.013 | 1 | 0.159 | 1.48 | 1.54 |
| Y2–Zn1 | 3.026 | 1 | 0.169 | 1.48 | 1.54 |
| Y2–Zn1 | 3.028 | 1 | 0.169 | 1.48 | 1.54 |
| Y10–Zn2 | 3.042 | 1 | 0.148 | 1.49 | 1.55 |
| Y10–Zn2 | 3.043 | 1 | 0.148 | 1.49 | 1.55 |
| Y12–Zn1 | 3.086 | 1 | 0.163 | 1.48 | 1.60 |
| Y12–Zn1 | 3.088 | 1 | 0.162 | 1.48 | 1.61 |
| Y11–Zn1 | 3.156 | 2 | 0.141 | 1.51 | 1.64 |
| Y2–Zn2 | 3.157 | 1 | 0.130 | 1.52 | 1.64 |
| Y2–Zn2 | 3.159 | 1 | 0.129 | 1.52 | 1.64 |
| Y8–Zn2 | 3.276 | 1 | 0.111 | 1.54 | 1.74 |
| Y8–Zn2 | 3.282 | 1 | 0.110 | 1.54 | 1.74 |
| Y10–Y3 | 3.368 | 1 | 0.077 | 1.68 | 1.68 |
| Y10–Y3 | 3.370 | 1 | 0.077 | 1.69 | 1.69 |
| Y4–Y6 | 3.417 | 1 | 0.075 | 1.71 | 1.71 |
| Y4–Y6 | 3.418 | 1 | 0.075 | 1.71 | 1.71 |
| Y10–Y4 | 3.433 | 1 | 0.091 | 1.72 | 1.72 |
| Y5–Y7 | 3.433 | 1 | 0.096 | 1.72 | 1.72 |
| Y1–Y5 | 3.434 | 1 | 0.093 | 1.72 | 1.72 |
| Y5–Y7 | 3.434 | 1 | 0.096 | 1.72 | 1.72 |
| Y10–Y4 | 3.434 | 1 | 0.091 | 1.72 | 1.72 |
| Y1–Y5 | 3.435 | 1 | 0.093 | 1.72 | 1.72 |
| Y11–Y5 | 3.469 | 1 | 0.065 | 1.73 | 1.73 |
| Y11–Y5 | 3.470 | 1 | 0.065 | 1.74 | 1.74 |
| Y11–Y8 | 3.489 | 1 | 0.086 | 1.74 | 1.74 |
| Y1–Y7 | 3.491 | 1 | 0.080 | 1.75 | 1.75 |
| Y11–Y8 | 3.491 | 1 | 0.086 | 1.75 | 1.75 |
| Y1–Y7 | 3.496 | 1 | 0.079 | 1.75 | 1.75 |
| Y8–Y9 | 3.498 | 1 | 0.092 | 1.78 | 1.71 |
| Y8–Y9 | 3.499 | 1 | 0.092 | 1.78 | 1.71 |
| Y3–Y6 | 3.509 | 1 | 0.089 | 1.75 | 1.75 |
| Y3–Y6 | 3.510 | 1 | 0.089 | 1.75 | 1.75 |
| Y3–Y5 | 3.520 | 2 | 0.094 | 1.76 | 1.76 |
| Y5–Y6 | 3.520 | 1 | 0.092 | 1.76 | 1.76 |
| Y11–Y4 | 3.522 | 1 | 0.096 | 1.76 | 1.76 |
| Y5–Y6 | 3.523 | 1 | 0.092 | 1.76 | 1.76 |
| Y11–Y4 | 3.524 | 1 | 0.096 | 1.76 | 1.76 |
| Y2–Y9 | 3.526 | 1 | 0.092 | 1.80 | 1.73 |
| Y2–Y9 | 3.529 | 1 | 0.092 | 1.80 | 1.73 |
| Y1–Y12 | 3.536 | 2 | 0.089 | 1.80 | 1.73 |
| Y12–Y7 | 3.538 | 1 | 0.089 | 1.73 | 1.80 |
| Y2–Y4 | 3.541 | 2 | 0.083 | 1.77 | 1.77 |
| Y12–Y7 | 3.541 | 1 | 0.089 | 1.74 | 1.81 |
| Y5–Y9 | 3.554 | 1 | 0.087 | 1.81 | 1.74 |
| Y5–Y9 | 3.555 | 1 | 0.087 | 1.81 | 1.74 |
| Y2–Y4 | 3.559 | 1 | 0.084 | 1.78 | 1.78 |
| Y2–Y4 | 3.561 | 1 | 0.083 | 1.78 | 1.78 |
| Y1–Y10 | 3.562 | 2 | 0.080 | 1.75 | 1.82 |
| Y6–Y8 | 3.576 | 2 | 0.079 | 1.79 | 1.79 |
| Y4–Y7 | 3.585 | 1 | 0.078 | 1.79 | 1.79 |
| Y11–Y12 | 3.587 | 1 | 0.082 | 1.83 | 1.76 |
| Y4–Y7 | 3.587 | 1 | 0.078 | 1.79 | 1.79 |
| Y11–Y12 | 3.588 | 1 | 0.082 | 1.83 | 1.76 |
| Y10–Y9 | 3.595 | 1 | 0.093 | 1.83 | 1.76 |
| Y10–Y9 | 3.596 | 1 | 0.093 | 1.83 | 1.76 |
| Y10–Y11 | 3.600 | 1 | 0.090 | 1.80 | 1.80 |
| Y10–Y11 | 3.604 | 1 | 0.090 | 1.80 | 1.80 |
| Y11–Y2 | 3.613 | 1 | 0.088 | 1.77 | 1.84 |
| Y11–Y2 | 3.614 | 1 | 0.088 | 1.77 | 1.84 |
| Y2–Y3 | 3.622 | 1 | 0.078 | 1.81 | 1.81 |
| Y2–Y3 | 3.623 | 1 | 0.078 | 1.81 | 1.81 |
| Y4–Y9 | 3.637 | 1 | 0.093 | 1.85 | 1.78 |
| Y2–Y8 | 3.637 | 1 | 0.075 | 1.82 | 1.82 |
| Y4–Y9 | 3.641 | 1 | 0.093 | 1.86 | 1.78 |
| Y2–Y8 | 3.644 | 1 | 0.074 | 1.82 | 1.82 |
| Y12–Y3 | 3.647 | 1 | 0.088 | 1.79 | 1.86 |
| Y12–Y3 | 3.651 | 1 | 0.088 | 1.79 | 1.86 |
| Y12–Y4 | 3.652 | 1 | 0.100 | 1.83 | 1.83 |
| Y12–Y4 | 3.655 | 1 | 0.100 | 1.83 | 1.83 |
| Y12–Y2 | 3.659 | 1 | 0.084 | 1.83 | 1.83 |
| Y12–Y2 | 3.662 | 1 | 0.084 | 1.83 | 1.83 |
| Y12–Y6 | 3.674 | 1 | 0.088 | 1.80 | 1.87 |
| Y12–Y6 | 3.675 | 1 | 0.088 | 1.80 | 1.87 |
| Y10–Y8 | 3.678 | 1 | 0.079 | 1.84 | 1.84 |
| Y10–Y8 | 3.680 | 1 | 0.079 | 1.84 | 1.84 |
| Y2–Y8 | 3.694 | 2 | 0.090 | 1.85 | 1.85 |
| Y3–Y9 | 3.713 | 1 | 0.091 | 1.89 | 1.82 |
| Y3–Y9 | 3.714 | 1 | 0.091 | 1.89 | 1.82 |
| Y12–Y8 | 3.732 | 1 | 0.079 | 1.83 | 1.90 |
| Y12–Y8 | 3.734 | 1 | 0.079 | 1.83 | 1.90 |
| Y3–Y7 | 3.735 | 1 | 0.080 | 1.87 | 1.87 |
| Y1–Y6 | 3.736 | 1 | 0.080 | 1.87 | 1.87 |
| Y3–Y7 | 3.737 | 1 | 0.080 | 1.87 | 1.87 |
| Y1–Y9 | 3.738 | 1 | 0.079 | 1.87 | 1.87 |
| Y1–Y7 | 3.739 | 1 | 0.096 | 1.87 | 1.87 |
| Y1–Y6 | 3.739 | 1 | 0.080 | 1.87 | 1.87 |
| Y1–Y9 | 3.740 | 1 | 0.079 | 1.87 | 1.87 |
| Y1–Y7 | 3.740 | 1 | 0.096 | 1.87 | 1.87 |
| Y10–Y8 | 3.745 | 2 | 0.082 | 1.87 | 1.87 |
| Y7–Y9 | 3.747 | 1 | 0.079 | 1.87 | 1.87 |
| Y7–Y9 | 3.748 | 1 | 0.079 | 1.87 | 1.87 |
| Y6–Y9 | 3.760 | 1 | 0.091 | 1.92 | 1.84 |
| Y6–Y9 | 3.761 | 1 | 0.091 | 1.92 | 1.84 |
| Y10–Y12 | 3.789 | 1 | 0.090 | 1.93 | 1.86 |
| Y10–Y12 | 3.791 | 1 | 0.089 | 1.93 | 1.86 |
| Y5–Y7 | 3.847 | 1 | 0.093 | 1.89 | 1.96 |
| Y1–Y5 | 3.848 | 1 | 0.093 | 1.96 | 1.89 |
| Y5–Y7 | 3.848 | 1 | 0.093 | 1.89 | 1.96 |
| Y1–Y5 | 3.849 | 1 | 0.093 | 1.96 | 1.89 |
| Y11–Y2 | 3.873 | 1 | 0.093 | 1.90 | 1.98 |
| Y11–Y2 | 3.876 | 1 | 0.093 | 1.90 | 1.98 |
| Y11–Y8 | 3.912 | 1 | 0.082 | 1.88 | 2.03 |
| Y11–Y8 | 3.915 | 1 | 0.082 | 1.88 | 2.04 |
| Y3–Y7 | 3.945 | 1 | 0.079 | 1.93 | 2.01 |
| Y3–Y7 | 3.946 | 1 | 0.079 | 1.93 | 2.01 |
| Y1–Y6 | 3.976 | 1 | 0.078 | 2.07 | 1.91 |
| Y1–Y6 | 3.979 | 1 | 0.077 | 2.07 | 1.91 |

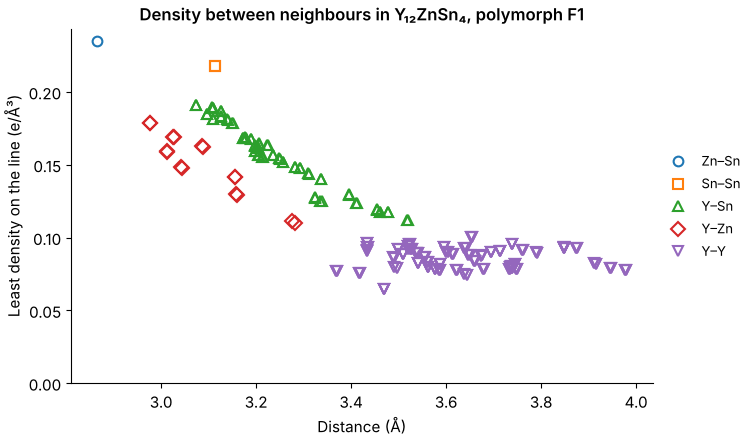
Ordering F1-3 (C2). The least electron density on the straight line between each pair of neighbours, against their distance.

This is the density in e/Å³ along the densest contact of each pair of elements, against the share of the way from the first atom to the second.

| Share | Zn–Sn, 2.87 Å | Sn–Sn, 3.11 Å | Y–Sn, 3.07 Å | Y–Zn, 2.98 Å | Y–Y, 3.65 Å |
| --- | --- | --- | --- | --- | --- |
| 0.15 | 14.5 | 15.4 | 6.67 | 7.42 | 4.28 |
| 0.20 | 4.12 | 5.14 | 3.35 | 3.58 | 2.04 |
| 0.25 | 1.37 | 1.7 | 1.74 | 1.92 | 0.824 |
| 0.30 | 0.604 | 0.707 | 0.819 | 0.931 | 0.331 |
| 0.35 | 0.357 | 0.396 | 0.399 | 0.453 | 0.164 |
| 0.40 | 0.265 | 0.279 | 0.237 | 0.256 | 0.115 |
| 0.45 | 0.236 | 0.231 | 0.193 | 0.189 | 0.102 |
| 0.50 | 0.241 | 0.217 | 0.202 | 0.179 | 0.1 |
| 0.55 | 0.274 | 0.231 | 0.24 | 0.199 | 0.103 |
| 0.60 | 0.355 | 0.279 | 0.311 | 0.243 | 0.116 |
| 0.65 | 0.54 | 0.397 | 0.449 | 0.334 | 0.165 |
| 0.70 | 1.04 | 0.707 | 0.782 | 0.541 | 0.33 |
| 0.75 | 2.58 | 1.7 | 1.82 | 1.16 | 0.819 |
| 0.80 | 7.42 | 5.14 | 5.42 | 3.42 | 2.03 |
| 0.85 | 19.1 | 15.4 | 16 | 12.5 | 4.27 |

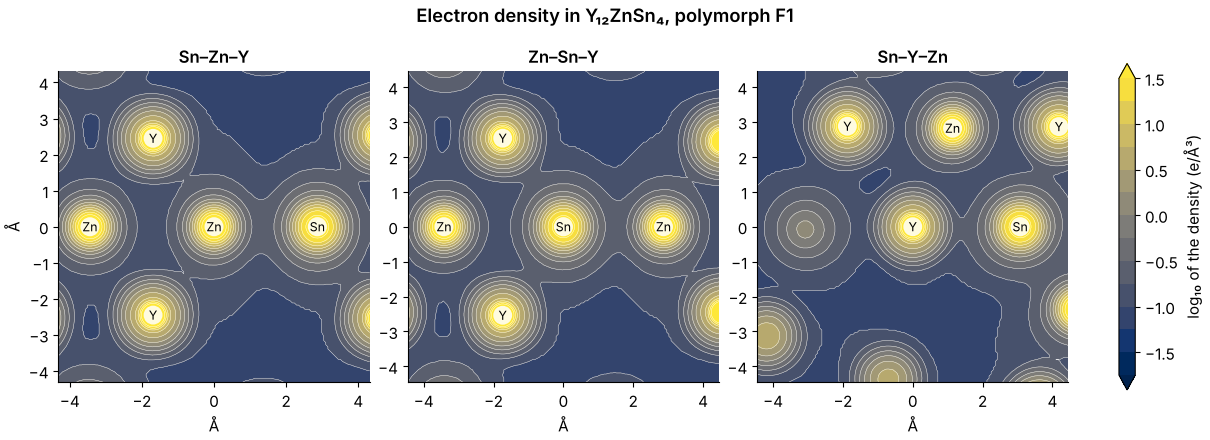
Ordering F1-3 (C2). The density of all electrons in planes through Sn–Zn–Y, Zn–Sn–Y and Sn–Y–Zn, with contours a quarter of a decade apart. Atoms within 0.35 Å of a plane are labelled.

The electron localisation function, ELF, is near 1 where electrons pair, 0.5 in a uniform gas, and near 0 between closed shells. It was found from the smooth valence orbitals on a grid of 56×56×84 points, so it is only qualitative near a nucleus, and means nothing inside the cores. These are its values along the same lines.

| Share | Zn–Sn | Sn–Sn | Y–Sn | Y–Zn | Y–Y |
| --- | --- | --- | --- | --- | --- |
| 0.25 | 0.18 | 0.27 | 0.66 | 0.65 | 0.51 |
| 0.30 | 0.21 | 0.32 | 0.52 | 0.53 | 0.25 |
| 0.35 | 0.20 | 0.29 | 0.28 | 0.32 | 0.10 |
| 0.40 | 0.24 | 0.32 | 0.14 | 0.15 | 0.10 |
| 0.45 | 0.34 | 0.38 | 0.16 | 0.13 | 0.20 |
| 0.50 | 0.40 | 0.40 | 0.33 | 0.24 | 0.27 |
| 0.55 | 0.37 | 0.38 | 0.48 | 0.37 | 0.21 |
| 0.60 | 0.32 | 0.32 | 0.44 | 0.36 | 0.11 |
| 0.65 | 0.33 | 0.29 | 0.39 | 0.27 | 0.10 |
| 0.70 | 0.32 | 0.32 | 0.38 | 0.25 | 0.24 |
| 0.75 | 0.22 | 0.27 | 0.29 | 0.22 | 0.50 |

| Pair | Mean ELF where the density is least |
| --- | --- |
| Zn–Sn | 0.37 |
| Sn–Sn | 0.40 |
| Y–Sn | 0.18 |
| Y–Zn | 0.18 |
| Y–Y | 0.17 |

Its maxima above 0.6 that lie over 0.45 Å from every nucleus mark bonding pairs, lone pairs, or the closed outer shell of an anion or a cation. One this close to a heavy atom can lie inside its core. In a void with almost no density the function is unreliable. This is the highest beside each site.

| Nearest site | ELF | Fractional position | Distance (Å) | Next nearest | Its distance (Å) |
| --- | --- | --- | --- | --- | --- |
| Y12 | 0.91 | 0.500 0.250 0.250 | 2.52 | Y2 | 2.56 |
| Y9 | 0.90 | 0.000 0.750 0.250 | 2.54 | Y1 | 2.57 |
| Y6 | 0.81 | 0.786 0.732 0.738 | 2.27 | Y9 | 2.36 |
| Y5 | 0.80 | 0.179 0.643 0.833 | 2.26 | Y7 | 2.28 |
| Zn2 | 0.78 | 0.339 0.000 0.357 | 2.07 | Y9 | 2.23 |
| Y3 | 0.78 | 0.214 0.268 0.274 | 2.32 | Y11 | 2.34 |
| Y10 | 0.78 | 0.018 0.446 0.238 | 2.32 | Y5 | 2.46 |
| Y4 | 0.77 | 0.000 0.554 0.774 | 2.39 | Y5 | 2.40 |
| Y2 | 0.74 | 0.482 0.268 0.440 | 0.47 | Zn2 | 2.70 |
| Y8 | 0.73 | 0.161 0.964 0.429 | 0.49 | Zn2 | 2.82 |
| Y7 | 0.73 | 0.161 0.464 0.940 | 0.53 | Sn5 | 2.81 |
| Y1 | 0.73 | 0.107 0.464 0.119 | 2.29 | Y5 | 2.32 |
| Y11 | 0.73 | 0.036 0.304 0.345 | 0.52 | Y5 | 3.03 |
| Zn1 | 0.68 | 0.929 0.464 0.631 | 1.79 | Y4 | 2.07 |
| Sn1 | 0.68 | 0.750 0.768 0.524 | 1.61 | Y11 | 2.11 |
| Sn6 | 0.68 | 0.107 0.054 0.893 | 1.54 | Y3 | 2.12 |
| Sn4 | 0.68 | 0.839 0.786 0.893 | 1.55 | Y5 | 2.17 |
| Sn3 | 0.67 | 0.107 0.554 0.393 | 1.53 | Y10 | 2.14 |
| Sn2 | 0.67 | 0.732 0.268 0.012 | 1.53 | Y5 | 2.22 |
| Sn5 | 0.65 | 0.375 0.482 0.857 | 1.91 | Y12 | 2.39 |

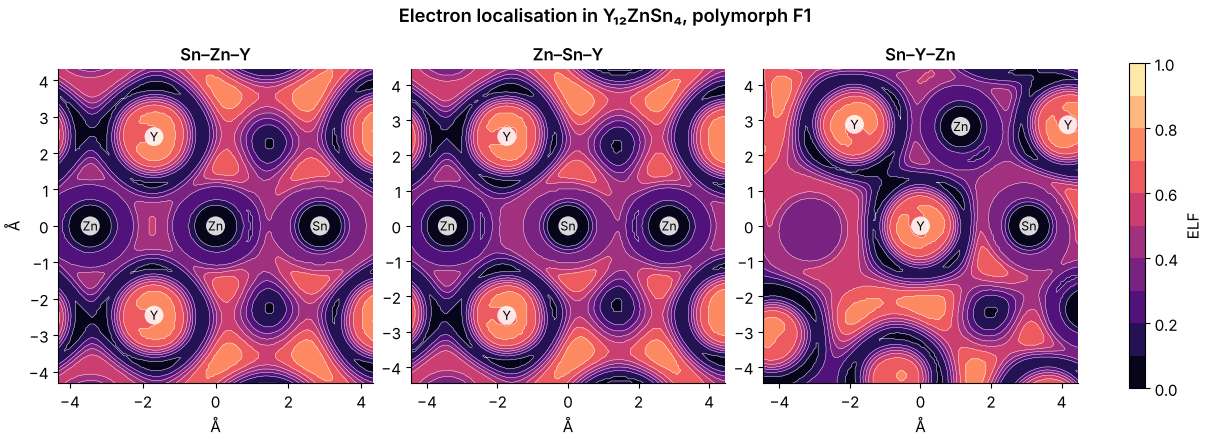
Ordering F1-3 (C2). The electron localisation function of the valence electrons in planes through Sn–Zn–Y, Zn–Sn–Y and Sn–Y–Zn. Atoms within 0.35 Å of a plane are labelled, and values inside their cores mean nothing. Any specks or ragged edges where the density is low are numerical noise.

VASP averages an electron's electrostatic energy in the smooth density over a small sphere round each nucleus. Between atoms of one element, a lower energy tends to bind the core electrons more tightly. It isn't a core level, which also feels exchange and correlation, and the true shape of the atom's own shells inside its sphere. So calculated core levels can split by more or less. These are VASP's values in eV, with the atoms in order of atomic number.

```
 average (electrostatic) potential at core
       1 -69.8467       2 -69.9771       3 -41.0194       4 -41.0787       5 -41.1274
       6 -41.0087       7 -40.8717       8 -41.0989       9 -41.0135      10 -41.1236
      11 -40.9376      12 -41.0900      13 -41.0375      14 -40.9945      15 -41.0799
      16 -41.0195      17 -41.0906      18 -41.0993      19 -41.0359      20 -41.0084
      21 -41.1240      22 -41.0129      23 -40.9940      24 -41.1285      25 -40.8711
      26 -40.9364      27 -81.5497      28 -81.4928      29 -81.4522      30 -81.5612
      31 -81.4931      32 -81.5500      33 -81.7855      34 -81.5705
```

| Site | Energy at the core (eV) | Below the element's mean (eV) | Madelung potential of the Bader charges (V) |
| --- | --- | --- | --- |
| Y1 | -41.019 | -0.01 | -6.49 |
| Y2 | -41.079 | +0.05 | -6.50 |
| Y3 | -41.128 | +0.09 | -6.87 |
| Y4 | -41.009 | -0.02 | -7.03 |
| Y5 | -40.871 | -0.16 | -3.69 |
| Y6 | -41.099 | +0.07 | -6.87 |
| Y7 | -41.013 | -0.02 | -6.49 |
| Y8 | -41.124 | +0.09 | -7.35 |
| Y9 | -40.937 | -0.10 | -5.87 |
| Y10 | -41.090 | +0.06 | -6.89 |
| Y11 | -41.037 | 0.00 | -5.81 |
| Y12 | -40.994 | -0.04 | -6.67 |
| Zn1 | -69.847 | -0.07 | +11.27 |
| Zn2 | -69.977 | +0.07 | +8.76 |
| Sn1 | -81.550 | -0.01 | +15.26 |
| Sn2 | -81.493 | -0.06 | +16.15 |
| Sn3 | -81.452 | -0.10 | +11.53 |
| Sn4 | -81.561 | 0.00 | +12.03 |
| Sn5 | -81.785 | +0.23 | +9.70 |
| Sn6 | -81.570 | +0.01 | +12.34 |

The Madelung potentials are Ewald sums over point charges at the other nuclei. A higher one binds electrons more tightly, but it leaves out the atom's own charge and the shapes of its neighbours, so it need not follow small shifts. Their energy, E = ½ Σ qV, is -6.10 eV per atom with the Bader charges.

### Means over the orderings

The weights are scaled to add to one: 0.954 and 0.046. The spread is the weighted standard deviation.

| Element | Bader charge (e) | Spread between orderings (e) | Volume (Å³) |
| --- | --- | --- | --- |
| Y | +0.930 | 0.010 | 24.13 |
| Zn | -1.485 | 0.080 | 30.45 |
| Sn | -2.257 | 0.014 | 40.54 |

| Pair | Distance (Å) | Least density (e/Å³) | Orderings that have it |
| --- | --- | --- | --- |
| Y–Sn | 3.226 | 0.162 | F1-1 (C2/m) and F1-3 (C2) |
| Y–Zn | 3.183 | 0.124 | F1-1 (C2/m) and F1-3 (C2) |
| Y–Y | 3.634 | 0.086 | F1-1 (C2/m) and F1-3 (C2) |
| Zn–Sn | 2.866 | 0.235 | F1-3 (C2) |
| Sn–Sn | 3.113 | 0.217 | F1-3 (C2) |

Maxima of the density away from the nuclei hold 0.038 electrons per atom, which are counted for no atom.

## Elastic constants of Y12ZnSn4, polymorph F1

The elastic tensor says how hard the crystal is to deform in each way, and so whether it is mechanically stable, how stiff a polycrystal or a film of it would be, and how fast sound travels in it. It is found here by straining the cell a little, relaxing the atoms and reading the stress.

The values are for this polymorph's structure F1-1.

### The set-up

The calculations are in VASP, with the projector augmented-wave method, plane waves up to 600 eV and r²SCAN+rVV10. The cell has 17 atoms, and its k-mesh is 6×6×6, centred on Γ. Since it is treated as a metal, as this cell has no gap at rest in this functional without spin polarisation, the levels are filled by linear tetrahedra, without Blöchl's correction and ignoring SIGMA, and the strains are twice the usual ones. Both lessen the swing of the shear constants with the mesh. There is no spin polarisation or spin–orbit coupling. Every distorted cell keeps that mesh and the same Fourier grids, of which the finer is 162×180×180, so that the errors of the grids cancel between cells. VASP calculates one fixed geometry at a time, which is called a point, and a quasi-Newton optimiser outside it moves the atoms between points, with a first guess at the curvatures that it corrects as it goes. The first point of a run starts from rough orbitals in PBE.

These settings move the minimum a little, so the cell was relaxed again, from where an earlier relaxation had ended, and then the atoms alone. The points' volumes were 489.09, 498.94, 489.35, 489.33, 489.33, 489.33, 489.33, 489.33, 489.33 and 489.33 Å³. The second is a deliberate change, which tests the stress against the energy. A soft crystal's stress depends strongly on where its atoms sit, so the limit on forces is 3 meV/Å, or 6 after eight points. VASP's input for the last of these points was:

```
ENCUT = 600
PREC = Normal
LASPH = True
GGA_COMPAT = False
LMAXMIX = 6
LREAL = False
ISIF = 2
ALGO = Normal
EDIFF = 8.5e-07
NELM = 100
NELMIN = 14
NBANDS = 116
ISMEAR = -4
SIGMA = 0.03
NGXF = 162
NGYF = 180
NGZF = 180
NGX = 50
NGY = 54
NGZ = 54
AMIX = 0.4
AMIX_MAG = 0.6
BMIX_MAG = 0.3
AMIN = 0.1
METAGGA = R2SCAN
LUSE_VDW = True
IVDW_NL = 2
BPARAM = 11.95
CPARAM = 0.0093
```

At the first point the electrons settled in these cycles, whose columns are the step, the energy in eV, its change, the change of the band energy, the number of evaluations, and the residuals of the orbitals and of the density:

```
DAV:   1    -0.355661607332E+03   -0.35566E+03   -0.66556E+00 29904   0.171E+01    0.272E+00
DAV:   2    -0.355632143044E+03    0.29464E-01   -0.13068E+00 30360   0.139E+01    0.298E+00
DAV:   3    -0.355638983378E+03   -0.68403E-02   -0.23892E-01 31504   0.473E+00    0.294E+00
DAV:   4    -0.355636736910E+03    0.22465E-02   -0.49648E-02 31552   0.229E+00    0.215E+00
DAV:   5    -0.355633784898E+03    0.29520E-02   -0.47639E-02 30480   0.177E+00    0.317E-01
DAV:   6    -0.355634408213E+03   -0.62331E-03   -0.10499E-02 30968   0.108E+00    0.250E-01
DAV:   7    -0.355634553293E+03   -0.14508E-03   -0.29657E-03 31552   0.522E-01    0.126E-01
DAV:   8    -0.355634601304E+03   -0.48011E-04   -0.92357E-04 31544   0.258E-01    0.562E-02
DAV:   9    -0.355634613797E+03   -0.12492E-04   -0.34089E-04 31552   0.132E-01    0.233E-02
DAV:  10    -0.355634604360E+03    0.94364E-05   -0.15476E-04 24560   0.962E-02    0.595E-03
DAV:  11    -0.355634612169E+03   -0.78090E-05   -0.69327E-05 20168   0.574E-02    0.372E-03
DAV:  12    -0.355634614317E+03   -0.21482E-05   -0.30408E-05 15360   0.347E-02    0.161E-03
DAV:  13    -0.355634615309E+03   -0.99180E-06   -0.15188E-05 13480   0.277E-02    0.693E-04
DAV:  14    -0.355634616100E+03   -0.79104E-06   -0.75182E-06 13096   0.227E-02
```

For each point the next listing has VASP's last cycle, its energy in eV and its stress, and then the largest force. The stress is in kbar, in the order xx, yy, zz, xy, yz, zx, and is positive in compression. Below, stresses are multiplied by −0.1, to be in GPa and positive in tension, and are put in the order xx, yy, zz, yz, xz, xy.

```
point 1
DAV:  14    -0.355634616100E+03   -0.79104E-06   -0.75182E-06 13096   0.227E-02
   1 F= -.35563462E+03 E0= -.35563462E+03  d E =0.000000E+00
  in kB      -0.25447     0.49949    -1.01871    -0.00000     0.00000     0.14790
  largest force 21.2 meV/Å
point 2
DAV:  14    -0.355601514051E+03    0.58483E-06   -0.42492E-06 15200   0.267E-02
   1 F= -.35560151E+03 E0= -.35560151E+03  d E =0.000000E+00
  in kB     -11.43247    -9.99101   -12.16159     0.00000     0.00000    -0.05140
  largest force 34.6 meV/Å
point 3
DAV:  15    -0.355635062410E+03   -0.31180E-06   -0.17985E-06 13912   0.178E-02
   1 F= -.35563506E+03 E0= -.35563506E+03  d E =0.000000E+00
  in kB      -0.53634    -0.83585    -0.03795     0.00000     0.00000    -0.03362
  largest force 15.7 meV/Å
point 4
DAV:   8    -0.355635343192E+03   -0.40414E-06   -0.33847E-06 13648   0.269E-02
   1 F= -.35563534E+03 E0= -.35563534E+03  d E =0.000000E+00
  in kB      -0.40119    -0.45796    -0.44094     0.00000     0.00000     0.02046
  largest force 4.8 meV/Å
point 5
DAV:   5    -0.355635343504E+03    0.60063E-08   -0.42025E-07 10832   0.133E-02
   1 F= -.35563534E+03 E0= -.35563534E+03  d E =0.000000E+00
  in kB      -0.39154    -0.44905    -0.42899     0.00000     0.00000     0.02068
  largest force 5.6 meV/Å
point 6
DAV:   6    -0.355635334935E+03   -0.22810E-07   -0.10882E-06 11896   0.165E-02
   1 F= -.35563533E+03 E0= -.35563533E+03  d E =0.000000E+00
  in kB      -0.36047    -0.48740    -0.55607     0.00000     0.00000     0.04572
  largest force 7.4 meV/Å
point 7
DAV:   6    -0.355635348160E+03    0.31509E-07   -0.59701E-07 10200   0.176E-02
   1 F= -.35563535E+03 E0= -.35563535E+03  d E =0.000000E+00
  in kB      -0.41107    -0.50130    -0.53162     0.00000     0.00000     0.02326
  largest force 5.9 meV/Å
point 8
DAV:   7    -0.355635182632E+03   -0.27039E-06   -0.33060E-06 13544   0.196E-02
   1 F= -.35563518E+03 E0= -.35563518E+03  d E =0.000000E+00
  in kB      -0.59907    -0.43394    -0.32434     0.00000     0.00000    -0.12758
  largest force 17.4 meV/Å
point 9
DAV:  14    -0.355635346726E+03   -0.20544E-07   -0.20523E-07  9880   0.847E-03
   1 F= -.35563535E+03 E0= -.35563535E+03  d E =0.000000E+00
  in kB      -0.40967    -0.46215    -0.46617     0.00000     0.00000    -0.00495
  largest force 1.3 meV/Å
point 10
DAV:  14    -0.355635346871E+03   -0.82946E-08   -0.57802E-08  8920   0.427E-03
   1 F= -.35563535E+03 E0= -.35563535E+03  d E =0.000000E+00
  in kB      -0.41936    -0.47053    -0.47310     0.00000     0.00000    -0.00551
  largest force 2.3 meV/Å
```

The last point's cell, and its atoms' positions in Å and forces in eV/Å, follow. The atoms are in the order 1 Zn, 12 Y and 4 Sn.

```
  volume of cell :      489.33
      direct lattice vectors                 reciprocal lattice vectors
    -3.880094705  0.000000000  7.076009138    -0.000062249 -0.000000000  0.141288465
     7.074370918 -4.886450061  0.003116844     0.070660591 -0.102323772  0.038746387
     7.074370918  4.886450061  0.003116844     0.070660591  0.102323772  0.038746387

 POSITION                                       TOTAL-FORCE (eV/Angst)
 -----------------------------------------------------------------------------------
      7.07437      0.00000      0.00312         0.000000      0.000000     -0.000000
      1.25498     -1.84182      5.18842         0.000101     -0.000295      0.000601
      9.01367     -1.84182      1.89382        -0.000101     -0.000295     -0.000601
      4.98853      1.71207      5.22543         0.000781      0.000053      0.000008
      5.28011     -1.71207      1.85681        -0.000781     -0.000053     -0.000008
     -0.38906      0.00000      2.77810        -0.000013      0.000000      0.000633
      4.98853     -1.71207      5.22543         0.000781     -0.000053      0.000008
      1.25498      1.84182      5.18842         0.000101      0.000295      0.000601
      9.01367      1.84182      1.89382        -0.000101      0.000295     -0.000601
     11.40530      0.00000      0.10512        -0.000150      0.000000      0.000521
      5.28011      1.71207      1.85681        -0.000781      0.000053     -0.000008
     10.65770      0.00000      4.30415         0.000013     -0.000000     -0.000633
     -1.13665      0.00000      6.97713         0.000150     -0.000000     -0.000521
      7.07437     -3.33103      0.00312        -0.000000     -0.000099     -0.000000
      7.40146      0.00000      3.93840         0.002104     -0.000000     -0.000870
      2.86719      0.00000      3.14384        -0.002104      0.000000      0.000870
      7.07437      3.33103      0.00312        -0.000000      0.000099      0.000000
 -----------------------------------------------------------------------------------
    total drift:                                0.000000     -0.000000      0.000000
```

This is the unstrained structure of polymorph F1. Reduced by its symmetry, with the conventional cell in Å and degrees and one atom of each site, it is:

```
C2/m; a 14.149, b 9.773, c 8.070, α 90.0, β 118.7, γ 90.0
Y 8j 0.790 0.312 0.733
Y 8j 0.055 0.675 0.738
Y 4i 0.580 0.500 0.393
Y 4i 0.310 0.500 0.014
Zn 2b 0.000 0.500 0.000
Sn 4g 0.000 0.159 0.000
Sn 4i 0.176 0.500 0.556
Y has 11 to 13 neighbours at 3.05–3.93 Å; Zn has 8 neighbours at 3.10–3.28 Å; Sn has 8 or 10 neighbours at 3.05–3.43 Å.
```

Tensors and directions refer to the frame that has x along a and y along b. In it the conventional cell's vectors, in Å, are:

```
a = 14.1487 0.0000 0.0062
b = 0.0000 9.7729 0.0000
c = -3.8801 0.0000 7.0760
```

### The strained cells

Hooke's law in Voigt's notation is σ = C ε, where the indices 1 to 6 stand for xx, yy, zz, yz, xz and xy, and a shear is the engineering strain, twice the tensor's entry. The symmetry of this cell leaves 13 independent constants. Each strain gives six stresses, and 4 strains fix them all. Each is taken with both signs, and half the difference of the two stresses is used, which cancels the stress at rest and the term of second order. In each run the first point has the atoms carried along by the strain, and the later ones relax them at a fixed cell. The last geometry is calculated again, from its own orbitals, since the stress settles later than the energy. The forces' change between such repeats is their noise, and can take them a little over the limit.

Strain 1 is ε₃ = 2%, ε₄ = 3%.

```
point 1
DAV:  15    -0.355515855738E+03   -0.57218E-06   -0.46045E-06 20528   0.185E-02
   1 F= -.35551586E+03 E0= -.35551586E+03  d E =0.000000E+00
  in kB      -7.10257    -6.93788   -19.93575     0.75771   -12.41615     0.09391
  largest force 141.6 meV/Å
point 2
DAV:  13    -0.355536007480E+03   -0.72904E-06   -0.74419E-06 22816   0.244E-02
   1 F= -.35553601E+03 E0= -.35553601E+03  d E =0.000000E+00
  in kB      -9.30703    -6.49671   -15.55511    -0.63772    -9.69181     0.52233
  largest force 58.6 meV/Å
point 3
DAV:  10    -0.355537896730E+03   -0.50884E-07   -0.26646E-06 22064   0.204E-02
   1 F= -.35553790E+03 E0= -.35553790E+03  d E =0.000000E+00
  in kB      -8.38222    -6.66709   -16.87242    -0.66883    -9.86302     0.55547
  largest force 11.8 meV/Å
point 4
DAV:   7    -0.355537989981E+03   -0.19071E-06   -0.18359E-06 20984   0.190E-02
   1 F= -.35553799E+03 E0= -.35553799E+03  d E =0.000000E+00
  in kB      -8.54019    -6.64428   -16.71768    -0.65692    -9.93184     0.53768
  largest force 2.3 meV/Å
point 5
DAV:  14    -0.355537993959E+03   -0.18343E-07   -0.16623E-07 16976   0.741E-03
   1 F= -.35553799E+03 E0= -.35553799E+03  d E =0.000000E+00
  in kB      -8.52601    -6.63713   -16.72763    -0.68254    -9.88429     0.54024
  largest force 2.8 meV/Å
point 6
DAV:  14    -0.355537994025E+03   -0.41582E-08   -0.36993E-08 16112   0.415E-03
   1 F= -.35553799E+03 E0= -.35553799E+03  d E =0.000000E+00
  in kB      -8.52385    -6.63545   -16.72491    -0.68259    -9.88481     0.53988
  largest force 2.1 meV/Å
```

The last point's cell, positions and forces are:

```
  volume of cell :      499.01
      direct lattice vectors                 reciprocal lattice vectors
    -3.880094700  0.106140100  7.217529300    -0.000062249 -0.002078230  0.138548666
     7.074370900 -4.886403300 -0.070117600     0.070660593 -0.102916273  0.039500128
     7.074370900  4.886496900  0.076475900     0.070660591  0.101776422  0.036489942

 POSITION                                       TOTAL-FORCE (eV/Angst)
 -----------------------------------------------------------------------------------
      7.07437      0.00005      0.00318        -0.000000      0.000000      0.000000
      1.26053     -1.76263      5.27882        -0.000718      0.000628      0.000187
      8.99018     -1.80030      1.92863         0.000531     -0.000103     -0.000673
      4.97596      1.82709      5.33514        -0.000621     -0.001041     -0.000218
      5.29268     -1.72085      1.88875         0.000621      0.001041      0.000218
     -0.38420      0.00055      2.80239        -0.000340      0.001147     -0.000550
      4.99420     -1.59411      5.32506        -0.000026     -0.000788     -0.000572
      1.27847      1.90654      5.29525        -0.000531      0.000103      0.000673
      9.00811      1.86886      1.94506         0.000718     -0.000628     -0.000187
     11.40096     -0.00000      0.08692         0.000183     -0.000503     -0.001150
      5.27445      1.70034      1.89883         0.000026      0.000788      0.000572
     10.65285      0.10568      4.42150         0.000340     -0.001147      0.000550
     -1.13231      0.10624      7.13696        -0.000183      0.000503      0.001150
      7.08375     -3.32209     -0.03161         0.000466      0.001084      0.001748
      7.40719      0.08047      4.04009        -0.000914      0.000272     -0.000354
      2.86145      0.02576      3.18380         0.000914     -0.000272      0.000354
      3.18489      3.42832      7.25550        -0.000466     -0.001084     -0.001748
 -----------------------------------------------------------------------------------
    total drift:                               -0.000000     -0.000000      0.000000
```

Strain 1 reversed is ε₃ = −2%, ε₄ = −3%.

```
point 1
DAV:  14    -0.355503363283E+03   -0.55623E-06   -0.46498E-06 22280   0.194E-02
   1 F= -.35550336E+03 E0= -.35550336E+03  d E =0.000000E+00
  in kB       7.88619     8.04345    21.94101    -1.00388    14.37203    -0.38284
  largest force 172.2 meV/Å
point 2
DAV:  13    -0.355528479185E+03   -0.62057E-06   -0.62697E-06 22688   0.276E-02
   1 F= -.35552848E+03 E0= -.35552848E+03  d E =0.000000E+00
  in kB       9.28255     7.37444    17.29999     0.52228    11.16995    -0.76975
  largest force 37.0 meV/Å
point 3
DAV:   9    -0.355529522036E+03   -0.49494E-06   -0.35497E-06 22576   0.214E-02
   1 F= -.35552952E+03 E0= -.35552952E+03  d E =0.000000E+00
  in kB       8.92469     7.36464    17.86239     0.72657    11.24633    -0.71164
  largest force 7.3 meV/Å
point 4
DAV:   6    -0.355529547904E+03   -0.50753E-06   -0.21478E-06 22040   0.179E-02
   1 F= -.35552955E+03 E0= -.35552955E+03  d E =0.000000E+00
  in kB       8.93459     7.36690    17.90722     0.67739    11.31416    -0.70762
  largest force 2.6 meV/Å
point 5
DAV:  14    -0.355529548116E+03   -0.13311E-07   -0.10213E-07 16928   0.556E-03
   1 F= -.35552955E+03 E0= -.35552955E+03  d E =0.000000E+00
  in kB       8.94170     7.37394    17.91394     0.67607    11.31227    -0.70781
  largest force 3.9 meV/Å
```

The last point's cell, positions and forces are:

```
  volume of cell :      479.44
      direct lattice vectors                 reciprocal lattice vectors
    -3.880094700 -0.106140100  6.934488900    -0.000062248  0.002163075  0.144205013
     7.074370900 -4.886496900  0.076351200     0.070660591 -0.101754076  0.037979670
     7.074370900  4.886403300 -0.070242300     0.070660593  0.102940462  0.041112749

 POSITION                                       TOTAL-FORCE (eV/Angst)
 -----------------------------------------------------------------------------------
      7.07437     -0.00005      0.00305        -0.000000     -0.000000     -0.000000
      1.25192     -1.91920      5.09875         0.000950      0.000469      0.000254
      9.04134     -1.88993      1.86248         0.002832     -0.000574     -0.000638
      5.00063      1.59466      5.11665         0.001139      0.000111      0.001076
      5.26801     -1.70090      1.82395        -0.001139     -0.000111     -0.001076
     -0.39409      0.00041      2.75118        -0.000037      0.001574     -0.000043
      4.97885     -1.83283      5.12505        -0.002171      0.000889     -0.002168
      1.22730      1.78370      5.07812        -0.002832      0.000574      0.000638
      9.01672      1.81297      1.84185        -0.000950     -0.000469     -0.000254
     11.40961      0.00095      0.12544        -0.000647      0.003081     -0.002252
      5.28979      1.72659      1.81555         0.002171     -0.000889      0.002168
     10.66274     -0.10664      4.18942         0.000037     -0.001574      0.000043
     -1.14097     -0.10719      6.81516         0.000647     -0.003081      0.002252
      3.18502     -3.44675      6.97561         0.000609      0.000352     -0.001023
      7.39979     -0.07586      3.83952        -0.000079      0.002128     -0.000768
      2.86886     -0.03037      3.10107         0.000079     -0.002128      0.000768
      7.08363      3.34051     -0.03501        -0.000609     -0.000352      0.001023
 -----------------------------------------------------------------------------------
    total drift:                                0.000000      0.000000      0.000000
```

Strain 2 is ε₅ = 3%, ε₆ = 3%.

```
point 1
DAV:  15    -0.355512227762E+03   -0.53189E-06   -0.53353E-06 21400   0.186E-02
   1 F= -.35551223E+03 E0= -.35551223E+03  d E =0.000000E+00
  in kB       0.96621     2.41046     0.66576   -13.96897     1.70162   -13.10220
  largest force 170.7 meV/Å
point 2
DAV:  13    -0.355535596117E+03   -0.56623E-06   -0.57053E-06 22640   0.242E-02
   1 F= -.35553560E+03 E0= -.35553560E+03  d E =0.000000E+00
  in kB       1.84312     1.72351     1.15199   -11.03567     0.02982   -10.19786
  largest force 43.2 meV/Å
point 3
DAV:   9    -0.355536402006E+03   -0.34730E-06   -0.30114E-06 22184   0.183E-02
   1 F= -.35553640E+03 E0= -.35553640E+03  d E =0.000000E+00
  in kB       1.67338     1.70346     0.95186   -11.11622    -0.19664   -10.58241
  largest force 6.8 meV/Å
point 4
DAV:   6    -0.355536396670E+03   -0.35898E-06   -0.14153E-06 19856   0.212E-02
   1 F= -.35553640E+03 E0= -.35553640E+03  d E =0.000000E+00
  in kB       1.69112     1.72068     0.95878   -11.12357    -0.14600   -10.57352
  largest force 2.3 meV/Å
point 5
DAV:  14    -0.355536396959E+03   -0.10943E-07   -0.10652E-07 16880   0.668E-03
   1 F= -.35553640E+03 E0= -.35553640E+03  d E =0.000000E+00
  in kB       1.70364     1.73326     0.96999   -11.12269    -0.14900   -10.57350
  largest force 4.6 meV/Å
```

The last point's cell, positions and forces are:

```
  volume of cell :      489.11
      direct lattice vectors                 reciprocal lattice vectors
    -3.773954600 -0.058201400  7.017807700    -0.002182558  0.000032738  0.141321203
     7.001120900 -4.780334500  0.109232400     0.071646494 -0.103398468  0.037671691
     7.147714400  4.992565700  0.109232400     0.068575398  0.101295140  0.037717756

 POSITION                                       TOTAL-FORCE (eV/Angst)
 -----------------------------------------------------------------------------------
      7.07442      0.10612      0.10923         0.000000     -0.000000     -0.000000
      1.31591     -1.83214      5.18946         0.001311      0.000654     -0.001776
      8.99098     -1.71312      1.98387         0.002488     -0.000790      0.000729
      5.10287      1.75793      5.31891         0.000947     -0.001195      0.000451
      5.27201     -1.60390      1.91736        -0.000947      0.001195     -0.000451
     -0.32502      0.03124      2.78761         0.000085     -0.000383     -0.000202
      5.05373     -1.66767      5.26547        -0.001856     -0.000222     -0.001350
      1.38390      1.86715      5.25241        -0.002488      0.000790     -0.000729
      9.05897      1.98617      2.04681        -0.001311     -0.000654      0.001776
     11.40755      0.19792      0.27003         0.000516     -0.000371      0.000750
      5.32115      1.82170      1.97081         0.001856      0.000222      0.001350
     10.69990      0.12279      4.44867        -0.000085      0.000383      0.000202
     -1.03267     -0.04389      6.96625        -0.000516      0.000371     -0.000750
      3.25455     -3.28865      7.10755        -0.000512     -0.000806     -0.000002
      7.46825      0.09228      4.05425        -0.000837     -0.004243      0.001482
      2.90663      0.06175      3.18202         0.000837      0.004243     -0.001482
      7.12033      3.44268      0.12872         0.000512      0.000806      0.000002
 -----------------------------------------------------------------------------------
    total drift:                               -0.000000     -0.000000     -0.000000
```

Strain 2 reversed is ε₅ = −3%, ε₆ = −3%.

```
point 1
DAV:  13    -0.355513073470E+03    0.62483E-06   -0.78115E-06 23264   0.270E-02
   1 F= -.35551307E+03 E0= -.35551307E+03  d E =0.000000E+00
  in kB       0.36474    -1.69209     0.18793    13.72700     0.00063    12.91012
  largest force 187.7 meV/Å
point 2
DAV:  12    -0.355533114110E+03   -0.69392E-06   -0.73701E-06 22616   0.295E-02
   1 F= -.35553311E+03 E0= -.35553311E+03  d E =0.000000E+00
  in kB      -0.93261    -1.50849    -0.52865    11.31786     1.30632    10.52238
  largest force 26.4 meV/Å
point 3
DAV:   9    -0.355533624534E+03   -0.26675E-06   -0.22889E-06 21960   0.165E-02
   1 F= -.35553362E+03 E0= -.35553362E+03  d E =0.000000E+00
  in kB      -0.72343    -1.61753    -0.75306    11.46888     1.23574    10.77342
  largest force 8.5 meV/Å
point 4
DAV:   6    -0.355533641060E+03   -0.36968E-06   -0.11246E-06 19792   0.174E-02
   1 F= -.35553364E+03 E0= -.35553364E+03  d E =0.000000E+00
  in kB      -0.71875    -1.57991    -0.67284    11.44914     1.28403    10.78606
  largest force 5.7 meV/Å
point 5
DAV:  14    -0.355533632975E+03    0.70835E-07   -0.78963E-08 16976   0.749E-03
   1 F= -.35553363E+03 E0= -.35553363E+03  d E =0.000000E+00
  in kB      -0.74357    -1.58443    -0.62638    11.45946     1.28612    10.80308
  largest force 7.0 meV/Å
point 6
DAV:  14    -0.355533643040E+03   -0.17597E-07   -0.11457E-07 16304   0.596E-03
   1 F= -.35553364E+03 E0= -.35553364E+03  d E =0.000000E+00
  in kB      -0.75192    -1.61003    -0.68308    11.46135     1.27335    10.79605
  largest force 3.2 meV/Å
point 7
DAV:  14    -0.355533643631E+03   -0.48141E-07   -0.95034E-08 15608   0.691E-03
   1 F= -.35553364E+03 E0= -.35553364E+03  d E =0.000000E+00
  in kB      -0.74679    -1.61835    -0.72379    11.45634     1.28362    10.79686
  largest force 1.8 meV/Å
point 8
DAV:  14    -0.355533643546E+03   -0.20664E-08   -0.37827E-08 14816   0.377E-03
   1 F= -.35553364E+03 E0= -.35553364E+03  d E =0.000000E+00
  in kB      -0.72583    -1.59723    -0.70129    11.45593     1.28339    10.79678
  largest force 1.7 meV/Å
```

The last point's cell, positions and forces are:

```
  volume of cell :      489.11
      direct lattice vectors                 reciprocal lattice vectors
    -3.986234800  0.058201400  7.134210500     0.002058005  0.000030870  0.141319337
     7.147620900 -4.992565700 -0.102998800     0.069738313 -0.101277696  0.039792461
     7.001027400  4.780334500 -0.102998800     0.072809409  0.103415912  0.039838529

 POSITION                                       TOTAL-FORCE (eV/Angst)
 -----------------------------------------------------------------------------------
      7.07432     -0.10612     -0.10300         0.000000      0.000000     -0.000000
      1.19319     -1.85395      5.18163        -0.000983     -0.000163      0.000352
      9.03906     -1.97558      1.79539         0.000116     -0.000458     -0.000590
      4.87142      1.66750      5.14129         0.000459     -0.000556      0.000415
      5.29099     -1.82153      1.78692        -0.000459      0.000556     -0.000415
     -0.45043     -0.02656      2.77192        -0.000503      0.000867     -0.000059
      4.91996     -1.75757      5.17551         0.000061     -0.000285     -0.000765
      1.12336      1.82155      5.13283        -0.000116      0.000458      0.000590
      8.96922      1.69992      1.74659         0.000983      0.000163     -0.000352
     11.40022     -0.19675     -0.05544         0.000508     -0.000529     -0.000900
      5.24245      1.60354      1.75270        -0.000061      0.000285      0.000765
     10.61285     -0.12747      4.15629         0.000503     -0.000867      0.000059
     -1.23781      0.04272      6.98366        -0.000508      0.000529      0.000900
      7.12082     -3.43689     -0.09166         0.001541      0.000421     -0.000533
      7.33982     -0.09843      3.82323        -0.000291      0.000106      0.000691
      2.82259     -0.05560      3.10499         0.000291     -0.000106     -0.000691
      3.04159      3.28286      7.01987        -0.001541     -0.000421      0.000533
 -----------------------------------------------------------------------------------
    total drift:                               -0.000000      0.000000      0.000000
```

Strain 3 is ε₁ = 2%.

```
point 1
DAV:  15    -0.355569825927E+03   -0.45241E-06   -0.40159E-06 12368   0.180E-02
   1 F= -.35556983E+03 E0= -.35556983E+03  d E =0.000000E+00
  in kB     -21.35329    -7.33519    -7.46518     0.00000     0.00000     0.13983
  largest force 115.1 meV/Å
point 2
DAV:  10    -0.355576196112E+03   -0.40100E-06   -0.65160E-06 13928   0.252E-02
   1 F= -.35557620E+03 E0= -.35557620E+03  d E =0.000000E+00
  in kB     -18.82648    -7.38607    -9.18131     0.00000     0.00000     0.79818
  largest force 27.5 meV/Å
point 3
DAV:   8    -0.355576706100E+03    0.51165E-07   -0.38280E-06 14168   0.274E-02
   1 F= -.35557671E+03 E0= -.35557671E+03  d E =0.000000E+00
  in kB     -19.29844    -7.34097    -8.76694     0.00000     0.00000     0.65809
  largest force 4.6 meV/Å
point 4
DAV:   5    -0.355576689197E+03    0.56393E-06   -0.32263E-06 14864   0.187E-02
   1 F= -.35557669E+03 E0= -.35557669E+03  d E =0.000000E+00
  in kB     -19.26839    -7.35327    -8.79602     0.00000     0.00000     0.71137
  largest force 1.6 meV/Å
point 5
DAV:  14    -0.355576689396E+03   -0.78144E-08   -0.86788E-08 10336   0.638E-03
   1 F= -.35557669E+03 E0= -.35557669E+03  d E =0.000000E+00
  in kB     -19.25620    -7.34072    -8.78749     0.00000     0.00000     0.70674
  largest force 3.7 meV/Å
```

The last point's cell, positions and forces are:

```
  volume of cell :      499.12
      direct lattice vectors                 reciprocal lattice vectors
    -3.957696600  0.000000000  7.076009100    -0.000061028  0.000000000  0.141288466
     7.215858300 -4.886450100  0.003116800     0.069275090 -0.102323771  0.038746387
     7.215858300  4.886450100  0.003116800     0.069275090  0.102323771  0.038746387

 POSITION                                       TOTAL-FORCE (eV/Angst)
 -----------------------------------------------------------------------------------
      7.21586      0.00000      0.00312        -0.000000      0.000000     -0.000000
      1.28300     -1.84161      5.20057        -0.001422      0.000816     -0.001306
      9.19102     -1.84161      1.88167         0.001422      0.000816      0.001306
      5.09608      1.71154      5.23220        -0.002600     -0.001549     -0.001386
      5.37794     -1.71154      1.85004         0.002600      0.001549      0.001386
     -0.39032      0.00000      2.79548        -0.001535     -0.000000     -0.003359
      5.09608     -1.71154      5.23220        -0.002600      0.001549     -0.001386
      1.28300      1.84161      5.20057        -0.001422     -0.000816     -0.001306
      9.19102      1.84161      1.88167         0.001422     -0.000816      0.001306
     11.65387      0.00000      0.11870        -0.000799     -0.000000     -0.003205
      5.37794      1.71154      1.85004         0.002600     -0.001549      0.001386
     10.86434     -0.00000      4.28677         0.001535      0.000000      0.003359
     -1.17985      0.00000      6.96354         0.000799      0.000000      0.003205
      7.21586     -3.32507      0.00312        -0.000000      0.001273     -0.000000
      7.54539     -0.00000      3.92851         0.000533      0.000000     -0.000384
      2.92863     -0.00000      3.15373        -0.000533      0.000000      0.000384
      7.21586      3.32507      0.00312        -0.000000     -0.001273     -0.000000
 -----------------------------------------------------------------------------------
    total drift:                               -0.000000     -0.000000      0.000000
```

Strain 3 reversed is ε₁ = −2%.

```
point 1
DAV:  15    -0.355564325681E+03    0.11015E-06   -0.87388E-07 12200   0.160E-02
   1 F= -.35556433E+03 E0= -.35556433E+03  d E =0.000000E+00
  in kB      23.33511     7.40642     7.22506    -0.00000    -0.00000    -0.06495
  largest force 139.2 meV/Å
point 2
DAV:  10    -0.355572048874E+03   -0.68114E-06   -0.72288E-06 14176   0.256E-02
   1 F= -.35557205E+03 E0= -.35557205E+03  d E =0.000000E+00
  in kB      19.77766     7.31265     9.19525    -0.00000    -0.00000    -0.84449
  largest force 34.0 meV/Å
point 3
DAV:   9    -0.355572581080E+03   -0.39388E-06   -0.27739E-06 13816   0.183E-02
   1 F= -.35557258E+03 E0= -.35557258E+03  d E =0.000000E+00
  in kB      20.33074     7.11554     8.56259    -0.00000    -0.00000    -0.80505
  largest force 7.0 meV/Å
point 4
DAV:   7    -0.355572620328E+03   -0.17282E-06   -0.64248E-07 11104   0.175E-02
   1 F= -.35557262E+03 E0= -.35557262E+03  d E =0.000000E+00
  in kB      20.45817     7.14816     8.65941    -0.00000    -0.00000    -0.77486
  largest force 2.9 meV/Å
point 5
DAV:  14    -0.355572620813E+03   -0.66575E-08   -0.78399E-08  9904   0.547E-03
   1 F= -.35557262E+03 E0= -.35557262E+03  d E =0.000000E+00
  in kB      20.45438     7.14603     8.65610    -0.00000    -0.00000    -0.77657
  largest force 2.4 meV/Å
```

The last point's cell, positions and forces are:

```
  volume of cell :      479.55
      direct lattice vectors                 reciprocal lattice vectors
    -3.802492800 -0.000000000  7.076009100    -0.000063519  0.000000000  0.141288466
     6.932883500 -4.886450100  0.003116800     0.072102645 -0.102323771  0.038746387
     6.932883500  4.886450100  0.003116800     0.072102645  0.102323771  0.038746387

 POSITION                                       TOTAL-FORCE (eV/Angst)
 -----------------------------------------------------------------------------------
      6.93288     -0.00000      0.00312        -0.000000     -0.000000      0.000000
      1.22640     -1.84442      5.17478         0.000092      0.000041     -0.001669
      8.83687     -1.84442      1.90746        -0.000092      0.000041      0.001669
      4.88089      1.71417      5.21835        -0.000214      0.000510     -0.000305
      5.18238     -1.71417      1.86390         0.000214     -0.000510      0.000305
     -0.39106     -0.00000      2.76232        -0.001052     -0.000000      0.000833
      4.88089     -1.71417      5.21835        -0.000214     -0.000510     -0.000305
      1.22640      1.84442      5.17478         0.000092     -0.000041     -0.001669
      8.83687      1.84442      1.90746        -0.000092     -0.000041      0.001669
     11.15418     -0.00000      0.09442        -0.001020     -0.000000      0.002145
      5.18238      1.71417      1.86390         0.000214      0.000510      0.000305
     10.45434     -0.00000      4.31992         0.001052      0.000000     -0.000833
     -1.09090     -0.00000      6.98782         0.001020      0.000000     -0.002145
      6.93288     -3.33816      0.00312        -0.000000     -0.000452      0.000000
      7.25737     -0.00000      3.94821         0.000938     -0.000000      0.000031
      2.80591     -0.00000      3.13404        -0.000938      0.000000     -0.000031
      6.93288      3.33816      0.00312        -0.000000      0.000452     -0.000000
 -----------------------------------------------------------------------------------
    total drift:                               -0.000000      0.000000      0.000000
```

Strain 4 is ε₂ = 2%.

```
point 1
DAV:  14    -0.355574155686E+03   -0.69874E-06   -0.80148E-06 13024   0.257E-02
   1 F= -.35557416E+03 E0= -.35557416E+03  d E =0.000000E+00
  in kB      -7.35638   -20.04927    -7.55476    -0.00000     0.00000     1.34349
  largest force 67.8 meV/Å
point 2
DAV:   9    -0.355577121360E+03   -0.48623E-06   -0.42280E-06 13592   0.272E-02
   1 F= -.35557712E+03 E0= -.35557712E+03  d E =0.000000E+00
  in kB      -7.21386   -18.93820    -7.06535    -0.00000     0.00000     1.16585
  largest force 19.2 meV/Å
point 3
DAV:   6    -0.355577233049E+03   -0.71438E-06   -0.64591E-06 17168   0.295E-02
   1 F= -.35557723E+03 E0= -.35557723E+03  d E =0.000000E+00
  in kB      -7.18988   -19.19362    -7.30130    -0.00000     0.00000     1.20777
  largest force 5.0 meV/Å
point 4
DAV:   5    -0.355577244317E+03   -0.21148E-07   -0.97486E-07 10544   0.165E-02
   1 F= -.35557724E+03 E0= -.35557724E+03  d E =0.000000E+00
  in kB      -7.17241   -19.11706    -7.20417    -0.00000     0.00000     1.20681
  largest force 4.4 meV/Å
point 5
DAV:  14    -0.355575921737E+03   -0.20253E-07   -0.23712E-07 10960   0.913E-03
   1 F= -.35557592E+03 E0= -.35557592E+03  d E =0.000000E+00
  in kB      -7.59532   -18.63777    -6.85557    -0.00000     0.00000     1.16491
  largest force 51.7 meV/Å
point 6
DAV:  14    -0.355577237563E+03   -0.18656E-07   -0.22480E-07 10672   0.984E-03
   1 F= -.35557724E+03 E0= -.35557724E+03  d E =0.000000E+00
  in kB      -7.21316   -19.08166    -7.17794    -0.00000     0.00000     1.19332
  largest force 2.6 meV/Å
point 7
DAV:  14    -0.355577237673E+03   -0.48312E-08   -0.51048E-08  9736   0.398E-03
   1 F= -.35557724E+03 E0= -.35557724E+03  d E =0.000000E+00
  in kB      -7.21359   -19.08093    -7.17666    -0.00000     0.00000     1.19340
  largest force 3.4 meV/Å
```

The last point's cell, positions and forces are:

```
  volume of cell :      499.12
      direct lattice vectors                 reciprocal lattice vectors
    -3.880094700 -0.000000000  7.076009100    -0.000062248 -0.000000000  0.141288466
     7.074370900 -4.984179100  0.003116800     0.070660592 -0.100317422  0.038746387
     7.074370900  4.984179100  0.003116800     0.070660592  0.100317422  0.038746387

 POSITION                                       TOTAL-FORCE (eV/Angst)
 -----------------------------------------------------------------------------------
      7.07437      0.00000      0.00312         0.000000      0.000000      0.000000
      1.25880     -1.88009      5.18409         0.000046      0.001088      0.000703
      9.00984     -1.88009      1.89815        -0.000046      0.001088     -0.000703
      4.98460      1.74773      5.23567         0.001104      0.000303     -0.000736
      5.28405     -1.74773      1.84657        -0.001104     -0.000303      0.000736
     -0.37935     -0.00000      2.77187        -0.001315     -0.000000      0.003101
      4.98460     -1.74773      5.23567         0.001104     -0.000303     -0.000736
      1.25880      1.88009      5.18409         0.000046     -0.001088      0.000703
      9.00984      1.88009      1.89815        -0.000046     -0.001088     -0.000703
     11.40864      0.00000      0.10504         0.000188     -0.000000      0.002098
      5.28405      1.74773      1.84657        -0.001104      0.000303      0.000736
     10.64800      0.00000      4.31037         0.001315      0.000000     -0.003101
     -1.13999     -0.00000      6.97720        -0.000188      0.000000     -0.002098
      7.07437     -3.40684      0.00312         0.000000      0.002104      0.000000
      7.39505     -0.00000      3.93651         0.000834      0.000000      0.002018
      2.87360      0.00000      3.14574        -0.000834      0.000000     -0.002018
      7.07437      3.40684      0.00312         0.000000     -0.002104      0.000000
 -----------------------------------------------------------------------------------
    total drift:                               -0.000000     -0.000000      0.000000
```

Strain 4 reversed is ε₂ = −2%.

```
point 1
DAV:  15    -0.355569968399E+03   -0.63023E-06   -0.50927E-06 12688   0.193E-02
   1 F= -.35556997E+03 E0= -.35556997E+03  d E =0.000000E+00
  in kB       7.36242    21.51945     7.29265     0.00000    -0.00000    -1.45081
  largest force 75.9 meV/Å
point 2
DAV:   9    -0.355573535649E+03    0.45431E-07   -0.52874E-06 13904   0.298E-02
   1 F= -.35557354E+03 E0= -.35557354E+03  d E =0.000000E+00
  in kB       7.34147    20.15750     6.52205     0.00000    -0.00000    -1.10801
  largest force 15.5 meV/Å
point 3
DAV:   6    -0.355573613356E+03   -0.74736E-06   -0.36672E-06 14208   0.253E-02
   1 F= -.35557361E+03 E0= -.35557361E+03  d E =0.000000E+00
  in kB       7.29499    20.33726     6.66095     0.00000    -0.00000    -1.18106
  largest force 5.2 meV/Å
point 4
DAV:   5    -0.355573624611E+03   -0.38588E-07   -0.59254E-06 16128   0.260E-02
   1 F= -.35557362E+03 E0= -.35557362E+03  d E =0.000000E+00
  in kB       7.29360    20.27462     6.59295     0.00000    -0.00000    -1.16847
  largest force 5.8 meV/Å
point 5
DAV:  14    -0.355572116677E+03   -0.16160E-07   -0.51119E-07 10960   0.117E-02
   1 F= -.35557212E+03 E0= -.35557212E+03  d E =0.000000E+00
  in kB       7.53764    19.73400     6.13350     0.00000    -0.00000    -0.99564
  largest force 44.4 meV/Å
point 6
DAV:  14    -0.355573613935E+03   -0.38359E-07   -0.29364E-07 10680   0.117E-02
   1 F= -.35557361E+03 E0= -.35557361E+03  d E =0.000000E+00
  in kB       7.33648    20.24120     6.57797     0.00000    -0.00000    -1.14646
  largest force 2.9 meV/Å
point 7
DAV:  14    -0.355573614134E+03   -0.62610E-08   -0.78810E-08  9856   0.589E-03
   1 F= -.35557361E+03 E0= -.35557361E+03  d E =0.000000E+00
  in kB       7.32840    20.23263     6.56815     0.00000    -0.00000    -1.14682
  largest force 2.6 meV/Å
```

The last point's cell, positions and forces are:

```
  volume of cell :      479.55
      direct lattice vectors                 reciprocal lattice vectors
    -3.880094700 -0.000000000  7.076009100    -0.000062248  0.000000000  0.141288466
     7.074370900 -4.788721100  0.003116800     0.070660592 -0.104412011  0.038746387
     7.074370900  4.788721100  0.003116800     0.070660592  0.104412011  0.038746387

 POSITION                                       TOTAL-FORCE (eV/Angst)
 -----------------------------------------------------------------------------------
      7.07437      0.00000      0.00312        -0.000000     -0.000000      0.000000
      1.24969     -1.80513      5.19358        -0.000193     -0.000531     -0.000304
      9.01896     -1.80513      1.88866         0.000193     -0.000531      0.000304
      4.99300      1.67661      5.21429        -0.000735     -0.000301      0.001655
      5.27565     -1.67661      1.86795         0.000735      0.000301     -0.001655
     -0.39809     -0.00000      2.78586         0.001522      0.000000     -0.002111
      4.99300     -1.67661      5.21429        -0.000735      0.000301      0.001655
      1.24969      1.80513      5.19358        -0.000193      0.000531     -0.000304
      9.01896      1.80513      1.88866         0.000193      0.000531      0.000304
     11.40242     -0.00000      0.10501         0.000008      0.000000     -0.001577
      5.27565      1.67661      1.86795         0.000735     -0.000301     -0.001655
     10.66674     -0.00000      4.29638        -0.001522     -0.000000      0.002111
     -1.13377     -0.00000      6.97724        -0.000008     -0.000000      0.001577
      7.07437     -3.25392      0.00312        -0.000000     -0.002526      0.000000
      7.40846     -0.00000      3.93547        -0.001475     -0.000000      0.000988
      2.86018     -0.00000      3.14678         0.001475      0.000000     -0.000988
      7.07437      3.25392      0.00312        -0.000000      0.002526     -0.000000
 -----------------------------------------------------------------------------------
    total drift:                                0.000000      0.000000      0.000000
```

### From the stresses to their changes

With a finite basis, VASP's normal stresses carry an offset, which its energies don't, and which falls as one over the volume. It can be read from any strain that changes the volume, provided that both its cells settled and stayed in the same state. Between the two signs, Simpson's rule gives the work per volume as (σ₊ + 4σ₀ + σ₋)·ε/3, and the excess of that over the rise in energy per volume, divided by the change in relative volume, is the offset.

| strain | work (MPa) | rise in energy (MPa) | change in relative volume | offset (GPa) |
| --- | --- | --- | --- | --- |
| 1 | -0.96 | -2.77 | 0.040 | 0.045 |
| 3 | 0.32 | -1.33 | 0.040 | 0.041 |
| 4 | 0.49 | -1.19 | 0.040 | 0.042 |

Their median, 0.042 GPa, times the unstrained volume over the cell's own, is taken off every normal stress from here on. The values span 0.004 GPa. That leaves the unstrained cell with a stress of 0.000 0.005 0.005 0.000 0.001 0.000 GPa.

Strain 1. Less the offset, the relaxed stress is 0.811 0.623 1.631 0.988 -0.054 0.068 GPa, and the opposite strain's -0.937 -0.780 -1.834 -1.131 0.071 -0.068. Half their difference is 0.874 0.701 1.733 1.060 -0.062 0.068 GPa. From the first points, with the atoms clamped, it is 0.750 0.750 2.095 1.339 -0.024 -0.088 GPa. The atoms relaxed away from where the strain put them. Taking half the difference between the two signs, the root mean square and the largest shift of each element are, in mÅ: Zn 0.0 and 0.0; Y 38.7 and 51.5; Sn 24.5 and 29.0.

Strain 2. Less the offset, the relaxed stress is -0.212 -0.215 -0.139 0.015 1.057 1.112 GPa, and the opposite strain's 0.031 0.118 0.028 -0.128 -1.080 -1.146. Half their difference is -0.121 -0.167 -0.084 0.072 1.069 1.129 GPa. From the first points, with the atoms clamped, it is -0.030 -0.205 -0.024 -0.085 1.301 1.385 GPa. The atoms relaxed away from where the strain put them. Taking half the difference between the two signs, the root mean square and the largest shift of each element are, in mÅ: Zn 0.0 and 0.0; Y 37.7 and 48.1; Sn 16.6 and 17.1.

Strain 3. Less the offset, the relaxed stress is 1.885 0.693 0.838 0.000 -0.071 0.000 GPa, and the opposite strain's -2.088 -0.757 -0.908 0.000 0.078 0.000. Half their difference is 1.986 0.725 0.873 0.000 -0.074 0.000 GPa. From the first points, with the atoms clamped, it is 2.235 0.738 0.735 0.000 -0.010 0.000 GPa. The atoms relaxed away from where the strain put them. Taking half the difference between the two signs, the root mean square and the largest shift of each element are, in mÅ: Zn 0.0 and 0.0; Y 16.0 and 24.9; Sn 8.8 and 10.6.

Strain 4. Less the offset, the relaxed stress is 0.680 1.867 0.677 0.000 -0.119 0.000 GPa, and the opposite strain's -0.776 -2.066 -0.700 0.000 0.115 0.000. Half their difference is 0.728 1.967 0.688 0.000 -0.117 0.000 GPa. From the first points, with the atoms clamped, it is 0.737 2.079 0.743 0.000 -0.140 0.000 GPa. The atoms relaxed away from where the strain put them. Taking half the difference between the two signs, the root mean square and the largest shift of each element are, in mÅ: Zn 0.0 and 0.0; Y 9.1 and 11.7; Sn 8.4 and 9.8.

### Checks

The energies give a second estimate of each strain's stiffness, ε·Cε/|ε|², which owes nothing to the stresses. It can be much noisier, since the number of plane waves changes in steps with the cell, and so is only a check against gross errors. The sag is the work done on a cell, by the trapezoid rule, less its rise in energy, as a mean over the two signs. It is near zero if the response is linear, and large if the atoms or electrons fell into another state.

| strain | stiffness from the stresses (GPa) | from the energies (GPa) | mean sag (meV/atom) | largest shift of an atom (mÅ) | largest stress that the fit misses (GPa) |
| --- | --- | --- | --- | --- | --- |
| 1 | 51.1 | 51.2 | -0.006 | 51.9 | 0.007 |
| 2 | 36.6 | 36.5 | 0.020 | 51.3 | 0.003 |
| 3 | 99.3 | 99.4 | -0.001 | 25.4 | 0.005 |
| 4 | 98.3 | 98.1 | 0.008 | 12.1 | 0.007 |

To test the k-mesh, strain 1's relaxed cells were calculated again on a 8×8×8 mesh, without relaxing further. Less the offset, the stress came out, in GPa, as:

```
strain 1          0.8082 0.6214 1.6278 0.9857 -0.0518 0.0705
strain 1 reversed -0.9341 -0.7799 -1.8388 -1.1356 0.0717 -0.0707
```

Divided by the strain's smallest component, 2%, the change in half their difference moves a constant by at most 0.15 GPa.

To test the strain's size, strain 2 was repeated at half of it.

For ε₅ = 1.5%, ε₆ = 1.5%, the points were:

```
point 1
DAV:  14    -0.355604918913E+03   -0.67803E-06   -0.80632E-06 22136   0.218E-02
   1 F= -.35560492E+03 E0= -.35560492E+03  d E =0.000000E+00
  in kB      -0.00262     0.80472    -0.15062    -6.90592     0.60859    -6.47861
  largest force 86.3 meV/Å
point 2
DAV:  11    -0.355610685859E+03   -0.50031E-06   -0.54525E-06 22704   0.269E-02
   1 F= -.35561069E+03 E0= -.35561069E+03  d E =0.000000E+00
  in kB       0.50519     0.51957     0.05119    -5.49192    -0.19924    -5.07657
  largest force 16.3 meV/Å
point 3
DAV:   7    -0.355610855474E+03   -0.42547E-06   -0.34257E-06 22960   0.214E-02
   1 F= -.35561086E+03 E0= -.35561086E+03  d E =0.000000E+00
  in kB       0.42478     0.55591     0.04852    -5.49379    -0.32181    -5.24590
  largest force 4.6 meV/Å
point 4
DAV:   6    -0.355610860179E+03   -0.19794E-06   -0.11907E-06 19616   0.201E-02
   1 F= -.35561086E+03 E0= -.35561086E+03  d E =0.000000E+00
  in kB       0.40405     0.53740     0.01869    -5.52998    -0.29062    -5.27825
  largest force 3.4 meV/Å
point 5
DAV:  14    -0.355610854013E+03   -0.18154E-07   -0.16294E-07 17000   0.866E-03
   1 F= -.35561085E+03 E0= -.35561085E+03  d E =0.000000E+00
  in kB       0.41397     0.54849     0.02117    -5.57357    -0.24440    -5.28707
  largest force 4.2 meV/Å
point 6
DAV:  14    -0.355610863822E+03    0.33218E-07   -0.10649E-07 16664   0.863E-03
   1 F= -.35561086E+03 E0= -.35561086E+03  d E =0.000000E+00
  in kB       0.41780     0.55110     0.02734    -5.54578    -0.26842    -5.27084
  largest force 1.1 meV/Å
point 7
DAV:  14    -0.355610863867E+03   -0.22847E-08   -0.36337E-08 15656   0.355E-03
   1 F= -.35561086E+03 E0= -.35561086E+03  d E =0.000000E+00
  in kB       0.42076     0.55445     0.03071    -5.54549    -0.26824    -5.27101
  largest force 0.9 meV/Å
```

For ε₅ = −1.5%, ε₆ = −1.5%, the points were:

```
point 1
DAV:  14    -0.355604776172E+03    0.16270E-06   -0.28045E-06 21664   0.216E-02
   1 F= -.35560478E+03 E0= -.35560478E+03  d E =0.000000E+00
  in kB      -0.24643    -1.25235    -0.35798     6.87643    -0.19654     6.48433
  largest force 91.6 meV/Å
point 2
DAV:  11    -0.355609945543E+03   -0.34012E-06   -0.40772E-06 22408   0.233E-02
   1 F= -.35560995E+03 E0= -.35560995E+03  d E =0.000000E+00
  in kB      -0.87655    -1.16600    -0.77209     5.63109     0.49844     5.25528
  largest force 10.6 meV/Å
point 3
DAV:   7    -0.355610062751E+03   -0.19633E-06   -0.27599E-06 22368   0.209E-02
   1 F= -.35561006E+03 E0= -.35561006E+03  d E =0.000000E+00
  in kB      -0.78617    -1.20723    -0.84636     5.61930     0.58141     5.37735
  largest force 4.4 meV/Å
point 4
DAV:   6    -0.355610060483E+03   -0.55059E-06   -0.22224E-06 21256   0.204E-02
   1 F= -.35561006E+03 E0= -.35561006E+03  d E =0.000000E+00
  in kB      -0.77735    -1.22962    -0.86929     5.67465     0.54757     5.42981
  largest force 4.5 meV/Å
point 5
DAV:  14    -0.355610070694E+03    0.44525E-07   -0.11229E-07 16928   0.777E-03
   1 F= -.35561007E+03 E0= -.35561007E+03  d E =0.000000E+00
  in kB      -0.74470    -1.18615    -0.80211     5.69593     0.52432     5.42433
  largest force 3.1 meV/Å
point 6
DAV:  14    -0.355610074074E+03   -0.13239E-07   -0.14071E-07 16448   0.789E-03
   1 F= -.35561007E+03 E0= -.35561007E+03  d E =0.000000E+00
  in kB      -0.78295    -1.19980    -0.80971     5.65972     0.55625     5.40148
  largest force 2.1 meV/Å
point 7
DAV:  14    -0.355610074141E+03   -0.28740E-08   -0.36780E-08 15152   0.402E-03
   1 F= -.35561007E+03 E0= -.35561007E+03  d E =0.000000E+00
  in kB      -0.78324    -1.20032    -0.80990     5.65961     0.55607     5.40158
  largest force 1.6 meV/Å
```

Less the offset, the relaxed stress is -0.084 -0.097 -0.045 0.027 0.527 0.555 GPa, and the opposite strain's 0.036 0.078 0.039 -0.056 -0.540 -0.566. Half their difference is -0.060 -0.088 -0.042 0.041 0.534 0.560 GPa. Doubled, that is -0.120 -0.175 -0.084 0.082 1.067 1.121 GPa, against the whole strain's -0.121 -0.167 -0.084 0.072 1.069 1.129. The difference has a part of 0.0028 GPa that is common to the three normal stresses, and at most 0.0108 GPa besides. The first is read as noise in the pressure, which any strain would have, and over a normal strain of 2% it is 0.14 GPa in a constant. The second holds noise as well as any curvature, and over the whole strain's smallest component, 3%, it is 0.36 GPa.

### The tensor

A least-squares fit of a tensor with the crystal's symmetry to all these stresses has 7 to spare. It leaves at most 0.33 GPa unexplained in a constant, and a standard deviation of 0.25 GPa. With the atoms relaxed it is, in GPa:

```
    99.3     36.3     43.7      0.0     -3.9      0.0
    36.3     98.3     34.7      0.0     -5.6      0.0
    43.7     34.7     86.6      0.0     -2.9      0.0
     0.0      0.0      0.0     35.3      0.0      2.3
    -3.9     -5.6     -2.9      0.0     35.6      0.0
     0.0      0.0      0.0      2.3      0.0     37.6
```

With the atoms clamped it is:

```
   111.8     36.9     37.1      0.0     -0.9      0.0
    36.9    104.0     37.3      0.0     -6.9      0.0
    37.1     37.3    104.7      0.0     -0.9      0.0
     0.0      0.0      0.0     44.6      0.0     -2.9
    -0.9     -6.9     -0.9      0.0     43.4      0.0
     0.0      0.0      0.0     -2.9      0.0     46.2
```

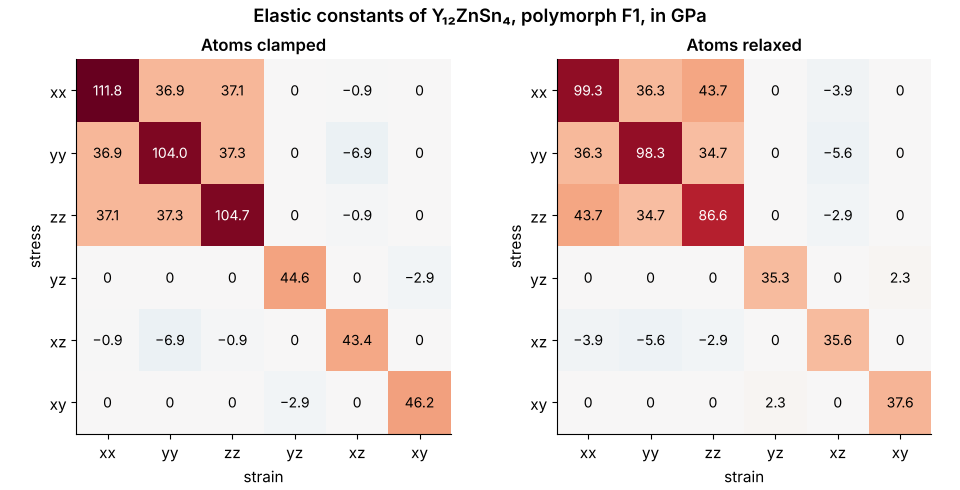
The elastic constants of polymorph F1 in GPa, with the atoms carried along by the strain (left) and after they relax (right). The atoms' own relaxation lowers the six diagonal constants by 5 to 21%.

The error bar of a constant is taken as the root of the summed squares of the fit's scatter, the change with the mesh and the change with the size of the strain, which is √(0.25² + 0.15² + 0.36²) = 0.46 GPa. A constant with an index of 1, 2 or 3 also has the noise in the pressure, which makes √(0.46² + 0.14²) = 0.48 GPa. It covers those alone, as far as the runs here test them. It leaves out the cutoff, the Fourier grids, the limit on forces, the stress left in the unstrained cell, the functional's error and the effect of temperature.

A crystal is mechanically stable if every strain costs energy, which needs all six eigenvalues to be positive in Kelvin's form, where each shear's row and column is multiplied by √2. They are 48.5, 63.3, 67.8, 71.2, 78.1 and 172.6 GPa. It is mechanically stable, since the tensor's least eigenvalue is 48.5 GPa, for a strain in the proportions ε₁ = −0.75, ε₂ = −0.16, ε₃ = 1, ε₅ = −0.09. This tests uniform strains only. The atoms relax within each strained cell's own size and symmetry, so an unstable vibration need not show.

### A polycrystal's moduli

The compliance is the tensor's inverse. In 1/TPa it is:

```
   13.69    -3.02    -5.67     0.00     0.58     0.00
   -3.02    12.60    -3.48     0.00     1.38     0.00
   -5.67    -3.48    15.80     0.00     0.10     0.00
    0.00     0.00     0.00    28.42     0.00    -1.76
    0.58     1.38     0.10     0.00    28.37     0.00
    0.00     0.00     0.00    -1.76     0.00    26.68
```

Voigt's bound gives every grain the same strain. With A = C₁₁ + C₂₂ + C₃₃ = 284.3, B = C₁₂ + C₁₃ + C₂₃ = 114.7 and D = C₄₄ + C₅₅ + C₆₆ = 108.6 GPa, the bulk modulus is (A + 2B)/9 = 57.1 GPa and the shear modulus (A − B + 3D)/15 = 33.0 GPa. Reuss's bound gives every grain the same stress. The same sums of the compliance are A′ = 42.09, B′ = -12.17 and D′ = 83.47 per TPa, so the bulk modulus is 1/(A′ + 2B′) = 56.4 GPa and the shear modulus 15/(4A′ − 4B′ + 3D′) = 32.1 GPa.

Hill's means of the two bounds are K = 56.7 GPa and G = 32.6 GPa. Young's modulus is then 9KG/(3K + G) = 82.0 GPa, and Poisson's ratio (3K − 2G)/(6K + 2G) = 0.259. The universal index of anisotropy comes from the ratios of the bounds, as 5 × 33.018/32.089 + 57.085/56.372 − 6 = 0.16, where an isotropic solid has 0.

Pugh's ratio K/G is 1.74. The larger it is, the more easily the crystal shears for its resistance to compression.

### How it depends on direction

Written with four indices, C_ijkl is the entry of Voigt's matrix, and S_ijkl is that of the compliance above, halved for each of its two pairs of indices that is a shear. Along a unit vector n, Young's modulus is 1/(S_ijkl n_i n_j n_k n_l), and the linear compressibility, by which a pressure shortens that direction, is S_ijkk n_i n_j. The shear modulus and Poisson's ratio also depend on a second direction at right angles, so the table has their ranges. The squares of the three sound speeds are the eigenvalues of C_ijkl n_j n_l over the density. The directions are those of the conventional cell.

| direction | Young's modulus (GPa) | linear compressibility (1/TPa) | shear modulus (GPa) | Poisson's ratio | sound speeds (km/s) |
| --- | --- | --- | --- | --- | --- |
| [1 0 0] | 73.0 | 5.00 | 35.3 to 37.5 | 0.22 to 0.41 | 2.55, 2.63, 4.27 |
| [0 1 0] | 79.4 | 6.09 | 33.9 to 39.1 | 0.20 to 0.32 | 2.49, 2.68, 4.25 |
| [0 0 1] | 77.4 | 5.40 | 27.2 to 33.9 | 0.28 to 0.31 | 2.23, 2.49, 4.36 |
| [1 1 0] | 82.6 | 5.35 | 31.6 to 35.3 | 0.14 to 0.42 | 2.42, 2.55, 4.38 |
| [1 0 1] | 83.0 | 6.49 | 25.7 to 39.1 | 0.21 to 0.25 | 2.20, 2.68, 4.24 |
| [1 0 −1] | 82.1 | 4.52 | 28.9 to 35.6 | 0.29 to 0.34 | 2.33, 2.56, 4.46 |
| [0 1 1] | 84.9 | 5.81 | 29.0 to 34.5 | 0.19 to 0.32 | 2.34, 2.54, 4.36 |
| [1 1 1] | 88.6 | 6.34 | 28.2 to 34.1 | 0.14 to 0.30 | 2.31, 2.51, 4.35 |
| [1 1 −1] | 85.8 | 4.84 | 29.6 to 33.5 | 0.21 to 0.38 | 2.36, 2.49, 4.47 |

Over all directions, given as Cartesian unit vectors, Young's modulus runs from 63.3 GPa along (0.01, 0.00, 1.00) to 90.4 GPa along (0.69, -0.45, -0.56), and the linear compressibility runs from 4.50 per TPa along (0.90, 0.00, -0.43) to 7.14 per TPa along (0.43, 0.00, 0.90). The shear modulus runs from 24.5 to 39.1 GPa, and Poisson's ratio from 0.12 to 0.42.

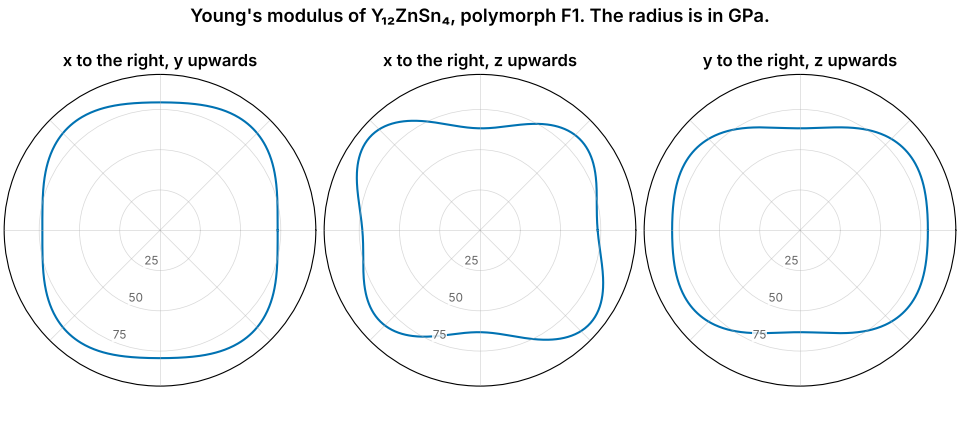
Young's modulus of polymorph F1 along each direction in the three Cartesian planes. An isotropic solid would give three equal circles. Over all directions, in these planes or not, it runs from 63.3 to 90.4 GPa.

### Sound and the Debye temperature

With the standard atomic masses, the cell's 1607.09 u in 489.33 Å³ make a density ρ of 5.454 g/cm³. In a polycrystal the longitudinal speed is √((K + 4G/3)/ρ) = 4.285 km/s and the transverse √(G/ρ) = 2.443 km/s. With these as v_l and v_t, Debye's mean speed is v = [(2/v_t³ + 1/v_l³)/3]^(−1/3) = 2.715 km/s. Averaging the single crystal's own 1/v³ over directions gives 2.710 km/s instead. With 17 atoms in the cell, Debye's wave number is k_D = (6π² N/V)^(1/3) = 1.2718 per Å, and the Debye temperature is ħ k_D v/k_B = 264 K. It governs the lattice's heat capacity at low temperatures, and ignores the optical branches.

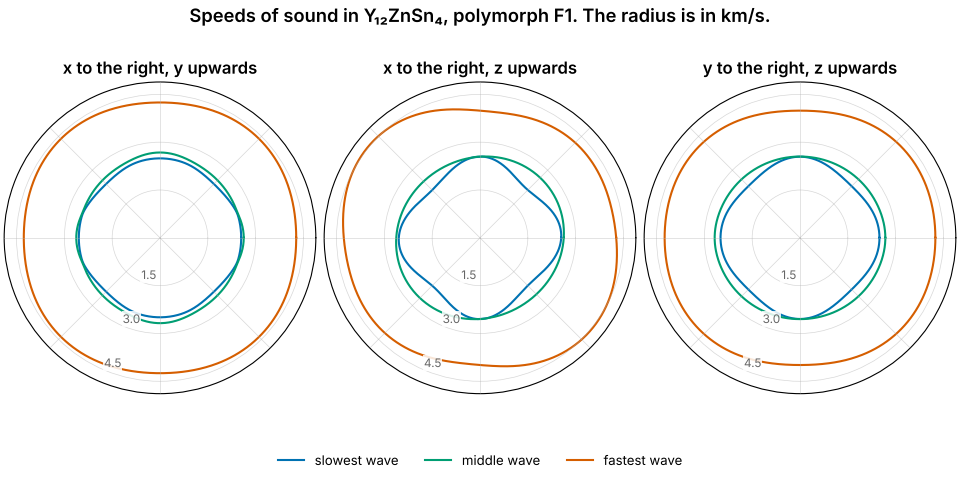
The phase speeds of the three sound waves of polymorph F1 along each direction in the three Cartesian planes. In these planes the slowest falls to 2.12 km/s, and the fastest reaches 4.53 km/s.

For error bars, the working above was repeated on 1,000 tensors. In each, every independent constant was shifted by a Gaussian draw with a standard deviation of 0.46 GPa. The noise in the pressure, 0.14 GPa, was drawn once for all the constants whose indices are both at most 3, and separately for each that has one such index. Half the range that holds the middle 68% of the results gives K = 56.7 ± 0.2 GPa, G = 32.6 ± 0.2 GPa, a Young's modulus of 82.0 ± 0.4 GPa, a Poisson's ratio of 0.259 ± 0.001, a longitudinal speed of 4.28 ± 0.01 km/s, a transverse speed of 2.44 ± 0.01 km/s and a Debye temperature of 264 ± 1 K. These leave out the uncertainty of Hill's mean itself, which the bounds put within ±0.4 GPa for K and ±0.5 GPa for G.

### Films

A film that is held to a substrate has an equal strain e in its plane and no stress on its faces. Its energy per volume is M e², where M is the plane's biaxial modulus, and its strain along the normal is proportional to e. The tensor gives these for the low-index planes:

| plane | biaxial modulus (GPa) | normal strain over e | energy at a misfit of 2% (meV/atom) |
| --- | --- | --- | --- |
| (1 0 0) | 113.6 | -0.69 | 8.2 |
| (0 1 0) | 111.0 | -0.72 | 8.0 |
| (0 0 1) | 99.0 | -0.90 | 7.1 |
| (1 1 0) | 119.9 | -0.62 | 8.6 |
| (1 0 1) | 113.2 | -0.80 | 8.1 |
| (1 0 −1) | 102.2 | -0.71 | 7.3 |
| (0 1 1) | 111.8 | -0.73 | 8.0 |
| (1 1 1) | 119.1 | -0.71 | 8.6 |
| (1 1 −1) | 109.7 | -0.66 | 7.9 |

### How far to trust it

These are the constants of a perfect crystal at 0 K without vibrations. Warming usually softens a crystal, and pores soften a polycrystal much more. No error bar here covers the functional's own error.

## Compression and biaxial strain of Y12ZnSn4, polymorph F1

The elastic constants hold for small strains. These calculations go further, to see how the crystal stiffens under pressure, which of its bonds give way, and what it would cost to hold it to a substrate.

The values are for this polymorph's structure F1-1.

### The set-up

The settings and the unstrained structure are those of the elastic constants: VASP with plane waves up to 600 eV and r²SCAN+rVV10, in a cell of 17 atoms with a 6×6×6 k-mesh. In this calculation the cell at rest has no gap, so every cell's levels are filled by linear tetrahedra, whether or not its distortion opens one. There is no spin polarisation or spin–orbit coupling. Normal stresses first have the finite basis's offset taken off, which the strained cells put at 0.042 GPa, with tension positive, times the unstrained volume over the cell's own. The unstrained cell keeps a stress of 0.000 0.005 0.005 0.000 0.001 0.000 GPa, with tension positive and in the order xx, yy, zz, yz, xz, xy. All pressures, stresses and energies here are counted from the unstrained cell's. A relaxation starts from a guess in the open learned potential PET-OMat, as far as that stays near the start, and DFT takes it to forces under 10 meV/Å, or 20 after eight points. One that doesn't get there may end by repeating its best geometry. For each point the listings have VASP's last cycle, its energy in eV and its stress, and then the largest force. The stress is in kbar, in the order xx, yy, zz, xy, yz, zx, and is positive in compression, so a tenth of the mean of the first three is a pressure in GPa. The unstrained cell's last point was:

```
DAV:  14    -0.355635346871E+03   -0.82946E-08   -0.57802E-08  8920   0.427E-03
   1 F= -.35563535E+03 E0= -.35563535E+03  d E =0.000000E+00
  in kB      -0.41936    -0.47053    -0.47310     0.00000     0.00000    -0.00551
```

### Under pressure

At each pressure the cell and the atoms relax to the least enthalpy, E + PV. The cell keeps its atoms and whatever symmetry it has, so a transition that needs a larger or less symmetric one would not show. Space groups are those found within 0.01 Å.

At a target of -0.50 GPa the points were:

```
point 1
DAV:  13    -0.355627168519E+03   -0.10467E-06   -0.75001E-06 13616   0.249E-02
   1 F= -.35562717E+03 E0= -.35562717E+03  d E =0.000000E+00
  in kB      -5.86641    -5.60650    -5.92541     0.00000    -0.00000    -0.10097
  largest force 10.2 meV/Å
point 2
DAV:  10    -0.355628421275E+03   -0.58582E-07   -0.75103E-07 11968   0.152E-02
   1 F= -.35562842E+03 E0= -.35562842E+03  d E =0.000000E+00
  in kB      -5.37032    -5.54745    -5.25524     0.00000    -0.00000     0.01954
  largest force 9.1 meV/Å
```

The last point's cell, positions and forces are:

```
  volume of cell :      493.70
      direct lattice vectors                 reciprocal lattice vectors
    -3.886987740  0.000000000  7.092793395    -0.000146014  0.000000000  0.140908157
     7.094659469 -4.902759554  0.007351755     0.070435547 -0.101983382  0.038600040
     7.094659469  4.902759554  0.007351755     0.070435547  0.101983382  0.038600040

 POSITION                                       TOTAL-FORCE (eV/Angst)
 -----------------------------------------------------------------------------------
      7.09466      0.00000      0.00735        -0.000000     -0.000000      0.000000
      1.26639     -1.84739      5.20436         0.000014      0.000431     -0.001637
      9.03594     -1.84739      1.90314        -0.000014      0.000431      0.001637
      5.00757      1.71789      5.24546        -0.002356     -0.000556     -0.002219
      5.29476     -1.71789      1.86203         0.002356      0.000556      0.002219
     -0.38404      0.00000      2.78538         0.000685     -0.000000     -0.009079
      5.00757     -1.71789      5.24546        -0.002356      0.000556     -0.002219
      1.26639      1.84739      5.20436         0.000014     -0.000431     -0.001637
      9.03594      1.84739      1.90314        -0.000014     -0.000431      0.001637
     11.44132     -0.00000      0.11280        -0.000532     -0.000000     -0.005544
      5.29476      1.71789      1.86203         0.002356     -0.000556      0.002219
     10.68637     -0.00000      4.32212        -0.000685      0.000000      0.009079
     -1.13899      0.00000      6.99469         0.000532      0.000000      0.005544
      7.09466     -3.34215      0.00735        -0.000000     -0.001797      0.000000
      7.42420      0.00000      3.95513         0.002101     -0.000000     -0.000183
      2.87813      0.00000      3.15237        -0.002101     -0.000000      0.000183
      7.09466      3.34215      0.00735        -0.000000      0.001797     -0.000000
 -----------------------------------------------------------------------------------
    total drift:                               -0.000000      0.000000     -0.000000
```

At a target of 0.50 GPa the points were:

```
point 1
DAV:  13    -0.355627744858E+03   -0.11416E-06   -0.33136E-06 13024   0.191E-02
   1 F= -.35562774E+03 E0= -.35562774E+03  d E =0.000000E+00
  in kB       5.18702     4.67246     5.04592     0.00000     0.00000     0.10451
  largest force 8.5 meV/Å
point 2
DAV:   8    -0.355629043179E+03    0.41255E-06   -0.37259E-06 15040   0.303E-02
   1 F= -.35562904E+03 E0= -.35562904E+03  d E =0.000000E+00
  in kB       4.47487     4.51457     4.35711     0.00000     0.00000    -0.05665
  largest force 4.3 meV/Å
```

The last point's cell, positions and forces are:

```
  volume of cell :      485.13
      direct lattice vectors                 reciprocal lattice vectors
    -3.874645267  0.000000000  7.056249639     0.000009786 -0.000000000  0.141723715
     7.057879511 -4.870715217 -0.000487334     0.070845494 -0.102654329  0.038901849
     7.057879511  4.870715217 -0.000487334     0.070845494  0.102654329  0.038901849

 POSITION                                       TOTAL-FORCE (eV/Angst)
 -----------------------------------------------------------------------------------
      7.05788      0.00000     -0.00049         0.000000      0.000000     -0.000000
      1.24508     -1.83703      5.17184         0.000129     -0.000306      0.000435
      8.99604     -1.83703      1.88343        -0.000129     -0.000306     -0.000435
      4.97413      1.70665      5.20438         0.000540     -0.000735      0.000194
      5.26698     -1.70665      1.85090        -0.000540      0.000735     -0.000194
     -0.39387      0.00000      2.77268        -0.000356      0.000000      0.004320
      4.97413     -1.70665      5.20438         0.000540      0.000735      0.000194
      1.24508      1.83703      5.17184         0.000129      0.000306      0.000435
      8.99604      1.83703      1.88343        -0.000129      0.000306     -0.000435
     11.37617      0.00000      0.10105         0.001396      0.000000      0.001624
      5.26698      1.70665      1.85090        -0.000540     -0.000735     -0.000194
     10.63498      0.00000      4.28260         0.000356     -0.000000     -0.004320
     -1.13506      0.00000      6.95423        -0.001396      0.000000     -0.001624
      7.05788     -3.32088     -0.00049         0.000000      0.002734     -0.000000
      7.38363      0.00000      3.91928         0.000128     -0.000000     -0.000596
      2.85748     -0.00000      3.13600        -0.000128      0.000000      0.000596
      7.05788      3.32088     -0.00049        -0.000000     -0.002734     -0.000000
 -----------------------------------------------------------------------------------
    total drift:                               -0.000000     -0.000000      0.000000
```

At a target of 1.00 GPa the points were:

```
point 1
DAV:  14    -0.355605775979E+03   -0.25922E-06   -0.51711E-06 13168   0.209E-02
   1 F= -.35560578E+03 E0= -.35560578E+03  d E =0.000000E+00
  in kB      10.72168     9.93900    10.45764     0.00000     0.00000     0.32056
  largest force 15.2 meV/Å
point 2
DAV:   9    -0.355610671997E+03    0.73166E-06   -0.45215E-06 15208   0.221E-02
   1 F= -.35561067E+03 E0= -.35561067E+03  d E =0.000000E+00
  in kB       9.40274     9.58706     9.19582     0.00000     0.00000    -0.12600
  largest force 8.3 meV/Å
point 3
DAV:   8    -0.355610186525E+03   -0.61413E-07   -0.11006E-06 11936   0.223E-02
   1 F= -.35561019E+03 E0= -.35561019E+03  d E =0.000000E+00
  in kB       9.45148     9.41430     9.51782     0.00000     0.00000    -0.04265
  largest force 5.1 meV/Å
```

The last point's cell, positions and forces are:

```
  volume of cell :      481.02
      direct lattice vectors                 reciprocal lattice vectors
    -3.869379117  0.000000000  7.031731406     0.000076102 -0.000000000  0.142254362
     7.042302013 -4.858259989 -0.003767405     0.071020418 -0.102917506  0.039080691
     7.042302013  4.858259989 -0.003767405     0.071020418  0.102917506  0.039080691

 POSITION                                       TOTAL-FORCE (eV/Angst)
 -----------------------------------------------------------------------------------
      7.04230      0.00000     -0.00377         0.000000      0.000000     -0.000000
      1.23598     -1.83413      5.15129         0.000389      0.000229     -0.000648
      8.97924     -1.83413      1.87291        -0.000389      0.000229      0.000648
      4.96105      1.70241      5.18103        -0.002427      0.000576     -0.001272
      5.25418     -1.70241      1.84317         0.002427     -0.000576      0.001272
     -0.39816      0.00000      2.76766         0.000974     -0.000000     -0.004741
      4.96105     -1.70241      5.18103        -0.002427     -0.000576     -0.001272
      1.23598      1.83413      5.15129         0.000389     -0.000229     -0.000648
      8.97924      1.83413      1.87291        -0.000389     -0.000229      0.000648
     11.34916     -0.00000      0.09971        -0.000464     -0.000000     -0.005055
      5.25418      1.70241      1.84317         0.002427      0.000576      0.001272
     10.61339      0.00000      4.25654        -0.000974      0.000000      0.004741
     -1.13393      0.00000      6.92449         0.000464      0.000000      0.005055
      7.04230     -3.31323     -0.00377        -0.000000      0.000512      0.000000
      7.36605      0.00000      3.89816        -0.000465      0.000000      0.002051
      2.84918      0.00000      3.12603         0.000465     -0.000000     -0.002051
      7.04230      3.31323     -0.00377         0.000000     -0.000512     -0.000000
 -----------------------------------------------------------------------------------
    total drift:                                0.000000      0.000000      0.000000
```

At a target of 2.00 GPa the points were:

```
point 1
DAV:  15    -0.355522503492E+03   -0.39703E-06   -0.40023E-06 13016   0.169E-02
   1 F= -.35552250E+03 E0= -.35552250E+03  d E =0.000000E+00
  in kB      21.84043    20.28914    21.44948     0.00000     0.00000     0.78105
  largest force 31.0 meV/Å
point 2
DAV:  10    -0.355541766877E+03   -0.17986E-07   -0.62255E-06 15232   0.291E-02
   1 F= -.35554177E+03 E0= -.35554177E+03  d E =0.000000E+00
  in kB      19.14553    19.65870    18.76178     0.00000     0.00000    -0.28604
  largest force 19.2 meV/Å
point 3
DAV:   8    -0.355539608197E+03   -0.69855E-06   -0.39862E-06 14704   0.244E-02
   1 F= -.35553961E+03 E0= -.35553961E+03  d E =0.000000E+00
  in kB      19.38098    19.34326    19.52136     0.00000     0.00000    -0.09407
  largest force 4.6 meV/Å
```

The last point's cell, positions and forces are:

```
  volume of cell :      473.37
      direct lattice vectors                 reciprocal lattice vectors
    -3.857518810  0.000000000  6.992678969     0.000191600 -0.000000000  0.143112404
     7.010432629 -4.831722604 -0.009385600     0.071374989 -0.103482762  0.039374089
     7.010432629  4.831722604 -0.009385600     0.071374989  0.103482762  0.039374089

 POSITION                                       TOTAL-FORCE (eV/Angst)
 -----------------------------------------------------------------------------------
      7.01043      0.00000     -0.00939         0.000000     -0.000000      0.000000
      1.21950     -1.82609      5.11870        -0.000021     -0.000020     -0.000606
      8.94385     -1.82609      1.85521         0.000021     -0.000020      0.000606
      4.93422      1.69321      5.14238        -0.002808      0.001204     -0.001349
      5.22913     -1.69321      1.83153         0.002808     -0.001204      0.001349
     -0.40481     -0.00000      2.75747         0.000525     -0.000000     -0.004230
      4.93422     -1.69321      5.14238        -0.002808     -0.001204     -0.001349
      1.21950      1.82609      5.11870        -0.000021      0.000020     -0.000606
      8.94385      1.82609      1.85521         0.000021      0.000020      0.000606
     11.29322      0.00000      0.09422         0.000412      0.000000     -0.004607
      5.22913      1.69321      1.83153         0.002808      0.001204      0.001349
     10.56816      0.00000      4.21644        -0.000525      0.000000      0.004230
     -1.12987      0.00000      6.87969        -0.000412      0.000000      0.004607
      7.01043     -3.29655     -0.00939         0.000000     -0.000053      0.000000
      7.33100     -0.00000      3.86497        -0.000112      0.000000      0.000949
      2.83234      0.00000      3.10894         0.000112     -0.000000     -0.000949
      7.01043      3.29655     -0.00939         0.000000      0.000053      0.000000
 -----------------------------------------------------------------------------------
    total drift:                               -0.000000     -0.000000      0.000000
```

At a target of 3.00 GPa the points were:

```
point 1
DAV:  15    -0.355394217016E+03   -0.59661E-06   -0.45132E-06 12832   0.199E-02
   1 F= -.35539422E+03 E0= -.35539422E+03  d E =0.000000E+00
  in kB      32.90293    30.58948    32.33027     0.00000     0.00000     1.19361
  largest force 46.7 meV/Å
point 2
DAV:  11    -0.355432277576E+03   -0.56862E-07   -0.38996E-06 14728   0.223E-02
   1 F= -.35543228E+03 E0= -.35543228E+03  d E =0.000000E+00
  in kB      28.96065    29.60611    28.64802     0.00000     0.00000    -0.29547
  largest force 25.3 meV/Å
point 3
DAV:   9    -0.355428030646E+03   -0.55703E-06   -0.16257E-06 12664   0.198E-02
   1 F= -.35542803E+03 E0= -.35542803E+03  d E =0.000000E+00
  in kB      29.40155    29.32376    29.51230     0.00000     0.00000    -0.09310
  largest force 5.1 meV/Å
```

The last point's cell, positions and forces are:

```
  volume of cell :      466.15
      direct lattice vectors                 reciprocal lattice vectors
    -3.846889536 -0.000000000  6.956118842     0.000320141 -0.000000000  0.143935371
     6.979852036 -4.806389958 -0.015524563     0.071722978 -0.104028180  0.039664413
     6.979852036  4.806389958 -0.015524563     0.071722978  0.104028180  0.039664413

 POSITION                                       TOTAL-FORCE (eV/Angst)
 -----------------------------------------------------------------------------------
      6.97985      0.00000     -0.01552         0.000000     -0.000000      0.000000
      1.20295     -1.81823      5.08746         0.000515     -0.000565     -0.000253
      8.90987     -1.81823      1.83761        -0.000515     -0.000565      0.000253
      4.90794      1.68435      5.10506        -0.002777      0.001213     -0.001428
      5.20488     -1.68435      1.82001         0.002777     -0.001213      0.001428
     -0.41188      0.00000      2.74755         0.000392     -0.000000     -0.005058
      4.90794     -1.68435      5.10506        -0.002777     -0.001213     -0.001428
      1.20295      1.81823      5.08746         0.000515      0.000565     -0.000253
      8.90987      1.81823      1.83761        -0.000515      0.000565      0.000253
     11.23981      0.00000      0.08746         0.000009     -0.000000     -0.004882
      5.20488      1.68435      1.82001         0.002777      0.001213      0.001428
     10.52469      0.00000      4.17752        -0.000392     -0.000000      0.005058
     -1.12700      0.00000      6.83761        -0.000009     -0.000000      0.004882
      6.97985     -3.28031     -0.01552         0.000000     -0.000505      0.000000
      7.29739     -0.00000      3.83258        -0.000136     -0.000000     -0.000023
      2.81542     -0.00000      3.09249         0.000136     -0.000000      0.000023
      6.97985      3.28031     -0.01552         0.000000      0.000505      0.000000
 -----------------------------------------------------------------------------------
    total drift:                                0.000000      0.000000      0.000000
```

Together, the points are:

| pressure (GPa) | volume (Å³/atom) | energy (meV/atom) | a, b, c (Å) | space group | Sn–Sn (Å) | Sn–Y (Å) | Sn–Zn (Å) | Y–Y (Å) | Y–Zn (Å) |
| --- | --- | --- | --- | --- | --- | --- | --- | --- | --- |
| -0.494 | 29.041 | 0.41 | 14.1893, 9.8055, 8.0880 | C2/m | 3.1212 | 3.2339 | 3.3422 | 3.5780 | 3.1930 |
| 0.000 | 28.784 | 0.00 | 14.1487, 9.7729, 8.0700 | C2/m | 3.1108 | 3.2252 | 3.3310 | 3.5654 | 3.1858 |
| 0.491 | 28.537 | 0.37 | 14.1158, 9.7414, 8.0501 | C2/m | 3.0997 | 3.2172 | 3.3209 | 3.5531 | 3.1790 |
| 0.992 | 28.295 | 1.48 | 14.0846, 9.7165, 8.0260 | C2/m | 3.0901 | 3.2095 | 3.3132 | 3.5413 | 3.1724 |
| 1.988 | 27.845 | 5.63 | 14.0209, 9.6634, 7.9861 | C2/m | 3.0703 | 3.1946 | 3.2966 | 3.5193 | 3.1593 |
| 2.989 | 27.421 | 12.20 | 13.9597, 9.6128, 7.9490 | C2/m | 3.0522 | 3.1803 | 3.2803 | 3.4982 | 3.1469 |

By 2.99 GPa the crystal's lengths have changed by -1.60% on average, and its mean bond lengths by -1.89% for Sn–Sn, -1.39% for Sn–Y, -1.52% for Sn–Zn, -1.89% for Y–Y and -1.22% for Y–Zn. The columns of bonds follow the same pairs of atoms at every pressure, those that at rest are within 1.2 times an atom's nearest distance and under 1 Å longer than the sum of the covalent radii.

The Birch–Murnaghan equation of third order is P = (3K/2)(x⁷ − x⁵)[1 + (3/4)(K′ − 4)(x² − 1)], with x = (V₀/V)^(1/3). With V₀ held at 28.784 Å³/atom, a fit to 6 points gives K = 56.2 ± 0.2 GPa and K′ = 3.76 ± 0.14, where the error bars are the standard errors of the fit. It returns the pressures -0.492 0.000 0.494 0.996 1.985 2.990 GPa, and misses none by more than 0.003. The same equation fitted to the energies, with V₀ free, gives V₀ = 28.781 Å³/atom, K = 56.2 GPa and K′ = 3.84. A single crystal under pressure has the same stress everywhere, so K should equal Reuss's bound from the elastic tensor, which is 56.4 GPa.

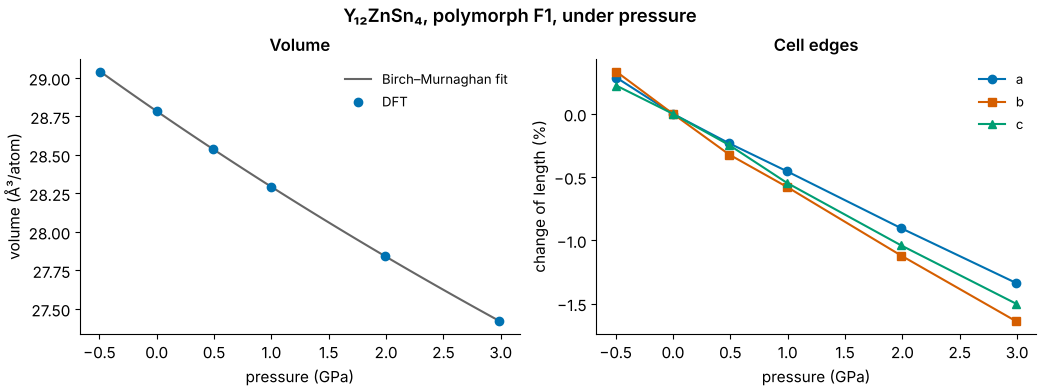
The volume of polymorph F1 against pressure (left), and the change in its cell's edges (right). That is the conventional C2/m cell of these runs, whose a, b and c at rest are 14.15, 9.77 and 8.07 Å. At 2.99 GPa the volume is 4.7% smaller than at rest.

### As a strained film

The (1 −1 0) planes are the lattice's most widely spaced, with the normal (-0.54, 0.79, -0.30), and are the one orientation tried for a film. That plane is stretched or squeezed equally in all directions, as a substrate would hold it, with a positive misfit for a stretch, while the atoms, the thickness and the tilt of the cell's third axis relax. The cell is bulk crystal, with no surface or interface.

At a misfit of -3.0% the points were:

```
point 1
DAV:  14    -0.355282597037E+03   -0.73575E-06   -0.79937E-06 21896   0.204E-02
   1 F= -.35528260E+03 E0= -.35528260E+03  d E =0.000000E+00
  in kB      28.01078    12.56596    29.76917    19.89924     8.81017    -5.88147
  largest force 85.7 meV/Å
point 2
DAV:  12    -0.355289047147E+03   -0.48623E-06   -0.31527E-06 22800   0.216E-02
   1 F= -.35528905E+03 E0= -.35528905E+03  d E =0.000000E+00
  in kB      29.85597    16.01353    33.21760    17.80071     8.48616    -5.68552
  largest force 27.7 meV/Å
point 3
DAV:  10    -0.355289811411E+03   -0.22872E-06   -0.17680E-06 20840   0.212E-02
   1 F= -.35528981E+03 E0= -.35528981E+03  d E =0.000000E+00
  in kB      29.15016    15.49179    32.39558    18.35860     8.55306    -5.72687
  largest force 3.1 meV/Å
```

The last point's cell, positions and forces are:

```
  volume of cell :      469.68
      direct lattice vectors                 reciprocal lattice vectors
    -3.772025459  0.012077849  6.859157999    -0.001010231  0.001444671  0.145232394
     7.069437447 -5.054009191  0.099448523     0.069317575 -0.100149259  0.038295844
     6.857511733  4.746561949  0.000485093     0.073810026  0.104038941  0.040406816

 POSITION                                       TOTAL-FORCE (eV/Angst)
 -----------------------------------------------------------------------------------
      6.96347     -0.15372      0.04997        -0.000000      0.000000     -0.000000
      1.31280     -1.94212      5.10560        -0.000946      0.001803     -0.000313
      8.95377     -2.09140      1.95432         0.000480      0.000488      0.000799
      4.91768      1.57620      5.07568        -0.000018     -0.001076      0.001121
      5.23724     -1.87157      1.88341         0.000018      0.001076     -0.001121
     -0.36475     -0.04533      2.73277        -0.000417      0.001602      0.001906
      4.97488     -1.86906      5.14393        -0.001717      0.002524      0.000360
      1.20115      1.79603      5.00477        -0.000480     -0.000488     -0.000799
      8.84212      1.64675      1.85349         0.000946     -0.001803      0.000313
     11.21295     -0.28668      0.19527        -0.002165     -0.000940     -0.000017
      5.18004      1.57369      1.81516         0.001717     -0.002524     -0.000360
     10.51967     -0.25004      4.22632         0.000417     -0.001602     -0.001906
     -1.05803     -0.00869      6.76382         0.002165      0.000940      0.000017
      7.02645     -3.51835      0.10039        -0.000596     -0.000032      0.000325
      7.31159     -0.18597      3.86039         0.000733     -0.001004     -0.000388
      2.84333     -0.10940      3.09871        -0.000733      0.001004      0.000388
      3.12847      3.22298      6.85870         0.000596      0.000032     -0.000325
 -----------------------------------------------------------------------------------
    total drift:                               -0.000000     -0.000000      0.000000
```

At a misfit of -1.5% the points were:

```
point 1
DAV:  12    -0.355549695593E+03   -0.38167E-06   -0.60168E-06 22496   0.240E-02
   1 F= -.35554970E+03 E0= -.35554970E+03  d E =0.000000E+00
  in kB      13.39787     5.89812    14.14019     9.51764     4.06714    -2.83290
  largest force 48.5 meV/Å
point 2
DAV:  10    -0.355551411721E+03   -0.48730E-06   -0.47957E-06 24344   0.257E-02
   1 F= -.35555141E+03 E0= -.35555141E+03  d E =0.000000E+00
  in kB      13.89989     7.58412    15.65158     8.44304     4.14917    -2.85295
  largest force 17.4 meV/Å
point 3
DAV:   7    -0.355551609413E+03    0.18043E-06   -0.78978E-06 25632   0.287E-02
   1 F= -.35555161E+03 E0= -.35555161E+03  d E =0.000000E+00
  in kB      13.66003     6.99677    15.17639     8.72091     4.05865    -2.75638
  largest force 3.8 meV/Å
```

The last point's cell, positions and forces are:

```
  volume of cell :      479.38
      direct lattice vectors                 reciprocal lattice vectors
    -3.827594494  0.008261794  6.966741342    -0.000510130  0.000674642  0.143258061
     7.072395549 -4.969045573  0.048584818     0.069984646 -0.101260284  0.038570319
     6.966539481  4.815638467  0.002129070     0.072214954  0.103169593  0.039553240

 POSITION                                       TOTAL-FORCE (eV/Angst)
 -----------------------------------------------------------------------------------
      7.01947     -0.07670      0.02536         0.000000     -0.000000     -0.000000
      1.28228     -1.88859      5.14532        -0.000251     -0.000402      0.000549
      8.98374     -1.96394      1.92147         0.000884     -0.000634      0.000369
      4.95256      1.64627      5.14817        -0.000640      0.000107     -0.000352
      5.25878     -1.79142      1.86928         0.000640     -0.000107      0.000352
     -0.37785     -0.02201      2.75570         0.000214      0.000416     -0.003210
      4.98184     -1.78645      5.18330        -0.002242      0.001009     -0.000493
      1.22760      1.81880      5.09599        -0.000884      0.000634     -0.000369
      8.92906      1.74344      1.87214         0.000251      0.000402     -0.000549
     11.31104     -0.14319      0.14985        -0.001136     -0.001045     -0.003492
      5.22950      1.64130      1.83416         0.002242     -0.001009      0.000493
     10.58919     -0.12313      4.26176        -0.000214     -0.000416      0.003210
     -1.09970     -0.00195      6.86760         0.001136      0.001045      0.003492
      7.05025     -3.42284      0.04894        -0.000388     -0.000209     -0.000156
      7.35682     -0.09120      3.89798         0.000018      0.000487     -0.000926
      2.85452     -0.05395      3.11947        -0.000018     -0.000487      0.000926
      3.16109      3.27769      6.96851         0.000388      0.000209      0.000156
 -----------------------------------------------------------------------------------
    total drift:                                0.000000      0.000000      0.000000
```

At a misfit of +1.5% the points were:

```
point 1
DAV:  14    -0.355552585783E+03   -0.78162E-06   -0.72952E-06 21776   0.256E-02
   1 F= -.35555259E+03 E0= -.35555259E+03  d E =0.000000E+00
  in kB     -13.17180    -5.55449   -13.94781    -8.49932    -3.49078     2.66234
  largest force 53.7 meV/Å
point 2
DAV:  10    -0.355554197447E+03   -0.45429E-06   -0.77246E-06 25080   0.308E-02
   1 F= -.35555420E+03 E0= -.35555420E+03  d E =0.000000E+00
  in kB     -13.42153    -7.85426   -15.60601    -7.53926    -3.72745     3.13022
  largest force 28.3 meV/Å
point 3
DAV:   9    -0.355554676310E+03   -0.74082E-06   -0.14620E-06 19968   0.206E-02
   1 F= -.35555468E+03 E0= -.35555468E+03  d E =0.000000E+00
  in kB     -13.38394    -7.24302   -15.20849    -7.81023    -3.52684     2.91070
  largest force 5.0 meV/Å
```

The last point's cell, positions and forces are:

```
  volume of cell :      499.64
      direct lattice vectors                 reciprocal lattice vectors
    -3.931043973 -0.010509403  7.186118616     0.000365656 -0.000615099  0.139356306
     7.076065385 -4.809081526 -0.039793463     0.071338112 -0.103294934  0.038873236
     7.180285555  4.960036843  0.003052579     0.069167760  0.101458879  0.037985426

 POSITION                                       TOTAL-FORCE (eV/Angst)
 -----------------------------------------------------------------------------------
      7.12818      0.07548     -0.01837        -0.000000      0.000000     -0.000000
      1.22806     -1.80353      5.23296         0.001715     -0.000584     -0.000723
      9.04137     -1.72794      1.87322        -0.001797     -0.000572      0.001342
      5.02287      1.77622      5.30344         0.001035      0.001513      0.001284
      5.30244     -1.63577      1.84594        -0.001035     -0.001513     -0.001284
     -0.39747      0.02033      2.80067         0.000367     -0.001422      0.003542
      4.99456     -1.64438      5.26915         0.000456      0.000776      0.000520
      1.28394      1.86839      5.27616         0.001797      0.000572     -0.001342
      9.09724      1.94397      1.91642        -0.001715      0.000584      0.000723
     11.49528      0.13959      0.06358         0.000888      0.000783      0.004863
      5.33075      1.78482      1.88022        -0.000456     -0.000776     -0.000520
     10.72278      0.12012      4.34871        -0.000367      0.001422     -0.003542
     -1.16997      0.00086      7.08580        -0.000888     -0.000783     -0.004863
      3.16746     -3.25559      7.14675        -0.000419     -0.000224     -0.000112
      7.44666      0.09178      3.97978         0.000588      0.000474      0.001651
      2.87865      0.04867      3.16960        -0.000588     -0.000474     -0.001651
      7.15785      3.39604      0.00263         0.000419      0.000224      0.000112
 -----------------------------------------------------------------------------------
    total drift:                                0.000001      0.000001     -0.000001
```

At a misfit of +3.0% the points were:

```
point 1
DAV:  14    -0.355309480699E+03   -0.42358E-06   -0.79607E-06 21992   0.263E-02
   1 F= -.35530948E+03 E0= -.35530948E+03  d E =0.000000E+00
  in kB     -24.61784    -9.01195   -25.47019   -16.19829    -6.12901     4.58897
  largest force 128.6 meV/Å
point 2
DAV:  12    -0.355320120641E+03   -0.25801E-06   -0.73447E-06 24000   0.259E-02
   1 F= -.35532012E+03 E0= -.35532012E+03  d E =0.000000E+00
  in kB     -24.89407   -15.00455   -29.10786   -14.24612    -7.17983     6.24886
  largest force 65.9 meV/Å
point 3
DAV:  10    -0.355323105394E+03   -0.60943E-06   -0.37425E-06 22256   0.280E-02
   1 F= -.35532311E+03 E0= -.35532311E+03  d E =0.000000E+00
  in kB     -24.95162   -13.25234   -28.30524   -14.75580    -6.63299     5.60281
  largest force 6.4 meV/Å
```

The last point's cell, positions and forces are:

```
  volume of cell :      510.09
      direct lattice vectors                 reciprocal lattice vectors
    -3.981431330 -0.021889594  7.296445109     0.000774598 -0.001199601  0.137472116
     7.078856010 -4.733625026 -0.081192682     0.072005673 -0.104242936  0.038978407
     7.286016337  5.033880466  0.002872648     0.067714125  0.100623520  0.037251256

 POSITION                                       TOTAL-FORCE (eV/Angst)
 -----------------------------------------------------------------------------------
      7.18244      0.15013     -0.03916        -0.000000      0.000000     -0.000000
      1.20051     -1.76853      5.28025         0.001579     -0.001342     -0.000132
      9.06878     -1.61731      1.85712        -0.001589     -0.001165      0.002764
      5.05681      1.83985      5.38140         0.000774      0.001328      0.002844
      5.32663     -1.56148      1.83673        -0.000774     -0.001328     -0.002844
     -0.40352      0.03851      2.82300        -0.001889     -0.001160      0.002821
      4.99963     -1.57885      5.31456         0.000241      0.003136      0.000503
      1.31466      1.89568      5.36100         0.001589      0.001165     -0.002764
      9.18293      2.04690      1.93787        -0.001579      0.001342      0.000132
     11.58511      0.27681      0.02367         0.000697     -0.000550      0.005094
      5.38381      1.85721      1.90357        -0.000241     -0.003136     -0.000503
     10.78696      0.23985      4.39512         0.001889      0.001160     -0.002821
     -1.20166      0.00156      7.19446        -0.000697      0.000550     -0.005094
      3.14245     -3.18367      7.21740         0.002289      0.001499      0.001290
      7.49199      0.18560      4.02246        -0.005132     -0.001365      0.003570
      2.89145      0.09277      3.19566         0.005132      0.001365     -0.003570
      7.24099      3.46204      0.00073        -0.002289     -0.001499     -0.001290
 -----------------------------------------------------------------------------------
    total drift:                               -0.000000      0.000000      0.000000
```

The stress that the unstrained cell keeps does work on any strain, which would favour one sign. So the strain energy is the energy less V₀ σ₀:ε, where ε is the whole strain of the relaxed cell. Together, the points are:

| misfit (%) | energy (meV/atom) | strain energy (meV/atom) | from the elastic tensor (meV/atom) | mean tension in the plane (GPa) | strain along the normal (%) | space group |
| --- | --- | --- | --- | --- | --- | --- |
| -3.0 | 20.33 | 20.35 | 19.38 | -3.923 | 2.01 | P-1 |
| -1.5 | 4.93 | 4.94 | 4.85 | -1.865 | 0.97 | P-1 |
| 0.0 | 0.00 | 0.00 | 0.00 | 0.000 | 0.00 | C2/m |
| 1.5 | 4.75 | 4.73 | 4.85 | 1.722 | -0.89 | P-1 |
| 3.0 | 18.37 | 18.34 | 19.38 | 3.255 | -1.74 | P-1 |

The elastic tensor gives this plane a biaxial modulus M of 119.9 GPa, an energy of M e² per volume, and a strain along the normal of -0.62 e. The strain energies depart from that as the response stops being linear.

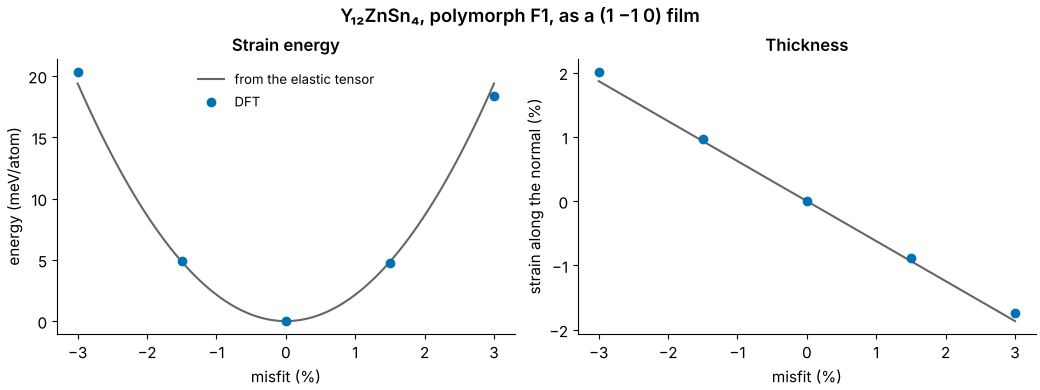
The strain energy of polymorph F1 when its (1 −1 0) plane is stretched or squeezed equally in all directions (left), and its strain along the normal (right). The grey lines are what the elastic tensor predicts.

### How far to trust it

The error bars are those of the fits, and leave out the functional's error and the effect of temperature. These runs follow this polymorph alone, in its own cell and symmetry, so they would miss most transitions.

## Ideal strength of Y12ZnSn4, polymorph F1

The ideal strength is the highest stress that a perfect crystal bears before it gives way. A real one fails at its flaws far sooner, but the ideal strength sets the limit, and shows which bonds go first and whether shear or tension is the easier way to fail.

The values are for this polymorph's structure F1-1.

The settings and the unstrained structure are those of the elastic constants: VASP with plane waves up to 600 eV and r²SCAN+rVV10, in a cell of 17 atoms with a 6×6×6 k-mesh. In this calculation the cell at rest has no gap, so every cell's levels are filled by linear tetrahedra, whether or not its distortion opens one. There is no spin polarisation or spin–orbit coupling. A load is applied in steps, each to the last one's relaxed cell. One strain is imposed, and the other five and the atoms relax until those stresses match the unstrained cell's, to forces under 10 meV/Å, or 20 after eight points. A relaxation starts from a guess in the open learned potential PET-OMat, where that stays near the start. That guess could break a bond too soon, so where the stress falls by over 3% straight after its highest, the step is done again without it. A load ends once its stress has fallen by about 2% from its highest, or after twelve steps, or at a step that doesn't settle. So only the first peak is found, which may be a slip or a change of structure rather than a fracture. The first pull is across the most widely spaced planes. The shear slides the most widely spaced planes along their shortest repeat, in one sense only. The cell keeps whatever symmetry the load leaves it, so a weaker way of failing that breaks that symmetry, or needs a larger cell, would be missed. The numbers of k-points and of points in the Fourier grids stay as they were, so along a stretch the k-mesh gets finer and the grids coarser.

For each point the listings have VASP's last cycle, its energy in eV and its stress, and then the largest force. The stress is in kbar, in the order xx, yy, zz, xy, yz, zx, and is positive in compression. In the tables it is multiplied by −0.1 and resolved on the load. It is the true stress, and the strain is the engineering one. Normal stresses first have the finite basis's offset taken off, which is 0.042 GPa, with tension positive, times the unstrained volume over the cell's own. The unstrained cell keeps a stress of 0.000 0.005 0.005 0.000 0.001 0.000 GPa, with tension positive and in the order xx, yy, zz, yz, xz, xy. Indices are the conventional cell's, and Cartesian directions refer to the frame that has x along a and y along b. The unstrained cell's last point was:

```
DAV:  14    -0.355635346871E+03   -0.82946E-08   -0.57802E-08  8920   0.427E-03
   1 F= -.35563535E+03 E0= -.35563535E+03  d E =0.000000E+00
  in kB      -0.41936    -0.47053    -0.47310     0.00000     0.00000    -0.00551
```

### The pull across (1 −1 0)

In Cartesian axes the pull is along (-0.54, 0.79, -0.30). Each step adds a strain of 3% to the last cell. At step 6 the stress fell when the relaxation started from the guess, so that run is set aside, and from that step on the listings are of runs without one.

Step 1:

```
point 1
DAV:  13    -0.355515366910E+03    0.76425E-06   -0.51949E-06 22512   0.232E-02
   1 F= -.35551537E+03 E0= -.35551537E+03  d E =0.000000E+00
  in kB      -7.65371   -14.20030    -0.01075     9.97946     6.07878    -4.14414
  largest force 64.4 meV/Å
point 2
DAV:  12    -0.355518624683E+03   -0.27709E-06   -0.63883E-06 23064   0.250E-02
   1 F= -.35551862E+03 E0= -.35551862E+03  d E =0.000000E+00
  in kB      -7.20897   -15.50393    -4.20303    10.83255     5.93345    -3.93171
  largest force 47.2 meV/Å
point 3
DAV:  11    -0.355522659502E+03   -0.31949E-06   -0.28721E-06 21888   0.233E-02
   1 F= -.35552266E+03 E0= -.35552266E+03  d E =0.000000E+00
  in kB      -7.70952   -15.64042    -2.73836    10.29908     5.61187    -3.89700
  largest force 4.5 meV/Å
```

The last point's cell, positions and forces are:

```
  volume of cell :      497.34
      direct lattice vectors                 reciprocal lattice vectors
    -3.843932682  0.000339730  7.004756044    -0.001127056  0.001052713  0.142141612
     7.175428721 -5.074266484  0.094475225     0.068661144 -0.099278726  0.037683332
     7.037992071  4.874951517  0.019700695     0.071468470  0.101792383  0.039214129

 POSITION                                       TOTAL-FORCE (eV/Angst)
 -----------------------------------------------------------------------------------
      7.10671     -0.09966      0.05709        -0.000000      0.000000     -0.000000
      1.34485     -1.93583      5.20431         0.003731      0.000530      0.002367
      9.09719     -2.02971      1.97824         0.000783      0.002745      0.002803
      5.03795      1.64091      5.21433        -0.003809     -0.001073      0.000437
      5.33154     -1.83989      1.90461         0.003809      0.001073     -0.000437
     -0.35057     -0.03077      2.77285         0.002078      0.000995      0.000200
      5.07569     -1.84935      5.26508         0.001549      0.002327      0.000171
      1.27230      1.83073      5.14069        -0.000783     -0.002745     -0.002803
      9.02464      1.73686      1.91462        -0.003731     -0.000530     -0.002367
     11.46751     -0.18342      0.19887        -0.000293     -0.000508      0.000907
      5.29380      1.65037      1.85385        -0.001549     -0.002327     -0.000171
     10.72006     -0.16821      4.34608        -0.002078     -0.000995     -0.000200
     -1.09802     -0.01556      6.92006         0.000293      0.000508     -0.000907
      7.14559     -3.50205      0.09278        -0.000971     -0.000534     -0.001661
      7.46053     -0.12667      3.96430         0.003465     -0.000893      0.002665
      2.90896     -0.07230      3.15463        -0.003465      0.000893     -0.002665
      3.22390      3.30307      7.02615         0.000971      0.000534      0.001661
 -----------------------------------------------------------------------------------
    total drift:                               -0.000000     -0.000000      0.000000
```

Step 2:

```
point 1
DAV:  13    -0.355191662481E+03    0.63202E-06   -0.50534E-06 22448   0.236E-02
   1 F= -.35519166E+03 E0= -.35519166E+03  d E =0.000000E+00
  in kB     -13.76787   -27.62890    -1.57491    18.59809    10.62879    -7.80545
  largest force 49.8 meV/Å
point 2
DAV:  12    -0.355194740904E+03   -0.16785E-06   -0.49043E-06 22456   0.225E-02
   1 F= -.35519474E+03 E0= -.35519474E+03  d E =0.000000E+00
  in kB     -13.11749   -28.32786    -5.58128    19.73692    10.85207    -7.31397
  largest force 41.9 meV/Å
point 3
DAV:  10    -0.355197678020E+03   -0.67571E-06   -0.53908E-06 22744   0.217E-02
   1 F= -.35519768E+03 E0= -.35519768E+03  d E =0.000000E+00
  in kB     -13.86608   -28.46251    -4.62538    19.28482    10.57249    -7.28850
  largest force 3.9 meV/Å
```

The last point's cell, positions and forces are:

```
  volume of cell :      505.52
      direct lattice vectors                 reciprocal lattice vectors
    -3.801800886 -0.006666204  6.938755202    -0.002279791  0.002207636  0.142871074
     7.275817198 -5.262536504  0.197416487     0.066752751 -0.096363621  0.036481801
     7.000511530  4.863217093  0.036560842     0.072230704  0.101352177  0.039673166

 POSITION                                       TOTAL-FORCE (eV/Angst)
 -----------------------------------------------------------------------------------
      7.13816     -0.19966      0.11699        -0.000000      0.000000     -0.000000
      1.44279     -2.03797      5.22782         0.002615     -0.000349      0.002035
      9.18107     -2.21975      2.07446         0.000412      0.001831      0.002061
      5.08902      1.55618      5.21039        -0.002867     -0.002047      0.000738
      5.38551     -1.96217      1.96235         0.002867      0.002047     -0.000738
     -0.30874     -0.06895      2.76952         0.001458      0.001207      0.000487
      5.17130     -2.00069      5.32063        -0.000361      0.003620      0.001258
      1.29346      1.81376      5.09827        -0.000412     -0.001831     -0.002061
      9.03174      1.63198      1.94491        -0.002615      0.000349     -0.002035
     11.52654     -0.36269      0.30282         0.000421     -0.000163      0.000833
      5.30323      1.59470      1.85210         0.000361     -0.003620     -0.001258
     10.78326     -0.33703      4.40321        -0.001458     -0.001207     -0.000487
     -1.05201     -0.04330      6.86991        -0.000421      0.000163     -0.000833
      7.21792     -3.67474      0.19656        -0.001452      0.002205     -0.000795
      7.52277     -0.25875      4.00334         0.000573     -0.000441     -0.000022
      2.95176     -0.14724      3.16939        -0.000573      0.000441      0.000022
      3.25661      3.26876      6.97618         0.001452     -0.002205      0.000795
 -----------------------------------------------------------------------------------
    total drift:                               -0.000000     -0.000000      0.000000
```

Step 3:

```
point 1
DAV:  13    -0.354685788122E+03   -0.81924E-06   -0.47307E-06 22256   0.205E-02
   1 F= -.35468579E+03 E0= -.35468579E+03  d E =0.000000E+00
  in kB     -18.72417   -37.70482    -3.75612    25.66804    14.42709   -10.69552
  largest force 42.8 meV/Å
point 2
DAV:  11    -0.354688805738E+03   -0.59516E-06   -0.84432E-06 24256   0.286E-02
   1 F= -.35468881E+03 E0= -.35468881E+03  d E =0.000000E+00
  in kB     -18.22707   -38.80966    -6.71715    26.73228    14.64404    -9.78994
  largest force 28.3 meV/Å
point 3
DAV:  10    -0.354690131991E+03   -0.34341E-06   -0.29649E-06 22008   0.164E-02
   1 F= -.35469013E+03 E0= -.35469013E+03  d E =0.000000E+00
  in kB     -18.74319   -38.66811    -6.02070    26.35309    14.38936    -9.96224
  largest force 6.3 meV/Å
```

The last point's cell, positions and forces are:

```
  volume of cell :      513.79
      direct lattice vectors                 reciprocal lattice vectors
    -3.751418373 -0.018560312  6.873943747    -0.003558521  0.003402871  0.143544040
     7.374535517 -5.452701223  0.312080365     0.064936220 -0.093558158  0.035185982
     6.961579590  4.853480425  0.057523538     0.072939773  0.100941682  0.040079047

 POSITION                                       TOTAL-FORCE (eV/Angst)
 -----------------------------------------------------------------------------------
      7.16806     -0.29961      0.18480        -0.000000      0.000000     -0.000000
      1.55224     -2.14716      5.25693         0.001866      0.000858      0.000096
      9.26601     -2.41440      2.18482        -0.000720      0.002258      0.002481
      5.14510      1.46077      5.21183        -0.003581     -0.004859     -0.001927
      5.43960     -2.07855      2.03172         0.003581      0.004859      0.001927
     -0.26187     -0.11851      2.76843         0.000775      0.002844     -0.001895
      5.27618     -2.16142      5.39558        -0.001739      0.002107      0.000503
      1.31869      1.79662      5.05873         0.000720     -0.002258     -0.002481
      9.03245      1.52938      1.98662        -0.001866     -0.000858     -0.000096
     11.58205     -0.53707      0.42356         0.001169     -0.001068      0.000575
      5.30852      1.54364      1.84796         0.001739     -0.002107     -0.000503
     10.84656     -0.49927      4.47512        -0.000775     -0.002844      0.001895
     -0.99735     -0.08072      6.81999        -0.001169      0.001068     -0.000575
      7.29018     -3.85061      0.31836        -0.000513      0.004666     -0.000133
      7.58834     -0.39726      4.05580         0.001751     -0.000633      0.000979
      2.99636     -0.22052      3.18775        -0.001751      0.000633     -0.000979
      3.29451      3.23283      6.92519         0.000513     -0.004666      0.000133
 -----------------------------------------------------------------------------------
    total drift:                                0.000000      0.000000      0.000000
```

Step 4:

```
point 1
DAV:  15    -0.354037455425E+03   -0.49250E-06   -0.53006E-06 20688   0.192E-02
   1 F= -.35403746E+03 E0= -.35403746E+03  d E =0.000000E+00
  in kB     -22.41645   -44.64002    -5.59766    30.54015    17.16592   -12.43627
  largest force 56.5 meV/Å
point 2
DAV:  11    -0.354041571035E+03   -0.67520E-06   -0.53121E-06 22376   0.264E-02
   1 F= -.35404157E+03 E0= -.35404157E+03  d E =0.000000E+00
  in kB     -21.86229   -45.67981    -7.02140    31.22313    17.04033   -11.46015
  largest force 16.3 meV/Å
point 3
DAV:   9    -0.354042084809E+03   -0.37111E-06   -0.29185E-06 22096   0.231E-02
   1 F= -.35404208E+03 E0= -.35404208E+03  d E =0.000000E+00
  in kB     -21.91000   -45.30262    -6.95385    30.92121    16.92053   -11.72092
  largest force 4.9 meV/Å
```

The last point's cell, positions and forces are:

```
  volume of cell :      521.88
      direct lattice vectors                 reciprocal lattice vectors
    -3.682620995 -0.039520650  6.813406266    -0.005118782  0.004722773  0.144030178
     7.465190771 -5.641176784  0.450285357     0.063235787 -0.090899479  0.033651454
     6.915554055  4.843120778  0.086969627     0.073614095  0.100638955  0.040371896

 POSITION                                       TOTAL-FORCE (eV/Angst)
 -----------------------------------------------------------------------------------
      7.19037     -0.39903      0.26863        -0.000000      0.000000      0.000000
      1.68633     -2.26467      5.29937         0.001145      0.002920     -0.001132
      9.34714     -2.61679      2.32549        -0.000622      0.001948      0.001417
      5.20936      1.34550      5.22629        -0.001886     -0.002854     -0.000378
      5.48876     -2.18308      2.12438         0.001886      0.002854      0.000378
     -0.20606     -0.18213      2.77213        -0.001392      0.001462     -0.002387
      5.39411     -2.33898      5.50840        -0.001381      0.002357      0.000731
      1.35099      1.77921      5.02517         0.000622     -0.001948     -0.001417
      9.01180      1.42710      2.05129        -0.001145     -0.002920      0.001132
     11.62348     -0.70594      0.57758         0.001830      0.000165      0.000988
      5.30402      1.50140      1.84227         0.001381     -0.002357     -0.000731
     10.90419     -0.65545      4.57853         0.001392     -0.001462      0.002387
     -0.92536     -0.13164      6.77308        -0.001830     -0.000165     -0.000988
      7.35642     -4.02893      0.47349        -0.001632      0.004628     -0.000431
      7.66002     -0.55066      4.14307         0.001739      0.000291     -0.000361
      3.03810     -0.28691      3.20759        -0.001739     -0.000291      0.000361
      3.34170      3.19135      6.87717         0.001632     -0.004628      0.000431
 -----------------------------------------------------------------------------------
    total drift:                               -0.000000      0.000000      0.000000
```

Step 5:

```
point 1
DAV:  14    -0.353306150896E+03   -0.48084E-06   -0.56659E-06 21704   0.202E-02
   1 F= -.35330615E+03 E0= -.35330615E+03  d E =0.000000E+00
  in kB     -23.90312   -48.61539    -6.55613    32.81718    18.29359   -12.55335
  largest force 74.1 meV/Å
point 2
DAV:  12    -0.353315739224E+03   -0.74080E-06   -0.72125E-06 22544   0.278E-02
   1 F= -.35331574E+03 E0= -.35331574E+03  d E =0.000000E+00
  in kB     -24.12057   -47.58296    -7.23820    32.80391    17.73722   -12.20469
  largest force 23.8 meV/Å
point 3
DAV:  11    -0.353317215264E+03   -0.24644E-06   -0.21898E-06 20840   0.216E-02
   1 F= -.35331722E+03 E0= -.35331722E+03  d E =0.000000E+00
  in kB     -22.61997   -47.18427    -7.14415    32.22384    17.72445   -12.17552
  largest force 8.0 meV/Å
```

The last point's cell, positions and forces are:

```
  volume of cell :      529.52
      direct lattice vectors                 reciprocal lattice vectors
    -3.570615239 -0.074569572  6.760115709    -0.007428198  0.006257923  0.144072003
     7.540523718 -5.817468166  0.641469368     0.061641396 -0.088514929  0.031581884
     6.857417086  4.826818428  0.143903009     0.074177835  0.100590871  0.040289477

 POSITION                                       TOTAL-FORCE (eV/Angst)
 -----------------------------------------------------------------------------------
      7.19897     -0.49532      0.39269         0.000000      0.000000     -0.000000
      1.87833     -2.38244      5.37590         0.005814     -0.000189     -0.004269
      9.41236     -2.83033      2.54160        -0.002620     -0.000892     -0.003892
      5.29444      1.20746      5.26758        -0.001811      0.000009     -0.000570
      5.53288     -2.27268      2.27790         0.001811     -0.000009      0.000570
     -0.12972     -0.26646      2.78959        -0.001889      0.001337     -0.000248
      5.54840     -2.52884      5.71127         0.004444      0.005913     -0.003025
      1.41497      1.76511      5.00389         0.002620      0.000892      0.003892
      8.94900      1.31722      2.16959        -0.005814      0.000189      0.004269
     11.63392     -0.86239      0.80969         0.005524      0.000993      0.002048
      5.27892      1.46362      1.83422        -0.004444     -0.005913      0.003025
     10.95705     -0.79875      4.75590         0.001889     -0.001337      0.000248
     -0.80660     -0.20283      6.73580        -0.005524     -0.000993     -0.002048
      7.40941     -4.20942      0.69344        -0.000691      0.005457      0.003046
      7.75204     -0.72160      4.31586        -0.003722      0.001694     -0.002730
      3.07528     -0.34362      3.22963         0.003722     -0.001694      0.002730
      3.41791      3.14420      6.85205         0.000691     -0.005457     -0.003046
 -----------------------------------------------------------------------------------
    total drift:                               -0.000000     -0.000000      0.000000
```

Step 6:

```
point 1
DAV:  15    -0.352508680456E+03   -0.75275E-06   -0.60527E-06 21096   0.199E-02
   1 F= -.35250868E+03 E0= -.35250868E+03  d E =0.000000E+00
  in kB     -33.39978   -57.07165   -15.05693    34.86386    17.28168    -9.20742
  largest force 111.2 meV/Å
point 2
DAV:  15    -0.352591499626E+03   -0.49431E-06   -0.44113E-06 22392   0.232E-02
   1 F= -.35259150E+03 E0= -.35259150E+03  d E =0.000000E+00
  in kB     -22.37175   -45.19971    -6.33370    30.69658    17.84245   -11.14660
  largest force 63.9 meV/Å
point 3
DAV:  15    -0.352614213300E+03   -0.60147E-06   -0.62778E-06 22472   0.208E-02
   1 F= -.35261421E+03 E0= -.35261421E+03  d E =0.000000E+00
  in kB     -18.27191   -40.26490    -5.93728    28.77854    16.66692   -11.23626
  largest force 75.4 meV/Å
point 4
DAV:  16    -0.352630436814E+03   -0.52719E-06   -0.59221E-06 22608   0.222E-02
   1 F= -.35263044E+03 E0= -.35263044E+03  d E =0.000000E+00
  in kB     -12.40811   -36.40431    -7.98375    29.19109    15.77316   -11.11989
  largest force 171.9 meV/Å
point 5
DAV:  14    -0.352666352738E+03   -0.77897E-06   -0.40884E-06 22544   0.259E-02
   1 F= -.35266635E+03 E0= -.35266635E+03  d E =0.000000E+00
  in kB     -15.61713   -37.26210    -8.89799    27.68910    15.59990   -10.39208
  largest force 98.5 meV/Å
point 6
DAV:  15    -0.352695352340E+03   -0.84145E-06   -0.76363E-06 22688   0.270E-02
   1 F= -.35269535E+03 E0= -.35269535E+03  d E =0.000000E+00
  in kB     -20.32496   -36.21966    -9.04877    24.91965    14.74038    -8.31910
  largest force 84.3 meV/Å
point 7
DAV:  14    -0.352695354010E+03   -0.18313E-06   -0.28724E-07 18525   0.124E-02
   1 F= -.35269535E+03 E0= -.35269535E+03  d E =0.000000E+00
  in kB     -20.30437   -36.20513    -9.02229    24.92169    14.74152    -8.30908
  largest force 83.9 meV/Å
point 8
DAV:  11    -0.352703579881E+03    0.72287E-08   -0.26569E-06 25515   0.129E-02
   1 F= -.35270358E+03 E0= -.35270358E+03  d E =0.000000E+00
  in kB     -15.59475   -35.83619    -5.53888    23.56521    14.20239    -9.18621
  largest force 57.1 meV/Å
point 9
DAV:  11    -0.352705835128E+03   -0.73850E-06   -0.17560E-06 24750   0.111E-02
   1 F= -.35270584E+03 E0= -.35270584E+03  d E =0.000000E+00
  in kB     -17.64734   -36.23685    -4.36219    24.97963    12.90820    -9.60850
  largest force 37.4 meV/Å
point 10
DAV:   9    -0.352707947244E+03   -0.17416E-06   -0.77440E-06 38910   0.158E-02
   1 F= -.35270795E+03 E0= -.35270795E+03  d E =0.000000E+00
  in kB     -17.43424   -35.98441    -5.91551    24.57611    13.50026    -9.33993
  largest force 13.9 meV/Å
```

The last point's cell, positions and forces are:

```
  volume of cell :      539.21
      direct lattice vectors                 reciprocal lattice vectors
    -3.265762096 -0.262192617  6.634362623    -0.015442884  0.010415765  0.143540262
     7.746207772 -5.742418474  1.250070648     0.058982343 -0.089024165  0.025515762
     7.033608173  4.777591695  0.410037711     0.070046230  0.102879642  0.038546070

 POSITION                                       TOTAL-FORCE (eV/Angst)
 -----------------------------------------------------------------------------------
      7.38991     -0.48241      0.83005        -0.000000      0.000000     -0.000000
      2.65602     -2.54987      5.62876         0.000624      0.004104      0.003672
      9.59809     -2.88542      3.18557         0.007431      0.010911      0.004455
      5.78171      0.83573      5.41375         0.002746     -0.010204      0.001603
      5.73234     -2.06275      2.88073        -0.002746      0.010204     -0.001603
     -0.04254     -0.12816      2.74903         0.001374      0.000666      0.004412
      6.36987     -2.82741      6.27924        -0.002800      0.009130     -0.005667
      1.91597      1.65840      5.10890        -0.007431     -0.010911     -0.004455
      8.85804      1.32285      2.66571        -0.000624     -0.004104     -0.003672
     11.98826     -0.75438      1.73302        -0.008404      0.001549     -0.001197
      5.14419      1.60039      2.01523         0.002800     -0.009130      0.005667
     11.55660     -1.09886      5.54544        -0.001374     -0.000666     -0.004412
     -0.47421     -0.47264      6.56145         0.008404     -0.001549      0.001197
      7.57611     -4.05959      1.23625         0.003109      0.001402      0.007278
      8.44574     -0.79760      5.13536        -0.002560     -0.001983      0.000977
      3.06831     -0.42942      3.15912         0.002560      0.001983     -0.000977
      3.93794      2.83257      7.05822        -0.003109     -0.001402     -0.007278
 -----------------------------------------------------------------------------------
    total drift:                                0.000000      0.000000     -0.000000
```

The table follows the longest of each kind of bond that the unstrained crystal has, which are the contacts within 1.2 times an atom's nearest distance and under 1 Å longer than the sum of the covalent radii. Together, the steps are:

| strain (%) | stress (GPa) | energy (meV/atom) | volume (Å³/atom) | space group | longest Sn–Sn (Å) | longest Sn–Y (Å) | longest Sn–Zn (Å) | longest Y–Y (Å) | longest Y–Zn (Å) |
| --- | --- | --- | --- | --- | --- | --- | --- | --- | --- |
| 0.00 | 0.004 | 0.00 | 28.784 | C2/m | 3.111 | 3.430 | 3.331 | 3.749 | 3.275 |
| 3.00 | 2.441 | 6.63 | 29.255 | P-1 | 3.145 | 3.508 | 3.403 | 3.816 | 3.373 |
| 6.09 | 4.538 | 25.75 | 29.737 | P-1 | 3.178 | 3.604 | 3.477 | 3.884 | 3.476 |
| 9.27 | 6.192 | 55.60 | 30.223 | P-1 | 3.209 | 3.720 | 3.556 | 4.012 | 3.588 |
| 12.55 | 7.268 | 93.72 | 30.699 | P-1 | 3.232 | 3.880 | 3.639 | 4.194 | 3.715 |
| 15.94 | 7.571 | 136.36 | 31.148 | P-1 | 3.228 | 4.129 | 3.732 | 4.402 | 3.869 |
| 19.49 | 5.776 | 172.20 | 31.718 | P-1 | 3.383 | 5.137 | 3.605 | 4.630 | 4.025 |

In the relaxed steps the other five stresses stay within 0.037 GPa of the unstrained cell's. The first step's rise in stress over its strain is 81.3 GPa, where the elastic tensor, calculated separately, gives 87.3 for a very small one. The work of a step is the mean of stress times volume at its two ends, times its logarithmic strain, summed over the components. Up to step 5 that comes to 135.3 meV per atom, against a rise in energy of 136.4.

The highest stress is 7.57 GPa, at step 5, so the peak lies at a strain between 12.6 and 19.5%. If the curve bends downwards, no step rises by more than the one before it, so the peak is at most 2 × 7.268 − 6.192 = 8.34 GPa. The strength is then 7.57 to 8.34 GPa. At step 6 the bond that has stretched most in proportion, which need not be the longest, is Sn–Y, from 3.43 Å at rest to 5.14.

### The pull along [0 0 1]

In Cartesian axes the pull is along (-0.48, 0.00, 0.88). Each step adds a strain of 3% to the last cell. Step 9, where the stress falls, started without a guess.

Step 1:

```
point 1
DAV:  14    -0.355519917994E+03   -0.33087E-06   -0.71778E-06 13384   0.226E-02
   1 F= -.35551992E+03 E0= -.35551992E+03  d E =0.000000E+00
  in kB      -4.17185     2.51402   -15.92292     0.00000    -0.00000     7.59053
  largest force 112.9 meV/Å
point 2
DAV:  11    -0.355529461078E+03   -0.14550E-06   -0.57888E-06 14600   0.259E-02
   1 F= -.35552946E+03 E0= -.35552946E+03  d E =0.000000E+00
  in kB      -4.92602    -0.66028   -17.76518     0.00000    -0.00000     9.25547
  largest force 47.0 meV/Å
point 3
DAV:   9    -0.355530848764E+03   -0.31249E-06   -0.21937E-06 12928   0.226E-02
   1 F= -.35553085E+03 E0= -.35553085E+03  d E =0.000000E+00
  in kB      -5.41514    -0.69926   -17.82559     0.00000    -0.00000     9.37084
  largest force 15.5 meV/Å
point 4
DAV:   8    -0.355531066475E+03   -0.41527E-06   -0.23091E-06 12976   0.253E-02
   1 F= -.35553107E+03 E0= -.35553107E+03  d E =0.000000E+00
  in kB      -5.74020    -0.43833   -17.79048     0.00000    -0.00000     9.53485
  largest force 2.8 meV/Å
```

The last point's cell, positions and forces are:

```
  volume of cell :      495.58
      direct lattice vectors                 reciprocal lattice vectors
    -3.963363275  0.000000000  7.306104531     0.001847813 -0.000000000  0.137874232
     7.049321674 -4.846404434 -0.094476159     0.071448261 -0.103169268  0.038758741
     7.049321674  4.846404434 -0.094476159     0.071448261  0.103169268  0.038758741

 POSITION                                       TOTAL-FORCE (eV/Angst)
 -----------------------------------------------------------------------------------
      7.04932      0.00000     -0.09448         0.000000     -0.000000      0.000000
      1.17726     -1.81563      5.27956         0.000832      0.001460     -0.000763
      8.95802     -1.81563      1.83759        -0.000832      0.001460      0.000763
      4.88331      1.69815      5.28777        -0.000720     -0.000603     -0.001221
      5.25197     -1.69815      1.82938         0.000720      0.000603      0.001221
     -0.44291      0.00000      2.80252        -0.000974     -0.000000     -0.002573
      4.88331     -1.69815      5.28777        -0.000720      0.000603     -0.001221
      1.17726      1.81563      5.27956         0.000832     -0.001460     -0.000763
      8.95802      1.81563      1.83759        -0.000832     -0.001460      0.000763
     11.34908     -0.00000     -0.07111         0.000553     -0.000000     -0.000888
      5.25197      1.69815      1.82938         0.000720     -0.000603      0.001221
     10.57819      0.00000      4.31463         0.000974      0.000000      0.002573
     -1.21380      0.00000      7.18826        -0.000553      0.000000      0.000888
      7.04932     -3.28848     -0.09448         0.000000     -0.000110     -0.000000
      7.32305      0.00000      3.95611         0.001470      0.000000      0.001622
      2.81223      0.00000      3.16104        -0.001470     -0.000000     -0.001622
      7.04932      3.28848     -0.09448        -0.000000      0.000110      0.000000
 -----------------------------------------------------------------------------------
    total drift:                               -0.000000      0.000000      0.000000
```

Step 2:

```
point 1
DAV:  15    -0.355227875257E+03   -0.35969E-06   -0.37257E-06 12848   0.185E-02
   1 F= -.35522788E+03 E0= -.35522788E+03  d E =0.000000E+00
  in kB     -11.10227     1.97219   -31.74472    -0.00000     0.00000    17.56071
  largest force 56.6 meV/Å
point 2
DAV:  10    -0.355231736808E+03    0.82592E-06   -0.67897E-06 15208   0.326E-02
   1 F= -.35523174E+03 E0= -.35523174E+03  d E =0.000000E+00
  in kB     -10.29407    -1.09402   -32.95225    -0.00000     0.00000    17.90312
  largest force 13.6 meV/Å
point 3
DAV:   9    -0.355232007644E+03   -0.58303E-06   -0.93719E-07 12064   0.171E-02
   1 F= -.35523201E+03 E0= -.35523201E+03  d E =0.000000E+00
  in kB     -10.12062    -0.38581   -32.74428    -0.00000     0.00000    17.67603
  largest force 3.2 meV/Å
```

The last point's cell, positions and forces are:

```
  volume of cell :      501.97
      direct lattice vectors                 reciprocal lattice vectors
    -4.037706026 -0.000000000  7.550048252     0.003662094  0.000000000  0.134407943
     7.011787780 -4.811087005 -0.191043953     0.072362890 -0.103926618  0.038699101
     7.011787780  4.811087005 -0.191043953     0.072362890  0.103926618  0.038699101

 POSITION                                       TOTAL-FORCE (eV/Angst)
 -----------------------------------------------------------------------------------
      7.01179     -0.00000     -0.19104         0.000000      0.000000     -0.000000
      1.09965     -1.79365      5.37785        -0.000026     -0.000264     -0.000611
      8.88622     -1.79365      1.79011         0.000026     -0.000264      0.000611
      4.76316      1.68581      5.36055        -0.000528      0.000723      0.000284
      5.22271     -1.68581      1.80741         0.000528     -0.000723     -0.000284
     -0.48808     -0.00000      2.82290         0.000703      0.000000     -0.000839
      4.76316     -1.68581      5.36055        -0.000528     -0.000723      0.000284
      1.09965      1.79365      5.37785        -0.000026      0.000264     -0.000611
      8.88622      1.79365      1.79011         0.000026      0.000264      0.000611
     11.26917     -0.00000     -0.24818         0.001650      0.000000     -0.001164
      5.22271      1.68581      1.80741         0.000528      0.000723     -0.000284
     10.47395     -0.00000      4.34506        -0.000703     -0.000000      0.000839
     -1.28330     -0.00000      7.41615        -0.001650     -0.000000      0.001164
      7.01179     -3.25228     -0.19104         0.000000     -0.000534      0.000000
      7.23108     -0.00000      3.98710         0.001766     -0.000000      0.002626
      2.75479     -0.00000      3.18086        -0.001766      0.000000     -0.002626
      7.01179      3.25228     -0.19104         0.000000      0.000534     -0.000000
 -----------------------------------------------------------------------------------
    total drift:                               -0.000000     -0.000000     -0.000000
```

Step 3:

```
point 1
DAV:  14    -0.354755790073E+03    0.83735E-07   -0.63378E-06 13360   0.211E-02
   1 F= -.35475579E+03 E0= -.35475579E+03  d E =0.000000E+00
  in kB     -14.59439     2.47613   -45.52217    -0.00000     0.00000    24.66325
  largest force 69.1 meV/Å
point 2
DAV:  11    -0.354761478490E+03   -0.24233E-06   -0.39522E-06 14176   0.240E-02
   1 F= -.35476148E+03 E0= -.35476148E+03  d E =0.000000E+00
  in kB     -14.29689    -1.29590   -45.53574    -0.00000     0.00000    25.30214
  largest force 19.0 meV/Å
point 3
DAV:  10    -0.354762262120E+03   -0.28846E-06   -0.12257E-06 12424   0.210E-02
   1 F= -.35476226E+03 E0= -.35476226E+03  d E =0.000000E+00
  in kB     -14.03872    -0.34566   -45.66872    -0.00000     0.00000    24.77216
  largest force 6.5 meV/Å
```

The last point's cell, positions and forces are:

```
  volume of cell :      508.55
      direct lattice vectors                 reciprocal lattice vectors
    -4.113035995 -0.000000000  7.802395753     0.005521665 -0.000000000  0.131076510
     6.965642943 -4.784799450 -0.293431288     0.073411085 -0.104497588  0.038698682
     6.965642943  4.784799450 -0.293431288     0.073411085  0.104497588  0.038698682

 POSITION                                       TOTAL-FORCE (eV/Angst)
 -----------------------------------------------------------------------------------
      6.96564      0.00000     -0.29343         0.000000      0.000000      0.000000
      1.00743     -1.78374      5.46783        -0.001009     -0.003580     -0.005321
      8.81082     -1.78374      1.74770         0.001009     -0.003580      0.005321
      4.62227      1.67942      5.43081        -0.001453      0.001555      0.000618
      5.19598     -1.67942      1.78473         0.001453     -0.001555     -0.000618
     -0.53249     -0.00000      2.83527         0.000771     -0.000000      0.004129
      4.62227     -1.67942      5.43081        -0.001453     -0.001555      0.000618
      1.00743      1.78374      5.46783        -0.001009      0.003580     -0.005321
      8.81082      1.78374      1.74770         0.001009      0.003580      0.005321
     11.16996     -0.00000     -0.44373         0.003487      0.000000     -0.002942
      5.19598      1.67942      1.78473         0.001453      0.001555     -0.000618
     10.35074     -0.00000      4.38027        -0.000771      0.000000     -0.004129
     -1.35171     -0.00000      7.65926        -0.003487     -0.000000      0.002942
      6.96564     -3.22047     -0.29343        -0.000000      0.005860      0.000000
      7.12515     -0.00000      4.01637         0.000473     -0.000000      0.004188
      2.69310     -0.00000      3.19916        -0.000473      0.000000     -0.004188
      6.96564      3.22047     -0.29343        -0.000000     -0.005860     -0.000000
 -----------------------------------------------------------------------------------
    total drift:                                0.000000      0.000000      0.000000
```

Step 4:

```
point 1
DAV:  13    -0.354133397974E+03   -0.59432E-06   -0.36600E-06 13600   0.229E-02
   1 F= -.35413340E+03 E0= -.35413340E+03  d E =0.000000E+00
  in kB     -17.29096     1.60343   -57.66306    -0.00000     0.00000    30.47263
  largest force 82.3 meV/Å
point 2
DAV:  11    -0.354137587735E+03   -0.54234E-06   -0.29707E-06 13472   0.223E-02
   1 F= -.35413759E+03 E0= -.35413759E+03  d E =0.000000E+00
  in kB     -17.60138    -1.22368   -56.29434    -0.00000     0.00000    31.20948
  largest force 12.5 meV/Å
point 3
DAV:   9    -0.354138084190E+03   -0.74978E-06   -0.17507E-06 12824   0.189E-02
   1 F= -.35413808E+03 E0= -.35413808E+03  d E =0.000000E+00
  in kB     -17.41890    -0.29066   -56.52740    -0.00000     0.00000    30.80988
  largest force 8.1 meV/Å
point 4
DAV:   7    -0.354138177035E+03   -0.75613E-06   -0.44599E-06 13752   0.264E-02
   1 F= -.35413818E+03 E0= -.35413818E+03  d E =0.000000E+00
  in kB     -17.20585    -0.31771   -56.55724    -0.00000     0.00000    30.71861
  largest force 2.8 meV/Å
```

The last point's cell, positions and forces are:

```
  volume of cell :      515.23
      direct lattice vectors                 reciprocal lattice vectors
    -4.201096943 -0.000000000  8.056715581     0.007438249  0.000000000  0.127998661
     6.927764980 -4.759750357 -0.402585781     0.074428680 -0.105047526  0.038810120
     6.927764980  4.759750357 -0.402585781     0.074428680  0.105047526  0.038810120

 POSITION                                       TOTAL-FORCE (eV/Angst)
 -----------------------------------------------------------------------------------
      6.92776      0.00000     -0.40259         0.000000      0.000000     -0.000000
      0.90609     -1.78084      5.54448        -0.000135      0.000034      0.002251
      8.74835     -1.78084      1.70706         0.000135      0.000034     -0.002251
      4.47869      1.67080      5.49493         0.000376     -0.000106      0.001583
      5.17574     -1.67080      1.75662        -0.000376      0.000106     -0.001583
     -0.57958     -0.00000      2.84379         0.001748      0.000000     -0.000228
      4.47869     -1.67080      5.49493         0.000376      0.000106      0.001583
      0.90609      1.78084      5.54448        -0.000135     -0.000034      0.002251
      8.74835      1.78084      1.70706         0.000135     -0.000034     -0.002251
      6.88353     -0.00000      7.41072        -0.000708      0.000000     -0.000724
      5.17574      1.67080      1.75662        -0.000376     -0.000106     -0.001583
     10.23401     -0.00000      4.40775        -0.001748      0.000000      0.000228
      2.77090      0.00000     -0.15918         0.000708     -0.000000      0.000724
      6.92776     -3.18194     -0.40259         0.000000     -0.002253      0.000000
      7.02034     -0.00000      4.03155        -0.002702     -0.000000      0.000809
      2.63409     -0.00000      3.22000         0.002702      0.000000     -0.000809
      6.92776      3.18194     -0.40259        -0.000000      0.002253     -0.000000
 -----------------------------------------------------------------------------------
    total drift:                               -0.000000     -0.000000      0.000000
```

Step 5:

```
point 1
DAV:  14    -0.353381041647E+03   -0.19765E-06   -0.65878E-06 14176   0.241E-02
   1 F= -.35338104E+03 E0= -.35338104E+03  d E =0.000000E+00
  in kB     -18.92449    -1.42193   -66.39954     0.00000    -0.00000    35.42423
  largest force 85.4 meV/Å
point 2
DAV:  10    -0.353385664934E+03   -0.70954E-06   -0.57816E-06 14080   0.276E-02
   1 F= -.35338566E+03 E0= -.35338566E+03  d E =0.000000E+00
  in kB     -20.23504    -0.84124   -64.79308     0.00000    -0.00000    35.16718
  largest force 9.7 meV/Å
point 3
DAV:  10    -0.353386024629E+03   -0.20274E-06   -0.14114E-06 12552   0.210E-02
   1 F= -.35338602E+03 E0= -.35338602E+03  d E =0.000000E+00
  in kB     -19.67463    -0.39460   -64.32052     0.00000    -0.00000    35.03784
  largest force 3.9 meV/Å
```

The last point's cell, positions and forces are:

```
  volume of cell :      521.42
      direct lattice vectors                 reciprocal lattice vectors
    -4.308474275  0.000000000  8.309335669     0.009488445 -0.000000000  0.125266419
     6.899964281 -4.733104376 -0.522645501     0.075426530 -0.105638913  0.039109416
     6.899964281  4.733104376 -0.522645501     0.075426530  0.105638913  0.039109416

 POSITION                                       TOTAL-FORCE (eV/Angst)
 -----------------------------------------------------------------------------------
      6.89996      0.00000     -0.52265        -0.000000     -0.000000     -0.000000
      0.79702     -1.77613      5.60581        -0.001677     -0.002244     -0.002570
      8.69443     -1.77613      1.65823         0.001677     -0.002244      0.002570
      4.33348      1.65622      5.55104         0.000307      0.002289      0.000235
      5.15798     -1.65622      1.71300        -0.000307     -0.002289     -0.000235
     -0.63092      0.00000      2.83757        -0.001078      0.000000      0.001342
      4.33348     -1.65622      5.55104         0.000307     -0.002289      0.000235
      0.79702      1.77613      5.60581        -0.001677      0.002244     -0.002570
      8.69443      1.77613      1.65823         0.001677      0.002244      0.002570
      6.70658      0.00000      7.45544        -0.003733     -0.000000     -0.001229
      5.15798      1.65622      1.71300        -0.000307      0.002289     -0.000235
     10.12238      0.00000      4.42647         0.001078     -0.000000     -0.001342
      2.78487      0.00000     -0.19140         0.003733      0.000000      0.001229
      6.89996     -3.13735     -0.52265         0.000000      0.001356      0.000000
      6.91521      0.00000      4.02594         0.002778      0.000000      0.002261
      2.57625      0.00000      3.23810        -0.002778     -0.000000     -0.002261
      6.89996      3.13735     -0.52265        -0.000000     -0.001356     -0.000000
 -----------------------------------------------------------------------------------
    total drift:                                0.000000      0.000000      0.000000
```

Step 6:

```
point 1
DAV:  15    -0.352546054739E+03    0.14051E-06   -0.11949E-06 12472   0.153E-02
   1 F= -.35254605E+03 E0= -.35254605E+03  d E =0.000000E+00
  in kB     -19.73837    -3.41412   -70.98015    -0.00000     0.00000    37.80049
  largest force 78.3 meV/Å
point 2
DAV:  11    -0.352552674543E+03   -0.44250E-06   -0.44505E-06 13816   0.219E-02
   1 F= -.35255267E+03 E0= -.35255267E+03  d E =0.000000E+00
  in kB     -22.06500    -0.30315   -69.13008    -0.00000     0.00000    37.04519
  largest force 22.4 meV/Å
point 3
DAV:  11    -0.352553719310E+03   -0.13203E-06   -0.32913E-06 13848   0.214E-02
   1 F= -.35255372E+03 E0= -.35255372E+03  d E =0.000000E+00
  in kB     -21.02508    -0.45588   -68.04966    -0.00000     0.00000    37.34576
  largest force 18.8 meV/Å
point 4
DAV:   8    -0.352553895767E+03    0.31018E-06   -0.31424E-06 13648   0.231E-02
   1 F= -.35255390E+03 E0= -.35255390E+03  d E =0.000000E+00
  in kB     -20.92753    -0.44847   -68.53250    -0.00000     0.00000    37.35808
  largest force 5.4 meV/Å
```

The last point's cell, positions and forces are:

```
  volume of cell :      526.73
      direct lattice vectors                 reciprocal lattice vectors
    -4.411377708 -0.000000000  8.574035355     0.011575194  0.000000000  0.122586683
     6.857497207 -4.708035358 -0.647516175     0.076636018 -0.106201411  0.039429557
     6.857497207  4.708035358 -0.647516175     0.076636018  0.106201411  0.039429557

 POSITION                                       TOTAL-FORCE (eV/Angst)
 -----------------------------------------------------------------------------------
      6.85750      0.00000     -0.64752         0.000000      0.000000      0.000000
      0.68273     -1.76799      5.65718         0.000229     -0.000215     -0.004013
      8.62089     -1.76799      1.62182        -0.000229     -0.000215      0.004013
      4.17717      1.63358      5.60537        -0.000495     -0.000821     -0.001193
      5.12645     -1.63358      1.67363         0.000495      0.000821      0.001193
     -0.67967     -0.00000      2.80890        -0.003215      0.000000     -0.004340
      4.17717     -1.63358      5.60537        -0.000495      0.000821     -0.001193
      0.68273      1.76799      5.65718         0.000229      0.000215     -0.004013
      8.62089      1.76799      1.62182        -0.000229      0.000215      0.004013
      6.51702     -0.00000      7.49815         0.000060     -0.000000      0.001192
      5.12645      1.63358      1.67363         0.000495     -0.000821      0.001193
      9.98329      0.00000      4.47011         0.003215     -0.000000      0.004340
      2.78660     -0.00000     -0.21914        -0.000060      0.000000     -0.001192
      6.85750     -3.06477     -0.64752         0.000000      0.003044     -0.000000
      6.79048      0.00000      4.02608         0.002627     -0.000000      0.001187
      2.51314      0.00000      3.25292        -0.002627      0.000000     -0.001187
      6.85750      3.06477     -0.64752         0.000000     -0.003044      0.000000
 -----------------------------------------------------------------------------------
    total drift:                                0.000000     -0.000000      0.000000
```

Step 7:

```
point 1
DAV:  14    -0.351654496475E+03   -0.35106E-06   -0.64244E-06 13576   0.216E-02
   1 F= -.35165450E+03 E0= -.35165450E+03  d E =0.000000E+00
  in kB     -22.09724    -2.21857   -72.77274     0.00000    -0.00000    40.71566
  largest force 62.9 meV/Å
point 2
DAV:  12    -0.351659859136E+03   -0.48608E-06   -0.40627E-06 13624   0.201E-02
   1 F= -.35165986E+03 E0= -.35165986E+03  d E =0.000000E+00
  in kB     -22.48084    -0.62904   -73.29919     0.00000    -0.00000    39.31683
  largest force 30.2 meV/Å
point 3
DAV:   9    -0.351660756353E+03   -0.22472E-06   -0.33677E-06 13968   0.241E-02
   1 F= -.35166076E+03 E0= -.35166076E+03  d E =0.000000E+00
  in kB     -22.14674    -0.48641   -73.16018     0.00000    -0.00000    39.66716
  largest force 4.3 meV/Å
```

The last point's cell, positions and forces are:

```
  volume of cell :      533.89
      direct lattice vectors                 reciprocal lattice vectors
    -4.506665797  0.000000000  8.853180493     0.013422085 -0.000000000  0.119786200
     6.822056473 -4.687179330 -0.764413786     0.077725013 -0.106673964  0.039565516
     6.822056473  4.687179330 -0.764413786     0.077725013  0.106673964  0.039565516

 POSITION                                       TOTAL-FORCE (eV/Angst)
 -----------------------------------------------------------------------------------
      6.82206     -0.00000     -0.76441        -0.000000      0.000000      0.000000
      0.57621     -1.75952      5.72792        -0.002062      0.000516     -0.002328
      8.56124     -1.75952      1.59644         0.002062      0.000516      0.002328
      4.04057      1.61624      5.68320         0.003485      0.001924     -0.001079
      5.09687     -1.61624      1.64115        -0.003485     -0.001924      0.001079
     -0.70421      0.00000      2.78725        -0.004323      0.000000      0.000459
      4.04057     -1.61624      5.68320         0.003485     -0.001924     -0.001079
      0.57621      1.75952      5.72792        -0.002062     -0.000516     -0.002328
      8.56124      1.75952      1.59644         0.002062     -0.000516      0.002328
      6.36817      0.00000      7.55777        -0.002385     -0.000000     -0.001237
      5.09687      1.61624      1.64115        -0.003485      0.001924      0.001079
      9.84166      0.00000      4.53710         0.004323     -0.000000     -0.000459
      2.76928     -0.00000     -0.23342         0.002385      0.000000      0.001237
      6.82206     -2.98174     -0.76441        -0.000000      0.001396      0.000000
      6.67385      0.00000      4.03456         0.001015     -0.000000     -0.001171
      2.46359      0.00000      3.28979        -0.001015      0.000000      0.001171
      6.82206      2.98174     -0.76441        -0.000000     -0.001396     -0.000000
 -----------------------------------------------------------------------------------
    total drift:                                0.000000     -0.000000     -0.000000
```

Step 8:

```
point 1
DAV:  14    -0.350690827898E+03   -0.58160E-06   -0.75703E-06 13576   0.245E-02
   1 F= -.35069083E+03 E0= -.35069083E+03  d E =0.000000E+00
  in kB     -23.40312    -1.02270   -77.64206    -0.00000     0.00000    42.78370
  largest force 40.7 meV/Å
point 2
DAV:  12    -0.350690749711E+03   -0.66604E-06   -0.64907E-06 14032   0.269E-02
   1 F= -.35069075E+03 E0= -.35069075E+03  d E =0.000000E+00
  in kB     -23.75606    -0.05094   -78.24442    -0.00000     0.00000    41.98550
  largest force 37.9 meV/Å
point 3
DAV:  12    -0.350693375923E+03   -0.40720E-06   -0.41433E-06 14016   0.237E-02
   1 F= -.35069338E+03 E0= -.35069338E+03  d E =0.000000E+00
  in kB     -23.72724    -0.45918   -77.18797    -0.00000     0.00000    41.87218
  largest force 13.2 meV/Å
point 4
DAV:  11    -0.350693254841E+03   -0.13004E-06   -0.27644E-06 13808   0.210E-02
   1 F= -.35069325E+03 E0= -.35069325E+03  d E =0.000000E+00
  in kB     -23.13712    -0.36647   -77.42583    -0.00000     0.00000    42.31979
  largest force 15.8 meV/Å
point 5
DAV:  10    -0.350693637632E+03    0.35257E-06   -0.39551E-06 14248   0.235E-02
   1 F= -.35069364E+03 E0= -.35069364E+03  d E =0.000000E+00
  in kB     -23.47351    -0.40263   -77.25232    -0.00000     0.00000    42.05746
  largest force 5.7 meV/Å
point 6
DAV:  10    -0.350693613678E+03   -0.38069E-06   -0.12870E-06 12440   0.180E-02
   1 F= -.35069361E+03 E0= -.35069361E+03  d E =0.000000E+00
  in kB     -23.43159    -0.46191   -77.50077    -0.00000     0.00000    42.20703
  largest force 7.9 meV/Å
point 7
DAV:   9    -0.350693668394E+03    0.56043E-07   -0.18726E-06 12768   0.212E-02
   1 F= -.35069367E+03 E0= -.35069367E+03  d E =0.000000E+00
  in kB     -23.47970    -0.45947   -77.31342    -0.00000     0.00000    42.10401
  largest force 5.3 meV/Å
point 8
DAV:   8    -0.350693664068E+03   -0.44461E-06   -0.10950E-06 12008   0.173E-02
   1 F= -.35069366E+03 E0= -.35069366E+03  d E =0.000000E+00
  in kB     -23.44300    -0.46248   -77.34847    -0.00000     0.00000    42.16888
  largest force 5.3 meV/Å
```

The last point's cell, positions and forces are:

```
  volume of cell :      543.89
      direct lattice vectors                 reciprocal lattice vectors
    -4.652651138 -0.000000000  9.112813911     0.015245890 -0.000000000  0.117519552
     6.844473644 -4.669289120 -0.887938113     0.078233467 -0.107082682  0.039942989
     6.844473644  4.669289120 -0.887938113     0.078233467  0.107082682  0.039942989

 POSITION                                       TOTAL-FORCE (eV/Angst)
 -----------------------------------------------------------------------------------
      6.84447      0.00000     -0.88794         0.000000     -0.000000     -0.000000
      0.47202     -1.75920      5.79454        -0.000576     -0.000874     -0.000186
      8.56428     -1.75920      1.54239         0.000576     -0.000874      0.000186
      3.93369      1.61253      5.76035         0.000783     -0.000111     -0.003877
      5.10261     -1.61253      1.57659        -0.000783      0.000111      0.003877
     -0.68960      0.00000      2.76060         0.004509      0.000000     -0.002822
      3.93369     -1.61253      5.76035         0.000783      0.000111     -0.003877
      0.47202      1.75920      5.79454        -0.000576      0.000874     -0.000186
      8.56428      1.75920      1.54239         0.000576      0.000874      0.000186
      6.28556      0.00000      7.57935        -0.001368     -0.000000     -0.001375
      5.10261      1.61253      1.57659        -0.000783     -0.000111      0.003877
      9.72590      0.00000      4.57633        -0.004509     -0.000000      0.002822
      2.75074      0.00000     -0.24241         0.001368      0.000000      0.001375
      6.84447     -2.91724     -0.88794        -0.000000      0.003037     -0.000000
      6.58438      0.00000      4.01197        -0.000136     -0.000000      0.000546
      2.45192      0.00000      3.32497         0.000136     -0.000000     -0.000546
      6.84447      2.91724     -0.88794         0.000000     -0.003037     -0.000000
 -----------------------------------------------------------------------------------
    total drift:                               -0.000000      0.000000      0.000000
```

Step 9:

```
point 1
DAV:  15    -0.349612728763E+03   -0.74647E-06   -0.54063E-06 13276   0.210E-02
   1 F= -.34961273E+03 E0= -.34961273E+03  d E =0.000000E+00
  in kB     -30.83807    -6.54434   -87.70035    -0.00000     0.00000    44.31631
  largest force 142.8 meV/Å
point 2
DAV:  15    -0.349664147436E+03   -0.25622E-06   -0.45303E-06 13808   0.220E-02
   1 F= -.34966415E+03 E0= -.34966415E+03  d E =0.000000E+00
  in kB     -24.33885    -0.25279   -79.97601    -0.00000     0.00000    42.89781
  largest force 45.7 meV/Å
point 3
DAV:  14    -0.349658651903E+03   -0.43178E-06   -0.59818E-06 13816   0.249E-02
   1 F= -.34965865E+03 E0= -.34965865E+03  d E =0.000000E+00
  in kB     -21.58631     0.29015   -75.57628    -0.00000     0.00000    43.79176
  largest force 78.5 meV/Å
point 4
DAV:  13    -0.349668813662E+03   -0.42823E-06   -0.60602E-06 13864   0.250E-02
   1 F= -.34966881E+03 E0= -.34966881E+03  d E =0.000000E+00
  in kB     -23.99088    -0.21850   -79.12696    -0.00000     0.00000    42.97074
  largest force 34.2 meV/Å
point 5
DAV:  11    -0.349672445213E+03   -0.78099E-06   -0.75728E-06 14184   0.263E-02
   1 F= -.34967245E+03 E0= -.34967245E+03  d E =0.000000E+00
  in kB     -23.79572    -0.26048   -77.54179    -0.00000     0.00000    42.69034
  largest force 13.2 meV/Å
point 6
DAV:  12    -0.349673106714E+03   -0.74843E-06   -0.65111E-06 14152   0.268E-02
   1 F= -.34967311E+03 E0= -.34967311E+03  d E =0.000000E+00
  in kB     -23.34757    -0.56268   -75.09675    -0.00000     0.00000    41.73844
  largest force 16.3 meV/Å
point 7
DAV:  11    -0.349673833986E+03   -0.59309E-06   -0.34049E-06 13632   0.173E-02
   1 F= -.34967383E+03 E0= -.34967383E+03  d E =0.000000E+00
  in kB     -23.63350    -0.32401   -76.08938    -0.00000     0.00000    41.99855
  largest force 6.1 meV/Å
```

The last point's cell, positions and forces are:

```
  volume of cell :      557.42
      direct lattice vectors                 reciprocal lattice vectors
    -4.895820067 -0.000000000  9.325809284     0.017310175  0.000000000  0.116316715
     6.951763734 -4.663364349 -1.034556772     0.078019589 -0.107218729  0.040958362
     6.951763734  4.663364349 -1.034556772     0.078019589  0.107218729  0.040958362

 POSITION                                       TOTAL-FORCE (eV/Angst)
 -----------------------------------------------------------------------------------
      6.95176     -0.00000     -1.03456         0.000000     -0.000000     -0.000000
      0.35551     -1.77238      5.81948        -0.002365      0.002320     -0.000879
      8.65220     -1.77238      1.43721         0.002365      0.002320      0.000879
      3.83403      1.62436      5.78569         0.003403      0.000420     -0.003258
      5.17367     -1.62436      1.47100        -0.003403     -0.000420      0.003258
     -0.60892     -0.00000      2.68959        -0.000590     -0.000000      0.000449
      3.83403     -1.62436      5.78569         0.003403     -0.000420     -0.003258
      0.35551      1.77238      5.81948        -0.002365     -0.002320     -0.000879
      8.65220      1.77238      1.43721         0.002365     -0.002320      0.000879
      6.29350     -0.00000      7.45719        -0.000727     -0.000000      0.001016
      5.17367      1.62436      1.47100        -0.003403      0.000420      0.003258
      9.61663     -0.00000      4.56711         0.000590     -0.000000     -0.000449
      2.71421     -0.00000     -0.20049         0.000727      0.000000     -0.001016
      6.95176     -2.85875     -1.03456         0.000000      0.000935     -0.000000
      6.48012     -0.00000      3.98745        -0.001849     -0.000000      0.005808
      2.52759     -0.00000      3.26925         0.001849      0.000000     -0.005808
      6.95176      2.85875     -1.03456         0.000000     -0.000935      0.000000
 -----------------------------------------------------------------------------------
    total drift:                                0.000000      0.000000     -0.000000
```

Step 10:

```
point 1
DAV:  16    -0.348586840655E+03   -0.42844E-06   -0.37778E-06 13048   0.192E-02
   1 F= -.34858684E+03 E0= -.34858684E+03  d E =0.000000E+00
  in kB     -29.79320    -6.05754   -85.88795    -0.00000     0.00000    42.79166
  largest force 159.1 meV/Å
point 2
DAV:  15    -0.348680751590E+03   -0.78138E-06   -0.72988E-06 14272   0.267E-02
   1 F= -.34868075E+03 E0= -.34868075E+03  d E =0.000000E+00
  in kB     -20.65054    -1.25891   -75.73813    -0.00000     0.00000    40.40604
  largest force 122.2 meV/Å
point 3
DAV:  15    -0.348756568471E+03   -0.84970E-06   -0.71444E-06 14152   0.263E-02
   1 F= -.34875657E+03 E0= -.34875657E+03  d E =0.000000E+00
  in kB     -15.09531     2.88357   -64.86422    -0.00000     0.00000    36.02234
  largest force 225.8 meV/Å
point 4
DAV:  16    -0.348843059810E+03   -0.44171E-06   -0.48970E-06 13928   0.211E-02
   1 F= -.34884306E+03 E0= -.34884306E+03  d E =0.000000E+00
  in kB      -9.70493     8.24436   -52.73896    -0.00000     0.00000    29.80777
  largest force 367.6 meV/Å
point 5
DAV:  16    -0.348960042758E+03   -0.74692E-06   -0.69440E-06 13752   0.246E-02
   1 F= -.34896004E+03 E0= -.34896004E+03  d E =0.000000E+00
  in kB      -8.75825    11.43799   -50.15909    -0.00000     0.00000    23.60348
  largest force 395.4 meV/Å
point 6
DAV:  17    -0.349263121751E+03   -0.51529E-06   -0.52023E-06 13720   0.174E-02
   1 F= -.34926312E+03 E0= -.34926312E+03  d E =0.000000E+00
  in kB     -15.49390     2.53189   -50.04460    -0.00000     0.00000    18.31738
  largest force 451.2 meV/Å
point 7
DAV:  18    -0.349734844226E+03   -0.45675E-06   -0.46991E-06 13528   0.193E-02
   1 F= -.34973484E+03 E0= -.34973484E+03  d E =0.000000E+00
  in kB     -27.34646   -10.02066   -52.60539    -0.00000     0.00000    14.53766
  largest force 435.9 meV/Å
point 8
DAV:  18    -0.350288638996E+03   -0.61066E-06   -0.69493E-06 13720   0.183E-02
   1 F= -.35028864E+03 E0= -.35028864E+03  d E =0.000000E+00
  in kB     -32.60354   -16.05745   -48.56167    -0.00000     0.00000    10.90105
  largest force 515.7 meV/Å
point 9
DAV:  18    -0.350821157093E+03   -0.57753E-06   -0.40470E-06 13280   0.184E-02
   1 F= -.35082116E+03 E0= -.35082116E+03  d E =0.000000E+00
  in kB     -25.99641   -15.28177   -41.45959    -0.00000     0.00000    11.20973
  largest force 913.9 meV/Å
point 10
DAV:  18    -0.351423887643E+03   -0.46789E-06   -0.28797E-06 13264   0.178E-02
   1 F= -.35142389E+03 E0= -.35142389E+03  d E =0.000000E+00
  in kB     -10.77011    -1.96033   -29.38786    -0.00000     0.00000    13.32775
  largest force 970.3 meV/Å
point 11
DAV:  18    -0.352104994901E+03   -0.65583E-06   -0.68743E-06 13504   0.177E-02
   1 F= -.35210499E+03 E0= -.35210499E+03  d E =0.000000E+00
  in kB      -8.93483     5.92457   -30.27667    -0.00000     0.00000    11.09195
  largest force 587.4 meV/Å
point 12
DAV:  19    -0.352645586500E+03   -0.41827E-06   -0.45936E-06 13200   0.172E-02
   1 F= -.35264559E+03 E0= -.35264559E+03  d E =0.000000E+00
  in kB      -9.46056     5.39952   -27.07297    -0.00000     0.00000    11.50980
  largest force 422.3 meV/Å
point 13
DAV:  18    -0.352706695993E+03   -0.52811E-06   -0.55612E-06 13456   0.171E-02
   1 F= -.35270670E+03 E0= -.35270670E+03  d E =0.000000E+00
  in kB      -6.93620    -7.13047   -22.58603    -0.00000     0.00000    16.22255
  largest force 626.2 meV/Å
point 14
DAV:  16    -0.352834255694E+03   -0.73954E-06   -0.67363E-06 13584   0.193E-02
   1 F= -.35283426E+03 E0= -.35283426E+03  d E =0.000000E+00
  in kB      -8.42346     1.57467   -25.48327    -0.00000     0.00000    13.09836
  largest force 225.3 meV/Å
point 15
DAV:  17    -0.352719101977E+03   -0.59079E-06   -0.49621E-06 13192   0.180E-02
   1 F= -.35271910E+03 E0= -.35271910E+03  d E =0.000000E+00
  in kB     -16.61144    -0.33503   -13.62350    -0.00000     0.00000    17.26830
  largest force 709.5 meV/Å
point 16
DAV:  16    -0.352843727171E+03   -0.55281E-06   -0.56007E-06 13488   0.162E-02
   1 F= -.35284373E+03 E0= -.35284373E+03  d E =0.000000E+00
  in kB      -9.59044    -1.57472   -23.90268    -0.00000     0.00000    12.38210
  largest force 269.6 meV/Å
point 17
DAV:  21    -0.352843730870E+03   -0.45053E-06   -0.57912E-07 12255   0.107E-02
   1 F= -.35284373E+03 E0= -.35284373E+03  d E =0.000000E+00
  in kB      -9.70055    -1.67149   -23.98296    -0.00000    -0.00000    12.37255
  largest force 269.2 meV/Å
point 18
DAV:  10    -0.352852577228E+03   -0.28100E-06   -0.10052E-06 14220   0.144E-02
   1 F= -.35285258E+03 E0= -.35285258E+03  d E =0.000000E+00
  in kB      -6.02168    -0.25069   -23.37619     0.00000    -0.00000    12.79937
  largest force 28.1 meV/Å
point 19
DAV:  11    -0.352852194827E+03   -0.17506E-06   -0.76742E-07 13785   0.118E-02
   1 F= -.35285219E+03 E0= -.35285219E+03  d E =0.000000E+00
  in kB      -7.78552     0.38481   -24.53048     0.00000    -0.00000    12.47690
  largest force 57.9 meV/Å
point 20
DAV:  10    -0.352852577312E+03    0.55865E-07   -0.74030E-07 14310   0.121E-02
   1 F= -.35285258E+03 E0= -.35285258E+03  d E =0.000000E+00
  in kB      -6.02984    -0.25557   -23.38475     0.00000    -0.00000    12.80051
  largest force 28.2 meV/Å
```

The last point's cell, positions and forces are:

```
  volume of cell :      518.30
      direct lattice vectors                 reciprocal lattice vectors
    -5.989422787 -0.000000000  9.061240468     0.032526608 -0.000000000  0.131860048
     7.070794301 -4.832739798 -1.744189825     0.084489490 -0.103460981  0.055847020
     7.070794301  4.832739798 -1.744189825     0.084489490  0.103460981  0.055847020

 POSITION                                       TOTAL-FORCE (eV/Angst)
 -----------------------------------------------------------------------------------
      7.07079      0.00000     -1.74419        -0.000000     -0.000000     -0.000000
     -1.24339     -1.77520      5.72474         0.010900      0.001167      0.025930
      9.39555     -1.77520     -0.15188        -0.010900      0.001167     -0.025930
      2.57282      1.64824      5.03394         0.009430     -0.002071      0.002729
      5.57935     -1.64824      0.53892        -0.009430      0.002071     -0.002729
      0.08584      0.00000      2.82919        -0.001896     -0.000000     -0.012930
      2.57282     -1.64824      5.03394         0.009430      0.002071      0.002729
     -1.24339      1.77520      5.72474         0.010900     -0.001167      0.025930
      9.39555      1.77520     -0.15188        -0.010900     -0.001167     -0.025930
     11.49945      0.00000     -2.52967        -0.002698     -0.000000      0.004508
      5.57935      1.64824      0.53892        -0.009430     -0.002071     -0.002729
      8.06632      0.00000      2.74368         0.001896      0.000000      0.012930
     -3.34728      0.00000      8.10253         0.002698      0.000000     -0.004508
      7.07079     -3.20869     -1.74419        -0.000000     -0.011661     -0.000000
      5.19343      0.00000      3.55983        -0.003399     -0.000000     -0.005715
      2.95873      0.00000      2.01303         0.003399      0.000000      0.005715
      7.07079      3.20869     -1.74419         0.000000      0.011661      0.000000
 -----------------------------------------------------------------------------------
    total drift:                                0.000000     -0.000000     -0.000000
```

The table follows the longest of each kind of bond that the unstrained crystal has, which are the contacts within 1.2 times an atom's nearest distance and under 1 Å longer than the sum of the covalent radii. Together, the steps are:

| strain (%) | stress (GPa) | energy (meV/atom) | volume (Å³/atom) | space group | longest Sn–Sn (Å) | longest Sn–Y (Å) | longest Sn–Zn (Å) | longest Y–Y (Å) | longest Y–Zn (Å) |
| --- | --- | --- | --- | --- | --- | --- | --- | --- | --- |
| 0.00 | 0.004 | 0.00 | 28.784 | C2/m | 3.111 | 3.430 | 3.331 | 3.749 | 3.275 |
| 3.00 | 2.263 | 6.13 | 29.152 | C2/m | 3.116 | 3.420 | 3.288 | 3.754 | 3.267 |
| 6.09 | 4.201 | 23.73 | 29.528 | C2/m | 3.118 | 3.410 | 3.252 | 3.788 | 3.264 |
| 9.28 | 5.884 | 51.36 | 29.914 | C2/m | 3.129 | 3.394 | 3.220 | 3.823 | 3.279 |
| 12.57 | 7.296 | 88.07 | 30.308 | C2/m | 3.156 | 3.400 | 3.182 | 3.863 | 3.307 |
| 15.95 | 8.315 | 132.31 | 30.672 | C2/m | 3.192 | 3.453 | 3.137 | 4.028 | 3.336 |
| 19.44 | 8.864 | 181.26 | 30.984 | C2/m | 3.287 | 3.501 | 3.065 | 4.249 | 3.374 |
| 23.04 | 9.443 | 233.80 | 31.405 | C2/m | 3.411 | 3.550 | 2.982 | 4.511 | 3.420 |
| 26.73 | 10.007 | 290.69 | 31.994 | C2/m | 3.504 | 3.621 | 2.917 | 4.860 | 3.458 |
| 30.50 | 9.901 | 350.68 | 32.789 | C2/m | 3.609 | 3.790 | 2.859 | 5.395 | 3.485 |
| 34.14 | 2.977 | 163.69 | 30.488 | C2/m | 3.248 | 5.881 | 3.209 | 7.038 | 3.330 |

In the relaxed steps the other five stresses stay within 0.124 GPa of the unstrained cell's. The first step's rise in stress over its strain is 75.4 GPa, where the elastic tensor, calculated separately, gives 77.4 for a very small one. The work of a step is the mean of stress times volume at its two ends, times its logarithmic strain, summed over the components. Up to step 8 that comes to 290.2 meV per atom, against a rise in energy of 290.7.

The highest stress is 10.01 GPa, at step 8, so the peak lies at a strain between 23.0 and 30.5%. The curve doesn't bend steadily downwards before it, so the steps set no upper limit, and the strength is at least that. At step 9 the bond that has stretched most in proportion, which need not be the longest, is Y–Y, from 3.45 Å at rest to 5.39. By the last relaxed step a new bond has formed, Sn–Sn, from 4.60 Å at rest to 2.72, so the structure is rearranging and not only stretching. A contact that was no bond at rest counts as a new one once it comes from beyond 1.25 to within 1.15 times its atom's nearest distance at rest, or from beyond 1.5 to within 1.2, if it is then under 1 Å longer than the sum of the covalent radii.

### The pull along [1 0 0]

In Cartesian axes the pull is along (1.00, 0.00, 0.00). Each step adds a strain of 3% to the last cell.

Step 1:

```
point 1
DAV:  14    -0.355529873300E+03   -0.29686E-06   -0.43720E-06 13312   0.212E-02
   1 F= -.35552987E+03 E0= -.35552987E+03  d E =0.000000E+00
  in kB     -19.87750    -1.31560     2.36340    -0.00000     0.00000    -1.18233
  largest force 68.2 meV/Å
point 2
DAV:  12    -0.355536312047E+03   -0.13075E-06   -0.48692E-06 13888   0.245E-02
   1 F= -.35553631E+03 E0= -.35553631E+03  d E =0.000000E+00
  in kB     -22.65945     0.22510    -1.63943     0.00000    -0.00000     0.31851
  largest force 34.2 meV/Å
point 3
DAV:  10    -0.355538063509E+03   -0.39996E-06   -0.22178E-06 12880   0.228E-02
   1 F= -.35553806E+03 E0= -.35553806E+03  d E =0.000000E+00
  in kB     -21.88306    -0.60084    -0.44696     0.00000    -0.00000     0.03578
  largest force 3.2 meV/Å
```

The last point's cell, positions and forces are:

```
  volume of cell :      495.02
      direct lattice vectors                 reciprocal lattice vectors
    -3.993146096  0.000000000  6.994880174    -0.000123846 -0.000000000  0.142891006
     7.286550054 -4.853740650  0.006315373     0.068585645 -0.103013333  0.039153280
     7.286550054  4.853740650  0.006315373     0.068585645  0.103013333  0.039153280

 POSITION                                       TOTAL-FORCE (eV/Angst)
 -----------------------------------------------------------------------------------
      7.28655      0.00000      0.00632        -0.000000      0.000000     -0.000000
      1.28903     -1.83307      5.15226        -0.001694     -0.001675     -0.000453
      9.29092     -1.83307      1.85525         0.001694     -0.001675      0.000453
      5.15411      1.70028      5.17495        -0.003176     -0.000422      0.000008
      5.42585     -1.70028      1.83256         0.003176      0.000422     -0.000008
     -0.39883      0.00000      2.78941        -0.001654     -0.000000     -0.002666
      5.15411     -1.70028      5.17495        -0.003176      0.000422      0.000008
      1.28903      1.83307      5.15226        -0.001694      0.001675     -0.000453
      9.29092      1.83307      1.85525         0.001694      0.001675      0.000453
     11.77840     -0.00000      0.13639         0.000638      0.000000      0.000435
      5.42585      1.70028      1.83256         0.003176     -0.000422     -0.000008
     10.97879      0.00000      4.21810         0.001654      0.000000      0.002666
     -1.19844      0.00000      6.87112        -0.000638     -0.000000     -0.000435
      7.28655     -3.30138      0.00632        -0.000000      0.000142      0.000000
      7.61712      0.00000      3.87103        -0.001879     -0.000000     -0.000273
      2.96284      0.00000      3.13648         0.001879      0.000000      0.000273
      7.28655      3.30138      0.00632        -0.000000     -0.000142     -0.000000
 -----------------------------------------------------------------------------------
    total drift:                               -0.000000      0.000000     -0.000000
```

Step 2:

```
point 1
DAV:  15    -0.355243531281E+03   -0.65367E-06   -0.58555E-06 12688   0.190E-02
   1 F= -.35524353E+03 E0= -.35524353E+03  d E =0.000000E+00
  in kB     -40.94106    -1.21134     1.90474     0.00000     0.00000    -0.92431
  largest force 60.4 meV/Å
point 2
DAV:  11    -0.355247024532E+03   -0.32876E-06   -0.47325E-06 13992   0.232E-02
   1 F= -.35524702E+03 E0= -.35524702E+03  d E =0.000000E+00
  in kB     -42.19359    -0.08047    -1.29241     0.00000     0.00000     0.32077
  largest force 20.2 meV/Å
point 3
DAV:   9    -0.355247783871E+03   -0.50134E-06   -0.22194E-06 13120   0.188E-02
   1 F= -.35524778E+03 E0= -.35524778E+03  d E =0.000000E+00
  in kB     -41.78601    -0.57316    -0.45317     0.00000    -0.00000     0.00553
  largest force 4.1 meV/Å
```

The last point's cell, positions and forces are:

```
  volume of cell :      501.20
      direct lattice vectors                 reciprocal lattice vectors
    -4.107041774  0.000000000  6.937342100    -0.000239674 -0.000000000  0.144005533
     7.505114241 -4.808458245  0.012491063     0.066555659 -0.103983434  0.039402248
     7.505114241  4.808458245  0.012491063     0.066555659  0.103983434  0.039402248

 POSITION                                       TOTAL-FORCE (eV/Angst)
 -----------------------------------------------------------------------------------
      7.50511     -0.00000      0.01249        -0.000000     -0.000000     -0.000000
      1.32885     -1.81533      5.13443        -0.001178     -0.001709     -0.000329
      9.57434     -1.81533      1.82790         0.001178     -0.001709      0.000329
      5.32759      1.68139      5.14243        -0.001038      0.002665      0.001376
      5.57560     -1.68139      1.81990         0.001038     -0.002665     -0.001376
     -0.41787      0.00000      2.80075         0.001316     -0.000000     -0.000214
      5.32759     -1.68139      5.14243        -0.001038     -0.002665      0.001376
      1.32885      1.81533      5.13443        -0.001178      0.001709     -0.000329
      9.57434      1.81533      1.82790         0.001178      0.001709      0.000329
     12.15841     -0.00000      0.16363         0.000928     -0.000000      0.001418
      5.57560      1.68139      1.81990         0.001038      0.002665     -0.001376
     11.32106     -0.00000      4.16157        -0.001316      0.000000      0.000214
     -1.25522      0.00000      6.79869        -0.000928     -0.000000     -0.001418
      7.50511     -3.25731      0.01249        -0.000000      0.000700     -0.000000
      7.83330     -0.00000      3.82048        -0.000572      0.000000      0.004020
      3.06989      0.00000      3.14185         0.000572     -0.000000     -0.004020
      7.50511      3.25731      0.01249        -0.000000     -0.000700     -0.000000
 -----------------------------------------------------------------------------------
    total drift:                               -0.000000     -0.000000     -0.000000
```

Step 3:

```
point 1
DAV:  15    -0.354780342161E+03   -0.60757E-06   -0.51079E-06 12712   0.169E-02
   1 F= -.35478034E+03 E0= -.35478034E+03  d E =0.000000E+00
  in kB     -56.75841    -0.14365     1.28871     0.00000    -0.00000    -0.79715
  largest force 51.5 meV/Å
point 2
DAV:  11    -0.354783088588E+03   -0.44114E-06   -0.52155E-06 14248   0.252E-02
   1 F= -.35478309E+03 E0= -.35478309E+03  d E =0.000000E+00
  in kB     -58.79650     0.02282    -1.12639     0.00000     0.00000     0.50551
  largest force 21.4 meV/Å
point 3
DAV:   8    -0.354783870007E+03   -0.45654E-06   -0.54495E-06 15088   0.240E-02
   1 F= -.35478387E+03 E0= -.35478387E+03  d E =0.000000E+00
  in kB     -58.37681    -0.56585    -0.47520     0.00000     0.00000     0.02388
  largest force 4.5 meV/Å
```

The last point's cell, positions and forces are:

```
  volume of cell :      507.36
      direct lattice vectors                 reciprocal lattice vectors
    -4.217207304 -0.000000000  6.881450002    -0.000503841  0.000000000  0.145009438
     7.730242004 -4.758752154  0.026859030     0.064543594 -0.105069561  0.039554704
     7.730242004  4.758752154  0.026859030     0.064543594  0.105069561  0.039554704

 POSITION                                       TOTAL-FORCE (eV/Angst)
 -----------------------------------------------------------------------------------
      7.73024     -0.00000      0.02686        -0.000000      0.000000     -0.000000
      1.37905     -1.79494      5.12042        -0.000692     -0.000868     -0.000708
      9.86422     -1.79494      1.81474         0.000692     -0.000868      0.000708
      5.51052      1.66283      5.11929        -0.000828      0.000604      0.001096
      5.73276     -1.66283      1.81588         0.000828     -0.000604     -0.001096
     -0.43887     -0.00000      2.81271         0.000532      0.000000     -0.001591
      5.51052     -1.66283      5.11929        -0.000828     -0.000604      0.001096
      1.37905      1.79494      5.12042        -0.000692      0.000868     -0.000708
      9.86422      1.79494      1.81474         0.000692      0.000868      0.000708
     12.54206     -0.00000      0.20155         0.001739     -0.000000     -0.000164
      5.73276      1.66283      1.81588         0.000828      0.000604     -0.001096
     11.68215     -0.00000      4.12246        -0.000532     -0.000000      0.001591
     -1.29878     -0.00000      6.73361        -0.001739      0.000000      0.000164
      7.73024     -3.20974      0.02686         0.000000      0.001560     -0.000000
      8.04971     -0.00000      3.78036         0.002067     -0.000000      0.003981
      3.19357     -0.00000      3.15481        -0.002067      0.000000     -0.003981
      7.73024      3.20974      0.02686         0.000000     -0.001560      0.000000
 -----------------------------------------------------------------------------------
    total drift:                               -0.000000     -0.000000      0.000000
```

Step 4:

```
point 1
DAV:  16    -0.354172953067E+03   -0.54255E-06   -0.48794E-06 12656   0.168E-02
   1 F= -.35417295E+03 E0= -.35417295E+03  d E =0.000000E+00
  in kB     -70.30258     0.44445     0.63774    -0.00000     0.00000    -0.63326
  largest force 35.4 meV/Å
point 2
DAV:  10    -0.354174866928E+03    0.33942E-08   -0.78312E-06 15000   0.295E-02
   1 F= -.35417487E+03 E0= -.35417487E+03  d E =0.000000E+00
  in kB     -71.32372    -0.50899    -0.71148     0.00000    -0.00000     0.22921
  largest force 17.0 meV/Å
point 3
DAV:   8    -0.354175047694E+03   -0.71923E-06   -0.28965E-06 13424   0.223E-02
   1 F= -.35417505E+03 E0= -.35417505E+03  d E =0.000000E+00
  in kB     -71.01598    -0.47238    -0.40919     0.00000    -0.00000    -0.00060
  largest force 6.3 meV/Å
```

The last point's cell, positions and forces are:

```
  volume of cell :      513.22
      direct lattice vectors                 reciprocal lattice vectors
    -4.327615847  0.000000000  6.824323927    -0.000829279 -0.000000000  0.146008778
     7.962161944 -4.705701278  0.045222298     0.062571649 -0.106254088  0.039679544
     7.962161944  4.705701278  0.045222298     0.062571649  0.106254088  0.039679544

 POSITION                                       TOTAL-FORCE (eV/Angst)
 -----------------------------------------------------------------------------------
      7.96216      0.00000      0.04522         0.000000      0.000000      0.000000
      1.44144     -1.77257      5.10149        -0.001453     -0.000029     -0.001216
     10.15527     -1.77257      1.81327         0.001453     -0.000029      0.001216
      5.69982      1.64446      5.10060        -0.005967     -0.002051     -0.000320
      5.89689     -1.64446      1.81417         0.005967      0.002051      0.000320
     -0.47254      0.00000      2.82646        -0.000388     -0.000000     -0.002490
      5.69982     -1.64446      5.10060        -0.005967      0.002051     -0.000320
      1.44144      1.77257      5.10149        -0.001453      0.000029     -0.001216
     10.15527      1.77257      1.81327         0.001453      0.000029      0.001216
     12.92475     -0.00000      0.25130         0.001118      0.000000      0.003079
      5.89689      1.64446      1.81417         0.005967     -0.002051      0.000320
     12.06925      0.00000      4.08831         0.000388      0.000000      0.002490
     -1.32804      0.00000      6.66347        -0.001118     -0.000000     -0.003079
      7.96216     -3.16080      0.04522         0.000000      0.000776      0.000000
      8.26161     -0.00000      3.74447        -0.000385      0.000000      0.002538
      3.33509      0.00000      3.17030         0.000385     -0.000000     -0.002538
      7.96216      3.16080      0.04522         0.000000     -0.000776     -0.000000
 -----------------------------------------------------------------------------------
    total drift:                               -0.000000     -0.000000      0.000000
```

Step 5:

```
point 1
DAV:  16    -0.353464471817E+03   -0.67996E-06   -0.61587E-06 12712   0.182E-02
   1 F= -.35346447E+03 E0= -.35346447E+03  d E =0.000000E+00
  in kB     -78.03489    -1.18307     0.16338    -0.00000    -0.00000    -0.13432
  largest force 66.2 meV/Å
point 2
DAV:  10    -0.353468044171E+03   -0.63606E-06   -0.83293E-06 14120   0.312E-02
   1 F= -.35346804E+03 E0= -.35346804E+03  d E =0.000000E+00
  in kB     -77.87169    -0.34568    -0.62000     0.00000    -0.00000     0.17298
  largest force 19.4 meV/Å
point 3
DAV:   8    -0.353468268125E+03   -0.75069E-06   -0.40596E-06 13896   0.262E-02
   1 F= -.35346827E+03 E0= -.35346827E+03  d E =0.000000E+00
  in kB     -77.51975    -0.51284    -0.40170    -0.00000    -0.00000    -0.07221
  largest force 7.0 meV/Å
```

The last point's cell, positions and forces are:

```
  volume of cell :      518.19
      direct lattice vectors                 reciprocal lattice vectors
    -4.439498277  0.000000000  6.767305759    -0.001191540 -0.000000000  0.146987619
     8.201123548 -4.643754979  0.066481586     0.060644749 -0.107671486  0.039784261
     8.201123548  4.643754979  0.066481586     0.060644749  0.107671486  0.039784261

 POSITION                                       TOTAL-FORCE (eV/Angst)
 -----------------------------------------------------------------------------------
      8.20112      0.00000      0.06648         0.000000      0.000000      0.000000
      1.52057     -1.74692      5.07836        -0.001596     -0.000669     -0.000951
     10.44217     -1.74692      1.82191         0.001596     -0.000669      0.000951
      5.88806      1.62302      5.08546        -0.006464     -0.002713     -0.000468
      6.07469     -1.62302      1.81481         0.006464      0.002713      0.000468
     -0.52301      0.00000      2.84643         0.001663     -0.000000     -0.003311
      5.88806     -1.62302      5.08546        -0.006464      0.002713     -0.000468
      1.52057      1.74692      5.07836        -0.001596      0.000669     -0.000951
     10.44217      1.74692      1.82191         0.001596      0.000669      0.000951
     13.29301     -0.00000      0.31995         0.004004      0.000000      0.001228
      6.07469      1.62302      1.81481         0.006464     -0.002713      0.000468
     12.48576      0.00000      4.05384        -0.001663      0.000000      0.003311
     -1.33027      0.00000      6.58032        -0.004004     -0.000000     -0.001228
      8.20112     -3.10986      0.06648         0.000000      0.000416      0.000000
      8.46327      0.00000      3.71215         0.002229      0.000000      0.004527
      3.49948      0.00000      3.18812        -0.002229     -0.000000     -0.004527
      8.20112      3.10986      0.06648         0.000000     -0.000416     -0.000000
 -----------------------------------------------------------------------------------
    total drift:                                0.000000      0.000000     -0.000000
```

Step 6:

```
point 1
DAV:  16    -0.352697974794E+03   -0.70222E-06   -0.57672E-06 12616   0.173E-02
   1 F= -.35269797E+03 E0= -.35269797E+03  d E =0.000000E+00
  in kB     -82.43749     0.30838    -0.50620     0.00000     0.00000    -0.38878
  largest force 76.9 meV/Å
point 2
DAV:  11    -0.352702363066E+03   -0.69091E-06   -0.84993E-06 14248   0.230E-02
   1 F= -.35270236E+03 E0= -.35270236E+03  d E =0.000000E+00
  in kB     -82.72259    -0.75795    -0.39384    -0.00000     0.00000     0.16437
  largest force 31.3 meV/Å
point 3
DAV:   9    -0.352702798313E+03   -0.39129E-06   -0.21226E-06 13344   0.208E-02
   1 F= -.35270280E+03 E0= -.35270280E+03  d E =0.000000E+00
  in kB     -82.32126    -0.54332    -0.42052     0.00000     0.00000    -0.05023
  largest force 6.2 meV/Å
```

The last point's cell, positions and forces are:

```
  volume of cell :      523.17
      direct lattice vectors                 reciprocal lattice vectors
    -4.559111209 -0.000000000  6.717506216    -0.001452856  0.000000000  0.147878727
     8.447263563 -4.579376391  0.082991373     0.058798702 -0.109185172  0.039906152
     8.447263563  4.579376391  0.082991373     0.058798702  0.109185172  0.039906152

 POSITION                                       TOTAL-FORCE (eV/Angst)
 -----------------------------------------------------------------------------------
      8.44726      0.00000      0.08299         0.000000      0.000000     -0.000000
      1.61004     -1.72579      5.04892         0.001345     -0.000391     -0.000664
     10.72538     -1.72579      1.83457        -0.001345     -0.000391      0.000664
      6.08940      1.60267      5.07545        -0.005660     -0.002254     -0.001040
      6.24602     -1.60267      1.80804         0.005660      0.002254      0.001040
     -0.58287     -0.00000      2.85379         0.000373      0.000000     -0.000627
      6.08940     -1.60267      5.07545        -0.005660      0.002254     -0.001040
      1.61004      1.72579      5.04892         0.001345      0.000391     -0.000664
     10.72538      1.72579      1.83457        -0.001345      0.000391      0.000664
     13.64316      0.00000      0.37291         0.003090      0.000000     -0.001635
      6.24602      1.60267      1.80804         0.005660     -0.002254      0.001040
     12.91829     -0.00000      4.02970        -0.000373     -0.000000      0.000627
     -1.30775     -0.00000      6.51058        -0.003090     -0.000000      0.001635
      8.44726     -3.05391      0.08299        -0.000000     -0.000887      0.000000
      8.66969     -0.00000      3.68270         0.000154     -0.000000      0.002260
      3.66573     -0.00000      3.20079        -0.000154      0.000000     -0.002260
      8.44726      3.05391      0.08299        -0.000000      0.000887     -0.000000
 -----------------------------------------------------------------------------------
    total drift:                               -0.000000     -0.000000     -0.000000
```

Step 7:

```
point 1
DAV:  17    -0.351893873627E+03   -0.46255E-06   -0.43572E-06 12448   0.153E-02
   1 F= -.35189387E+03 E0= -.35189387E+03  d E =0.000000E+00
  in kB     -84.54728    -2.64574     0.59623     0.00000     0.00000    -1.02693
  largest force 97.6 meV/Å
point 2
DAV:  12    -0.351901863096E+03   -0.79739E-06   -0.84629E-06 13824   0.265E-02
   1 F= -.35190186E+03 E0= -.35190186E+03  d E =0.000000E+00
  in kB     -83.56953    -0.50595    -0.57080    -0.00000     0.00000     0.41237
  largest force 43.7 meV/Å
point 3
DAV:  10    -0.351903027737E+03   -0.43362E-06   -0.40096E-06 13936   0.230E-02
   1 F= -.35190303E+03 E0= -.35190303E+03  d E =0.000000E+00
  in kB     -82.91259    -0.51566    -0.40875     0.00000     0.00000     0.03011
  largest force 9.4 meV/Å
point 4
DAV:   8    -0.351903117407E+03    0.20492E-06   -0.31852E-06 14016   0.231E-02
   1 F= -.35190312E+03 E0= -.35190312E+03  d E =0.000000E+00
  in kB     -83.08485    -0.45832    -0.47045     0.00000     0.00000    -0.03452
  largest force 6.6 meV/Å
```

The last point's cell, positions and forces are:

```
  volume of cell :      526.95
      direct lattice vectors                 reciprocal lattice vectors
    -4.689379549 -0.000000000  6.687230179    -0.001554121  0.000000000  0.148448926
     8.700742199 -4.495300301  0.091088602     0.057047555 -0.111227274  0.040004251
     8.700742199  4.495300301  0.091088602     0.057047555  0.111227274  0.040004251

 POSITION                                       TOTAL-FORCE (eV/Angst)
 -----------------------------------------------------------------------------------
      8.70074      0.00000      0.09109        -0.000000     -0.000000     -0.000000
      1.70948     -1.70747      5.02388        -0.001972     -0.001257     -0.000236
     11.00262     -1.70747      1.84553         0.001972     -0.001257      0.000236
      6.30573      1.58048      5.07500         0.006176      0.002297      0.000852
      6.40637     -1.58048      1.79441        -0.006176     -0.002297     -0.000852
     -0.64861     -0.00000      2.86071        -0.000026     -0.000000      0.000776
      6.30573     -1.58048      5.07500         0.006176     -0.002297      0.000852
      1.70948      1.70747      5.02388        -0.001972      0.001257     -0.000236
     11.00262      1.70747      1.84553         0.001972      0.001257      0.000236
     13.94159     -0.00000      0.38850        -0.002945      0.000000     -0.002266
      6.40637      1.58048      1.79441        -0.006176      0.002297     -0.000852
     13.36072     -0.00000      4.00870         0.000026      0.000000     -0.000776
     -1.22949     -0.00000      6.48091         0.002945     -0.000000      0.002266
      8.70074     -2.98459      0.09109        -0.000000      0.000105     -0.000000
      8.87647     -0.00000      3.65283         0.001309      0.000000     -0.003488
      3.83563     -0.00000      3.21657        -0.001309     -0.000000      0.003488
      8.70074      2.98459      0.09109        -0.000000     -0.000105      0.000000
 -----------------------------------------------------------------------------------
    total drift:                                0.000000      0.000000     -0.000000
```

Step 8:

```
point 1
DAV:  17    -0.351099887059E+03   -0.65453E-06   -0.58895E-06 12944   0.171E-02
   1 F= -.35109989E+03 E0= -.35109989E+03  d E =0.000000E+00
  in kB     -81.85890    -0.81792     1.06873     0.00000     0.00000    -0.61145
  largest force 59.1 meV/Å
point 2
DAV:  12    -0.351103431773E+03   -0.50257E-06   -0.48703E-06 13768   0.215E-02
   1 F= -.35110343E+03 E0= -.35110343E+03  d E =0.000000E+00
  in kB     -80.72700    -0.46842    -0.98759     0.00000    -0.00000     0.05500
  largest force 33.6 meV/Å
point 3
DAV:   9    -0.351104237275E+03    0.19909E-06   -0.84665E-06 15224   0.288E-02
   1 F= -.35110424E+03 E0= -.35110424E+03  d E =0.000000E+00
  in kB     -80.71683    -0.45579    -0.51889     0.00000    -0.00000    -0.00558
  largest force 4.8 meV/Å
```

The last point's cell, positions and forces are:

```
  volume of cell :      529.67
      direct lattice vectors                 reciprocal lattice vectors
    -4.819445320  0.000000000  6.654207114    -0.001745416 -0.000000000  0.149016712
     8.961887724 -4.403613681  0.104969583     0.055322500 -0.113543112  0.040068450
     8.961887724  4.403613681  0.104969583     0.055322500  0.113543112  0.040068450

 POSITION                                       TOTAL-FORCE (eV/Angst)
 -----------------------------------------------------------------------------------
      8.96189     -0.00000      0.10497         0.000000     -0.000000     -0.000000
      1.81836     -1.70038      5.00075         0.003680      0.001135     -0.002770
     11.28597     -1.70038      1.86340        -0.003680      0.001135      0.002770
      6.51639      1.56571      5.07861        -0.002156     -0.002462     -0.001448
      6.58794     -1.56571      1.78554         0.002156      0.002462      0.001448
     -0.68281      0.00000      2.86481         0.004333     -0.000000     -0.002051
      6.51639     -1.56571      5.07861        -0.002156      0.002462     -0.001448
      1.81836      1.70038      5.00075         0.003680     -0.001135     -0.002770
     11.28597      1.70038      1.86340        -0.003680     -0.001135      0.002770
     14.18239     -0.00000      0.38258         0.001180     -0.000000     -0.001377
      6.58794      1.56571      1.78554         0.002156     -0.002462      0.001448
     13.78714      0.00000      3.99934        -0.004333      0.000000      0.002051
     -1.07806      0.00000      6.48157        -0.001180      0.000000      0.001377
      8.96189     -2.91632      0.10497         0.000000     -0.003795     -0.000000
      9.07747      0.00000      3.62634         0.001753     -0.000000     -0.000815
      4.02686      0.00000      3.23781        -0.001753      0.000000      0.000815
      8.96189      2.91632      0.10497         0.000000      0.003795      0.000000
 -----------------------------------------------------------------------------------
    total drift:                               -0.000000     -0.000000      0.000000
```

The table follows the longest of each kind of bond that the unstrained crystal has, which are the contacts within 1.2 times an atom's nearest distance and under 1 Å longer than the sum of the covalent radii. Together, the steps are:

| strain (%) | stress (GPa) | energy (meV/atom) | volume (Å³/atom) | space group | longest Sn–Sn (Å) | longest Sn–Y (Å) | longest Sn–Zn (Å) | longest Y–Y (Å) | longest Y–Zn (Å) |
| --- | --- | --- | --- | --- | --- | --- | --- | --- | --- |
| 0.00 | 0.000 | 0.00 | 28.784 | C2/m | 3.111 | 3.430 | 3.331 | 3.749 | 3.275 |
| 3.00 | 2.147 | 5.72 | 29.119 | C2/m | 3.105 | 3.442 | 3.301 | 3.703 | 3.286 |
| 6.09 | 4.138 | 22.80 | 29.483 | C2/m | 3.102 | 3.504 | 3.257 | 3.753 | 3.297 |
| 9.27 | 5.797 | 50.09 | 29.845 | C2/m | 3.098 | 3.649 | 3.210 | 3.827 | 3.312 |
| 12.55 | 7.062 | 85.90 | 30.190 | C2/m | 3.090 | 3.823 | 3.161 | 3.922 | 3.328 |
| 15.93 | 7.712 | 127.48 | 30.482 | C2/m | 3.068 | 4.037 | 3.110 | 4.040 | 3.340 |
| 19.41 | 8.193 | 172.50 | 30.775 | C2/m | 3.051 | 4.263 | 3.054 | 4.161 | 3.352 |
| 22.99 | 8.270 | 219.54 | 30.997 | C2/m | 3.021 | 4.498 | 2.985 | 4.279 | 3.360 |
| 26.68 | 8.033 | 266.54 | 31.157 | C2/m | 2.975 | 4.724 | 2.916 | 4.413 | 3.374 |

In the relaxed steps the other five stresses stay within 0.014 GPa of the unstrained cell's. The first step's rise in stress over its strain is 71.6 GPa, where the elastic tensor, calculated separately, gives 73.0 for a very small one. The work of a step is the mean of stress times volume at its two ends, times its logarithmic strain, summed over the components. Up to step 7 that comes to 218.6 meV per atom, against a rise in energy of 219.5.

The highest stress is 8.27 GPa, at step 7, so the peak lies at a strain between 19.4 and 26.7%. If the curve bends downwards, no step rises by more than the one before it, so the peak is at most 2 × 8.193 − 7.712 = 8.67 GPa. The strength is then 8.27 to 8.67 GPa. At step 8 the bond that has stretched most in proportion, which need not be the longest, is Sn–Y, from 3.28 Å at rest to 4.72. By the last relaxed step a new bond has formed, Y–Y, from 4.27 Å at rest to 3.64, so the structure is rearranging and not only stretching. A contact that was no bond at rest counts as a new one once it comes from beyond 1.25 to within 1.15 times its atom's nearest distance at rest, or from beyond 1.5 to within 1.2, if it is then under 1 Å longer than the sum of the covalent radii.

### The shear on (1 −1 0) along [0 0 1]

In Cartesian axes the plane's normal is (0.54, -0.79, 0.30), and the side that it faces slides along (-0.48, 0.00, 0.88). Each step adds a strain of 4% to the last cell.

Step 1:

```
point 1
DAV:  15    -0.355545561035E+03   -0.67130E-06   -0.32867E-06 20240   0.176E-02
   1 F= -.35554556E+03 E0= -.35554556E+03  d E =0.000000E+00
  in kB       5.03912     1.35201    -8.07261    -4.03830     7.69116    -4.04408
  largest force 109.5 meV/Å
point 2
DAV:  12    -0.355557333658E+03   -0.69640E-06   -0.72635E-06 22656   0.257E-02
   1 F= -.35555733E+03 E0= -.35555733E+03  d E =0.000000E+00
  in kB       6.79660    -1.36249    -6.89746    -4.86896     9.16063    -4.27855
  largest force 31.5 meV/Å
point 3
DAV:   8    -0.355558378167E+03   -0.61010E-06   -0.64362E-06 25704   0.222E-02
   1 F= -.35555838E+03 E0= -.35555838E+03  d E =0.000000E+00
  in kB       6.21608    -0.55065    -7.22112    -4.80226     8.67908    -4.17890
  largest force 5.3 meV/Å
```

The last point's cell, positions and forces are:

```
  volume of cell :      490.52
      direct lattice vectors                 reciprocal lattice vectors
    -3.880794311  0.010923625  7.105894638    -0.002606926  0.003730883  0.139298758
     6.917881887 -4.893752263  0.260536614     0.070750500 -0.102262725  0.038796693
     7.058530733  4.883936146  0.001289856     0.070898530  0.102276277  0.038563108

 POSITION                                       TOTAL-FORCE (eV/Angst)
 -----------------------------------------------------------------------------------
      6.98821     -0.00491      0.13091         0.000000      0.000000      0.000000
      1.19575     -1.83155      5.29834         0.000045      0.000915      0.001696
      8.85526     -1.85126      2.10912        -0.000071      0.001850     -0.001526
      4.91846      1.67071      5.36489         0.002147      0.000487      0.000368
      5.17716     -1.66960      2.00283        -0.002147     -0.000487     -0.000368
     -0.39708      0.05383      2.78404         0.002273      0.000752     -0.004772
      4.85695     -1.75517      5.39902        -0.001347      0.001992     -0.000125
      1.24036      1.85236      5.25860         0.000071     -0.001850      0.001526
      8.89987      1.83266      2.06938        -0.000045     -0.000915     -0.001696
     11.25057      0.00489      0.28950         0.000153      0.000980     -0.003057
      5.23867      1.75627      1.96870         0.001347     -0.001992      0.000125
     10.49270     -0.05273      4.58368        -0.002273     -0.000752      0.004772
     -1.15495     -0.00379      7.07823        -0.000153     -0.000980      0.003057
      3.05355     -3.32611      7.30340         0.000843     -0.002661     -0.000266
      7.29312     -0.02473      4.15212         0.002539      0.000207     -0.003347
      2.80250      0.02584      3.21561        -0.002539     -0.000207      0.003347
      7.04206      3.32722      0.06432        -0.000843      0.002661      0.000266
 -----------------------------------------------------------------------------------
    total drift:                               -0.000000     -0.000000      0.000000
```

Step 2:

```
point 1
DAV:  13    -0.355318705541E+03   -0.45268E-06   -0.75283E-06 22376   0.250E-02
   1 F= -.35531871E+03 E0= -.35531871E+03  d E =0.000000E+00
  in kB      11.70222    -0.09934   -12.82512    -9.67091    17.88618    -8.84270
  largest force 72.1 meV/Å
point 2
DAV:  10    -0.355321670294E+03   -0.80463E-06   -0.72829E-06 22568   0.268E-02
   1 F= -.35532167E+03 E0= -.35532167E+03  d E =0.000000E+00
  in kB      13.40513    -0.35582   -14.10293    -9.92080    17.74279    -8.68306
  largest force 26.6 meV/Å
point 3
DAV:   8    -0.355322393071E+03   -0.24993E-06   -0.51365E-06 22896   0.253E-02
   1 F= -.35532239E+03 E0= -.35532239E+03  d E =0.000000E+00
  in kB      12.99494    -0.46533   -13.89990    -9.70909    17.77594    -8.55321
  largest force 5.2 meV/Å
```

The last point's cell, positions and forces are:

```
  volume of cell :      492.33
      direct lattice vectors                 reciprocal lattice vectors
    -3.880300655  0.026743854  7.146673079    -0.005123841  0.007440084  0.137115406
     6.764559260 -4.910913484  0.519257002     0.070744138 -0.102079526  0.038792669
     7.033046002  4.873491409 -0.001626209     0.071315479  0.102287510  0.038338110

 POSITION                                       TOTAL-FORCE (eV/Angst)
 -----------------------------------------------------------------------------------
      6.89880     -0.01871      0.25882        -0.000000     -0.000000     -0.000000
      1.13080     -1.82279      5.42745         0.001896      0.002259     -0.001804
      8.70195     -1.87234      2.33242        -0.000915      0.000878      0.001475
      4.83537      1.63515      5.50022         0.000829      0.004390     -0.002666
      5.08193     -1.64583      2.16408        -0.000829     -0.004390      0.002666
     -0.41083      0.09715      2.78326        -0.000305     -0.000072     -0.000066
      4.72427     -1.79237      5.59034        -0.001205      0.002843     -0.000564
      1.21536      1.86166      5.33189         0.000915     -0.000878     -0.001475
      8.78651      1.81212      2.23685        -0.001896     -0.002259      0.001804
     11.09308     -0.00522      0.46468        -0.001584      0.000353     -0.001271
      5.19304      1.78169      2.07396         0.001205     -0.002843      0.000564
     10.32813     -0.10783      4.88104         0.000305      0.000072      0.000066
     -1.17577     -0.00546      7.19962         0.001584     -0.000353      0.001271
      2.91903     -3.32361      7.54222        -0.001062      0.000599     -0.001520
      7.18576     -0.05593      4.37306        -0.000091     -0.000365     -0.000967
      2.73154      0.04525      3.29124         0.000091      0.000365      0.000967
      6.99828      3.31293      0.12208         0.001062     -0.000599      0.001520
 -----------------------------------------------------------------------------------
    total drift:                                0.000000      0.000000      0.000000
```

Step 3:

```
point 1
DAV:  15    -0.354922251428E+03   -0.43598E-06   -0.52945E-06 21304   0.202E-02
   1 F= -.35492225E+03 E0= -.35492225E+03  d E =0.000000E+00
  in kB      19.17743    -0.39777   -19.54863   -14.79106    27.26853   -13.25851
  largest force 55.7 meV/Å
point 2
DAV:  10    -0.354926491123E+03   -0.64464E-06   -0.69497E-06 22496   0.229E-02
   1 F= -.35492649E+03 E0= -.35492649E+03  d E =0.000000E+00
  in kB      19.58299    -0.20380   -20.21677   -14.65821    26.59215   -12.75298
  largest force 14.3 meV/Å
point 3
DAV:   9    -0.354926875146E+03   -0.23923E-07   -0.29664E-06 22152   0.223E-02
   1 F= -.35492688E+03 E0= -.35492688E+03  d E =0.000000E+00
  in kB      19.42658    -0.40605   -20.44715   -14.42499    26.39879   -12.72469
  largest force 6.9 meV/Å
```

The last point's cell, positions and forces are:

```
  volume of cell :      494.89
      direct lattice vectors                 reciprocal lattice vectors
    -3.870916184  0.052040747  7.196065398    -0.007685867  0.011019147  0.134750750
     6.608793592 -4.944038559  0.781245353     0.070680314 -0.101659955  0.038755628
     6.990690754  4.860835542  0.001241244     0.071972436  0.102207905  0.037976349

 POSITION                                       TOTAL-FORCE (eV/Angst)
 -----------------------------------------------------------------------------------
      6.79974     -0.04160      0.39124        -0.000000     -0.000000      0.000000
      1.06961     -1.81982      5.57148         0.002385      0.005786     -0.002805
      8.54416     -1.90997      2.58324         0.001136      0.003374     -0.002088
      4.73234      1.60902      5.62959         0.002347      0.000313     -0.001844
      4.99623     -1.64018      2.34896        -0.002347     -0.000313      0.001844
     -0.43019      0.13359      2.77972         0.000710      0.004476      0.002569
      4.59329     -1.83054      5.80788         0.001804      0.000417      0.001347
      1.18441      1.87881      5.39531        -0.001136     -0.003374      0.002088
      8.65896      1.78866      2.40707        -0.002385     -0.005786      0.002805
     10.91320     -0.03010      0.64031        -0.000192     -0.000085      0.000223
      5.13528      1.79938      2.17067        -0.001804     -0.000417     -0.001347
     10.15876     -0.16476      5.19883        -0.000710     -0.004476     -0.002569
     -1.18464     -0.00106      7.33824         0.000192      0.000085     -0.000223
      2.79531     -3.32716      7.80097         0.000111      0.005318     -0.001789
      7.07242     -0.08732      4.61307         0.002856     -0.001080     -0.004845
      2.65614      0.05615      3.36548        -0.002856      0.001080      0.004845
      6.93326      3.29600      0.17758        -0.000111     -0.005318      0.001789
 -----------------------------------------------------------------------------------
    total drift:                               -0.000000     -0.000000      0.000000
```

Step 4:

```
point 1
DAV:  15    -0.354375146483E+03   -0.43134E-06   -0.45049E-06 20768   0.190E-02
   1 F= -.35437515E+03 E0= -.35437515E+03  d E =0.000000E+00
  in kB      26.39070    -0.38683   -25.87220   -19.12333    35.10216   -17.29206
  largest force 51.3 meV/Å
point 2
DAV:  10    -0.354377930953E+03   -0.40911E-06   -0.62702E-06 22944   0.240E-02
   1 F= -.35437793E+03 E0= -.35437793E+03  d E =0.000000E+00
  in kB      25.79994    -0.27805   -26.54490   -19.07090    34.61629   -16.58182
  largest force 8.3 meV/Å
point 3
DAV:   7    -0.354378050452E+03    0.11547E-06   -0.57964E-06 24688   0.294E-02
   1 F= -.35437805E+03 E0= -.35437805E+03  d E =0.000000E+00
  in kB      25.60220    -0.49096   -26.65684   -18.92399    34.55004   -16.68864
  largest force 2.6 meV/Å
```

The last point's cell, positions and forces are:

```
  volume of cell :      498.26
      direct lattice vectors                 reciprocal lattice vectors
    -3.859703183  0.071144863  7.225922629    -0.010390327  0.014735346  0.132695592
     6.476318483 -4.992121980  1.061464901     0.070262646 -0.100971912  0.038524712
     6.958766650  4.844971100  0.006869367     0.072549229  0.102144584  0.037746242

 POSITION                                       TOTAL-FORCE (eV/Angst)
 -----------------------------------------------------------------------------------
      6.71754     -0.07358      0.53417        -0.000000     -0.000000     -0.000000
      1.03031     -1.82345      5.71969         0.002105      0.001252     -0.000755
      8.42326     -1.95864      2.83159        -0.000506      0.000436     -0.000380
      4.64906      1.56551      5.74632         0.001703      0.000363     -0.001871
      4.92632     -1.64151      2.54793        -0.001703     -0.000363      0.001871
     -0.45081      0.17033      2.77284         0.000547     -0.000203      0.001380
      4.49703     -1.88058      6.04058         0.000841      0.000829      0.000571
      1.15212      1.88263      5.46267         0.000506     -0.000436      0.000380
      8.54507      1.74744      2.57456        -0.002105     -0.001252      0.000755
      6.91059      0.00943      8.05625        -0.000928      0.000241     -0.000407
      5.07836      1.80458      2.25367        -0.000841     -0.000829     -0.000571
     10.02619     -0.24634      5.52142        -0.000547      0.000203     -0.001380
      2.66479     -0.08543      0.23801         0.000928     -0.000241      0.000407
      2.69819     -3.34771      8.05922        -0.000283      0.001789     -0.000508
      6.98584     -0.14067      4.84931         0.000387      0.000415     -0.000210
      2.58955      0.06467      3.44495        -0.000387     -0.000415      0.000210
      6.87719      3.27171      0.23504         0.000283     -0.001789      0.000508
 -----------------------------------------------------------------------------------
    total drift:                               -0.000000      0.000000      0.000000
```

Step 5:

```
point 1
DAV:  15    -0.353688953898E+03   -0.56111E-06   -0.51669E-06 21488   0.185E-02
   1 F= -.35368895E+03 E0= -.35368895E+03  d E =0.000000E+00
  in kB      32.08836    -0.79297   -30.87206   -22.45153    41.29291   -20.23594
  largest force 58.9 meV/Å
point 2
DAV:  11    -0.353694021876E+03   -0.31754E-06   -0.65582E-06 23936   0.255E-02
   1 F= -.35369402E+03 E0= -.35369402E+03  d E =0.000000E+00
  in kB      30.11052     0.03886   -31.21565   -22.74508    41.08163   -19.56180
  largest force 28.8 meV/Å
point 3
DAV:   9    -0.353695057947E+03   -0.55692E-06   -0.74999E-06 24016   0.334E-02
   1 F= -.35369506E+03 E0= -.35369506E+03  d E =0.000000E+00
  in kB      30.37039    -0.60211   -31.43591   -22.32172    40.61398   -19.51845
  largest force 11.2 meV/Å
point 4
DAV:   8    -0.353695223085E+03   -0.60977E-06   -0.57255E-06 25000   0.204E-02
   1 F= -.35369522E+03 E0= -.35369522E+03  d E =0.000000E+00
  in kB      30.37954    -0.44299   -31.28880   -22.23441    40.63534   -19.70664
  largest force 4.9 meV/Å
```

The last point's cell, positions and forces are:

```
  volume of cell :      502.73
      direct lattice vectors                 reciprocal lattice vectors
    -3.835541151  0.094410397  7.244087268    -0.013348398  0.018468390  0.130735319
     6.370414550 -5.061381029  1.365433555     0.069374983 -0.099996005  0.038035332
     6.925352770  4.814892786  0.026917348     0.073188224  0.102211728  0.037419013

 POSITION                                       TOTAL-FORCE (eV/Angst)
 -----------------------------------------------------------------------------------
      6.64788     -0.12324      0.69618        -0.000000      0.000000      0.000000
      1.03390     -1.83657      5.88612         0.001696      0.003717     -0.002565
      8.33539     -2.02630      3.09662        -0.000730     -0.000572      0.004820
      4.58295      1.50257      5.85736         0.000519      0.000813     -0.002443
      4.87727     -1.65465      2.77908        -0.000519     -0.000813      0.002443
     -0.46817      0.20632      2.76109        -0.003343     -0.001099     -0.002269
      4.44678     -1.94589      6.31456         0.000164      0.002204      0.000611
      1.12483      1.87422      5.53982         0.000730      0.000572     -0.004820
      8.42633      1.68449      2.75032        -0.001696     -0.003717      0.002565
      6.81510     -0.01639      8.28983         0.002356      0.000174      0.000198
      5.01345      1.79381      2.32188        -0.000164     -0.002204     -0.000611
      9.92840     -0.35840      5.87535         0.003343      0.001099      0.002269
      2.64513     -0.13569      0.34660        -0.002356     -0.000174     -0.000198
      2.64120     -3.38804      8.34183        -0.003261      0.002646      0.000629
      6.92927     -0.22156      5.11100         0.000388      0.000142      0.001124
      2.53096      0.06949      3.52544        -0.000388     -0.000142     -0.001124
      6.81903      3.23596      0.29461         0.003261     -0.002646     -0.000629
 -----------------------------------------------------------------------------------
    total drift:                               -0.000000      0.000000      0.000000
```

Step 6:

```
point 1
DAV:  15    -0.352912189117E+03   -0.62074E-06   -0.49140E-06 20984   0.176E-02
   1 F= -.35291219E+03 E0= -.35291219E+03  d E =0.000000E+00
  in kB      34.02795    -1.25379   -32.93268   -23.64761    43.88737   -21.94290
  largest force 60.1 meV/Å
point 2
DAV:  14    -0.352920987293E+03   -0.48097E-06   -0.46204E-06 22448   0.211E-02
   1 F= -.35292099E+03 E0= -.35292099E+03  d E =0.000000E+00
  in kB      31.80490     0.44631   -33.33447   -24.22722    43.60488   -20.56286
  largest force 44.1 meV/Å
point 3
DAV:  12    -0.352925723008E+03   -0.42192E-06   -0.39940E-06 22312   0.259E-02
   1 F= -.35292572E+03 E0= -.35292572E+03  d E =0.000000E+00
  in kB      32.49772    -0.52896   -33.81946   -23.84408    43.34461   -20.71066
  largest force 14.3 meV/Å
point 4
DAV:  12    -0.352927122187E+03   -0.48420E-06   -0.48036E-06 22280   0.251E-02
   1 F= -.35292712E+03 E0= -.35292712E+03  d E =0.000000E+00
  in kB      32.48213    -0.45426   -33.46527   -23.47109    43.20376   -21.11611
  largest force 15.0 meV/Å
point 5
DAV:  13    -0.352928118586E+03   -0.45923E-06   -0.47563E-06 22200   0.247E-02
   1 F= -.35292812E+03 E0= -.35292812E+03  d E =0.000000E+00
  in kB      32.85903    -0.57866   -33.33465   -23.43053    42.93525   -20.94028
  largest force 19.5 meV/Å
point 6
DAV:  11    -0.352928970184E+03   -0.42057E-06   -0.39089E-06 22456   0.264E-02
   1 F= -.35292897E+03 E0= -.35292897E+03  d E =0.000000E+00
  in kB      32.47941    -0.39831   -33.06361   -23.39303    42.81251   -20.82989
  largest force 11.2 meV/Å
point 7
DAV:  13    -0.352928971308E+03   -0.11563E-06   -0.28449E-07 18615   0.118E-02
   1 F= -.35292897E+03 E0= -.35292897E+03  d E =0.000000E+00
  in kB      32.48462    -0.43426   -33.08443   -23.39368    42.80695   -20.81861
  largest force 10.1 meV/Å
point 8
DAV:   8    -0.352929102447E+03    0.40187E-06   -0.15836E-06 26850   0.126E-02
   1 F= -.35292910E+03 E0= -.35292910E+03  d E =0.000000E+00
  in kB      31.98055    -0.45404   -32.83306   -23.57563    42.87532   -20.56031
  largest force 9.3 meV/Å
point 9
DAV:   7    -0.352929194215E+03   -0.81691E-06   -0.26586E-06 28545   0.157E-02
   1 F= -.35292919E+03 E0= -.35292919E+03  d E =0.000000E+00
  in kB      32.04554    -0.44058   -32.86769   -23.50442    42.82530   -20.66592
  largest force 4.1 meV/Å
```

The last point's cell, positions and forces are:

```
  volume of cell :      509.75
      direct lattice vectors                 reciprocal lattice vectors
    -3.763786728  0.121330701  7.190791389    -0.017454620  0.022342308  0.129553713
     6.364721078 -5.167737548  1.748718503     0.066990030 -0.098573497  0.036726997
     6.928043672  4.750776745  0.114107512     0.073315311  0.102696307  0.036641722

 POSITION                                       TOTAL-FORCE (eV/Angst)
 -----------------------------------------------------------------------------------
      6.64638     -0.20848      0.93141         0.000000     -0.000000      0.000000
      1.23571     -1.86467      6.08197        -0.000359     -0.000323      0.000618
      8.34420     -2.16850      3.47290        -0.001262     -0.001050     -0.000271
      4.63115      1.40653      5.92167        -0.000840      0.000095      0.000214
      4.89783     -1.70216      3.13194         0.000840     -0.000095     -0.000214
     -0.44898      0.22282      2.75671        -0.000244      0.000382      0.001744
      4.59300     -2.05739      6.73940         0.001485     -0.002469      0.002882
      1.18478      1.87287      5.58072         0.001262      0.001050      0.000271
      8.29327      1.56904      2.97165         0.000359      0.000323     -0.000618
      6.87654     -0.07575      8.61713         0.001218     -0.000512      0.001593
      4.93598      1.76176      2.31422        -0.001485      0.002469     -0.002882
      9.97796     -0.51845      6.29691         0.000244     -0.000382     -0.001744
      2.65243     -0.21988      0.43649        -0.001218      0.000512     -0.001593
      2.71017     -3.48036      8.67658        -0.001623      0.000347     -0.000107
      7.01386     -0.34402      5.48292         0.000244     -0.001856      0.000863
      2.51512      0.04839      3.57070        -0.000244      0.001856     -0.000863
      6.81881      3.18473      0.37704         0.001623     -0.000347      0.000107
 -----------------------------------------------------------------------------------
    total drift:                               -0.000000     -0.000000     -0.000000
```

Step 7:

```
point 1
DAV:  16    -0.352044295478E+03   -0.62129E-06   -0.46931E-06 20648   0.176E-02
   1 F= -.35204430E+03 E0= -.35204430E+03  d E =0.000000E+00
  in kB      42.64274     7.92750   -36.37513   -34.73710    51.32968   -22.99909
  largest force 193.3 meV/Å
point 2
DAV:  15    -0.352148285068E+03   -0.83525E-06   -0.80780E-06 22736   0.261E-02
   1 F= -.35214829E+03 E0= -.35214829E+03  d E =0.000000E+00
  in kB      33.14484     0.17204   -31.36369   -22.38505    42.06648   -20.33738
  largest force 71.9 meV/Å
point 3
DAV:  15    -0.352182280579E+03   -0.45427E-06   -0.50632E-06 22208   0.209E-02
   1 F= -.35218228E+03 E0= -.35218228E+03  d E =0.000000E+00
  in kB      31.29140    -2.33921   -32.12903   -20.90058    40.41096   -18.27882
  largest force 76.2 meV/Å
point 4
DAV:  16    -0.352256568376E+03   -0.57237E-06   -0.65196E-06 22424   0.245E-02
   1 F= -.35225657E+03 E0= -.35225657E+03  d E =0.000000E+00
  in kB      30.40992    -5.31443   -34.15574   -18.97254    37.73950   -15.05832
  largest force 177.4 meV/Å
point 5
DAV:  16    -0.352389779294E+03   -0.66498E-06   -0.71736E-06 22392   0.234E-02
   1 F= -.35238978E+03 E0= -.35238978E+03  d E =0.000000E+00
  in kB      29.79735    -5.62993   -33.99750   -17.83321    35.89049   -12.87149
  largest force 239.7 meV/Å
point 6
DAV:  16    -0.352589794084E+03   -0.61487E-06   -0.61793E-06 22344   0.226E-02
   1 F= -.35258979E+03 E0= -.35258979E+03  d E =0.000000E+00
  in kB      28.89828    -6.24716   -31.58224   -16.83821    32.67837   -12.75860
  largest force 237.2 meV/Å
point 7
DAV:  16    -0.352832718714E+03   -0.52886E-06   -0.54733E-06 22304   0.222E-02
   1 F= -.35283272E+03 E0= -.35283272E+03  d E =0.000000E+00
  in kB      26.73336    -4.44357   -26.57342   -15.20926    29.44745   -11.63987
  largest force 345.2 meV/Å
point 8
DAV:  16    -0.353059276878E+03   -0.77907E-06   -0.72251E-06 22784   0.240E-02
   1 F= -.35305928E+03 E0= -.35305928E+03  d E =0.000000E+00
  in kB      25.10340    -0.99668   -20.75031   -13.65979    24.21389   -10.67062
  largest force 349.2 meV/Å
point 9
DAV:  16    -0.353202098041E+03   -0.57446E-06   -0.63285E-06 22352   0.217E-02
   1 F= -.35320210E+03 E0= -.35320210E+03  d E =0.000000E+00
  in kB      18.53485     1.43183   -14.81604   -10.83783    21.42694   -10.58924
  largest force 338.2 meV/Å
point 10
DAV:  15    -0.353263243001E+03   -0.69192E-06   -0.69839E-06 23136   0.219E-02
   1 F= -.35326324E+03 E0= -.35326324E+03  d E =0.000000E+00
  in kB      17.07075     2.94817   -13.21061    -9.64155    18.13207    -7.68234
  largest force 226.1 meV/Å
point 11
DAV:  16    -0.353319046949E+03   -0.50774E-06   -0.53951E-06 22184   0.192E-02
   1 F= -.35331905E+03 E0= -.35331905E+03  d E =0.000000E+00
  in kB      11.84638    -1.12350    -7.96274    -4.28658    15.11862    -7.63630
  largest force 277.5 meV/Å
point 12
DAV:  16    -0.353374149214E+03   -0.55854E-06   -0.68254E-06 22136   0.240E-02
   1 F= -.35337415E+03 E0= -.35337415E+03  d E =0.000000E+00
  in kB       4.56814    -0.66434   -11.00016    -3.98348    15.15509    -6.86745
  largest force 275.9 meV/Å
point 13
DAV:  13    -0.353374150601E+03    0.51105E-06   -0.33678E-07 18855   0.107E-02
   1 F= -.35337415E+03 E0= -.35337415E+03  d E =0.000000E+00
  in kB       4.51686    -0.72358   -11.04979    -3.97753    15.15528    -6.86148
  largest force 276.7 meV/Å
point 14
DAV:  12    -0.353503700346E+03    0.31385E-07   -0.95039E-07 23640   0.114E-02
   1 F= -.35350370E+03 E0= -.35350370E+03  d E =0.000000E+00
  in kB       9.25582     1.03634    -7.84308    -2.27655     9.27163    -2.13066
  largest force 117.2 meV/Å
point 15
DAV:  12    -0.353572257096E+03   -0.38540E-06   -0.17305E-06 26745   0.110E-02
   1 F= -.35357226E+03 E0= -.35357226E+03  d E =0.000000E+00
  in kB       7.38097     1.97188    -5.50879    -0.31000     2.65138    -1.22365
  largest force 192.5 meV/Å
point 16
DAV:  11    -0.353602005046E+03   -0.73474E-06   -0.48986E-06 33405   0.116E-02
   1 F= -.35360201E+03 E0= -.35360201E+03  d E =0.000000E+00
  in kB      -1.20146     0.37965     0.98494    -1.70967    -1.34254    -0.63742
  largest force 142.3 meV/Å
point 17
DAV:  10    -0.353614180743E+03    0.76884E-06   -0.34225E-06 30075   0.150E-02
   1 F= -.35361418E+03 E0= -.35361418E+03  d E =0.000000E+00
  in kB      -0.15958    -0.93055    -1.89509    -0.59448     1.16867     0.02402
  largest force 49.3 meV/Å
point 18
DAV:   9    -0.353615777548E+03   -0.59101E-06   -0.12989E-06 23475   0.123E-02
   1 F= -.35361578E+03 E0= -.35361578E+03  d E =0.000000E+00
  in kB      -0.40028    -0.44734    -0.65181     0.50595     0.01423    -0.24572
  largest force 42.4 meV/Å
point 19
DAV:   8    -0.353616417967E+03   -0.77107E-06   -0.12946E-06 22665   0.186E-02
   1 F= -.35361642E+03 E0= -.35361642E+03  d E =0.000000E+00
  in kB      -0.42115    -0.33101    -0.36571    -0.02354    -0.06365     0.04673
  largest force 10.5 meV/Å
```

The last point's cell, positions and forces are:

```
  volume of cell :      504.78
      direct lattice vectors                 reciprocal lattice vectors
    -3.304355873  0.038826487  6.195539667    -0.034984497  0.027173447  0.142577365
     7.035739255 -4.784421876  2.638224038     0.059567933 -0.103537438  0.032419072
     7.896331889  4.859645587  1.011351796     0.058925377  0.103624464  0.030778116

 POSITION                                       TOTAL-FORCE (eV/Angst)
 -----------------------------------------------------------------------------------
      7.46604      0.03761      1.82479        -0.000000      0.000000     -0.000000
      3.11222     -1.86015      6.00646        -0.000674     -0.000905      0.004042
      9.02633     -1.49923      4.67213        -0.000696      0.003447     -0.000053
      5.88018      1.36791      6.01299         0.008519      0.006024      0.000711
      5.74754     -1.25386      3.83213        -0.008519     -0.006024     -0.000711
     -0.04242      0.52484      2.74861        -0.007000     -0.005975      0.001818
      6.62340     -1.59891      7.53363         0.002529      0.000414      0.000910
      2.60138      1.61328      5.17299         0.000696     -0.003447      0.000053
      8.51549      1.97420      3.83865         0.000674      0.000905     -0.004042
     12.06779      0.67170      3.62740        -0.000831      0.002032      0.001501
      5.00432      1.71296      2.31148        -0.002529     -0.000414     -0.000910
     11.67013     -0.41079      7.09651         0.007000      0.005975     -0.001818
     -0.44008     -0.55765      6.21771         0.000831     -0.002032     -0.001501
      4.13114     -3.28190      8.58976        -0.004088      0.002147     -0.003159
      8.78932      0.85836      6.76413        -0.003806      0.004060     -0.000935
      2.83839     -0.74431      3.08099         0.003806     -0.004060      0.000935
      7.49657      3.39595      1.25536         0.004088     -0.002147      0.003159
 -----------------------------------------------------------------------------------
    total drift:                               -0.000000     -0.000000      0.000000
```

The table follows the longest of each kind of bond that the unstrained crystal has, which are the contacts within 1.2 times an atom's nearest distance and under 1 Å longer than the sum of the covalent radii. Together, the steps are:

| strain (%) | stress (GPa) | energy (meV/atom) | volume (Å³/atom) | space group | longest Sn–Sn (Å) | longest Sn–Y (Å) | longest Sn–Zn (Å) | longest Y–Y (Å) | longest Y–Zn (Å) |
| --- | --- | --- | --- | --- | --- | --- | --- | --- | --- |
| 0.00 | 0.002 | 0.00 | 28.784 | C2/m | 3.111 | 3.430 | 3.331 | 3.749 | 3.275 |
| 4.01 | 1.269 | 4.53 | 28.854 | P-1 | 3.116 | 3.487 | 3.333 | 3.802 | 3.288 |
| 8.05 | 2.577 | 18.41 | 28.960 | P-1 | 3.132 | 3.554 | 3.336 | 3.878 | 3.315 |
| 12.11 | 3.827 | 41.67 | 29.111 | P-1 | 3.152 | 3.644 | 3.347 | 3.967 | 3.367 |
| 16.16 | 5.013 | 73.96 | 29.309 | P-1 | 3.184 | 3.763 | 3.362 | 4.069 | 3.427 |
| 20.21 | 5.903 | 114.12 | 29.572 | P-1 | 3.210 | 3.938 | 3.387 | 4.181 | 3.497 |
| 24.06 | 6.219 | 159.19 | 29.985 | P-1 | 3.183 | 4.335 | 3.443 | 4.272 | 3.631 |
| 24.44 | -0.006 | 118.76 | 29.693 | P-1 | 3.074 | 5.906 | 3.406 | 5.475 | 3.592 |

In the relaxed steps the other five stresses stay within 0.014 GPa of the unstrained cell's. The first step's rise in stress over its strain is 31.6 GPa, where the elastic tensor, calculated separately, gives 31.0 for a very small one. The work of a step is the mean of stress times volume at its two ends, times its logarithmic strain, summed over the components. Up to step 6 that comes to 158.3 meV per atom, against a rise in energy of 159.2.

The highest stress is 6.22 GPa, at step 6, so the peak lies at a strain between 20.2 and 24.4%. If the curve bends downwards, no step rises by more than the one before it, so the peak is at most 2 × 5.903 − 5.013 = 6.79 GPa. The strength is then 6.22 to 6.79 GPa. At step 7 the bond that has stretched most in proportion, which need not be the longest, is Sn–Y, from 3.43 Å at rest to 5.91. By the last relaxed step a new bond has formed, Y–Y, from 4.35 Å at rest to 3.44, so the structure is rearranging and not only stretching. A contact that was no bond at rest counts as a new one once it comes from beyond 1.25 to within 1.15 times its atom's nearest distance at rest, or from beyond 1.5 to within 1.2, if it is then under 1 Å longer than the sum of the covalent radii.

### All the loads

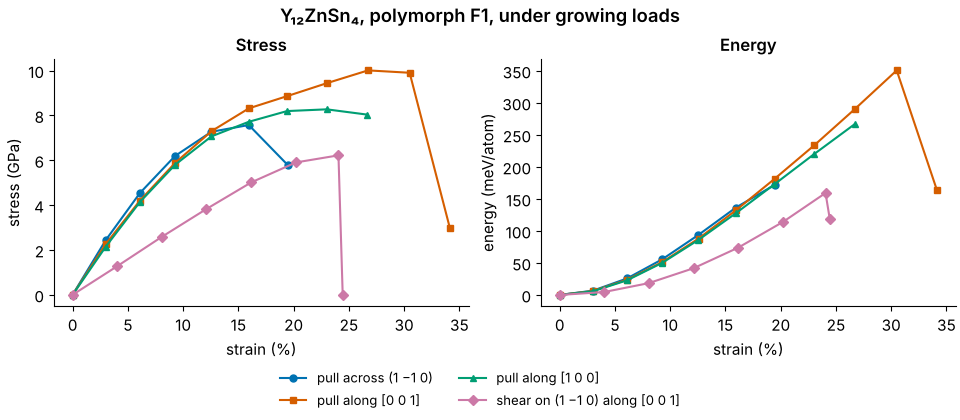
The stress (left) and the energy (right) of polymorph F1 along each load, with the other strains and the atoms relaxed at every step. A curve's peak, which lies near its highest point, is its ideal strength.

In the pull along [0 0 1], step 10 stopped short of the limits, with a force of 28 meV/Å. These strengths are for a perfect crystal at 0 K, with its symmetry kept, and along these loads alone. The weakest direction may be another, and vibrations and flaws would lower them all. Their ranges come from the steps' size alone, and leave out the k-mesh and the functional's error.

## Vibrations at the zone centre, in DFT: polymorph F1 of Y12ZnSn4

The state of this polymorph that was run is F1-1.

### The relaxed cell

Frequencies are curvatures of the energy at its minimum, and a low one moves a lot with a small error in the structure. So the cell and the atoms were relaxed again with the settings that give the forces: r²SCAN+rVV10 in our DFT code, with projector-augmented waves up to 500 eV and a mesh of 5×5×5 k-points through Γ. All the runs here are without spin polarisation or spin–orbit coupling, so what follows holds for the unpolarised crystal only. Our DFT code's steps follow, between which the energy can also shift slightly as the basis follows the cell. The aim was forces under 0.004 eV/Å and stresses under 0.01 GPa.

| Step | Energy above the lowest (meV/atom) | Largest force component (eV/Å) | Pressure (GPa) |
| --- | --- | --- | --- |
| 1 | 0.059 | 0.0288 | -0.107 |
| 2 | 0.032 | 0.0437 | 0.016 |
| 3 | 0.001 | 0.0047 | -0.004 |
| 4 | 0.000 | 0.0013 | 0.001 |

The volume went from 28.770 to 28.713 Å³ per atom. The total energy at rest is -4339.9804 eV per atom, which compares only with runs of the same build and settings. The space group is C2/m and the point group 2/m. The primitive cell that it returned, averaged over that symmetry, has these vectors, as rows in Å. They fix the Cartesian axes x, y and z of every tensor below:

```
-3.8829   0.0000   7.0710
 7.0732  -4.8799  -0.0003
 7.0732   4.8799  -0.0003
```

The conventional cell, to whose axes a, b and c the modes' labels refer, is:

```
14.1465   0.0000  -0.0006
 0.0000   9.7597   0.0000
-3.8829   0.0000   7.0710
```

| Atom | Fractional coordinates in the primitive cell |
| --- | --- |
| Zn1 | 0.00000 0.50000 0.50000 |
| Y1 | 0.73309 0.47821 0.10090 |
| Y2 | 0.26691 0.89910 0.52179 |
| Y3 | 0.73776 0.37967 0.73020 |
| Y4 | 0.26224 0.62033 0.26980 |
| Y5 | 0.39292 0.08010 0.08010 |
| Y6 | 0.73776 0.73020 0.37967 |
| Y7 | 0.73309 0.10090 0.47821 |
| Y8 | 0.26691 0.52179 0.89910 |
| Y9 | 0.01431 0.81001 0.81001 |
| Y10 | 0.26224 0.26980 0.62033 |
| Y11 | 0.60708 0.91990 0.91990 |
| Y12 | 0.98569 0.18999 0.18999 |
| Sn1 | 0.00000 0.84106 0.15894 |
| Sn2 | 0.55586 0.67549 0.67549 |
| Sn3 | 0.44414 0.32451 0.32451 |
| Sn4 | 0.00000 0.15894 0.84106 |

On the 5×5×5 k-mesh, r²SCAN+rVV10 gives this structure no gap. The levels are filled as a metal's, with a Gaussian smearing of 0.1 eV, and the frequencies can depend on both that width and the mesh. The response to an electric field wasn't calculated, as that is done here only for gaps above 0.3 eV.

### Displaced cells and force constants

Each atom that symmetry doesn't relate to an earlier one was moved by 0.015 Å, in as many directions as its site's symmetry needs, and in both senses unless symmetry turns one into the other. That takes 29 cells, where there would be 102 without symmetry. Our DFT code returned these energies in eV (at zero smearing) and forces along x, y and z in eV/Å, with the shifts in Å:

```
at rest; energy -73779.667574
Zn1 0.00000 0.00000 0.00000
Y1 0.00041 0.00042 0.00002
Y2 -0.00041 0.00042 -0.00002
Y3 -0.00023 -0.00024 -0.00028
Y4 0.00023 0.00024 0.00028
Y5 -0.00132 0.00000 0.00024
Y6 -0.00023 0.00024 -0.00028
Y7 0.00041 -0.00042 0.00002
Y8 -0.00041 -0.00042 -0.00002
Y9 -0.00003 0.00000 0.00101
Y10 0.00023 -0.00024 0.00028
Y11 0.00132 0.00000 -0.00024
Y12 0.00003 0.00000 -0.00101
Sn1 0.00000 0.00070 0.00000
Sn2 -0.00054 0.00000 -0.00094
Sn3 0.00054 0.00000 0.00094
Sn4 0.00000 -0.00070 0.00000

Zn1 moved by 0.01235 -0.00852 0.00000; energy -73779.667320
Zn1 -0.02596 0.02184 0.01137
Y1 0.00157 0.00228 0.00150
Y2 0.00447 -0.00420 0.00567
Y3 0.00002 0.00220 -0.00238
Y4 0.00054 0.00272 -0.00186
Y5 -0.00184 0.00017 -0.00001
Y6 0.00769 -0.00826 -0.01066
Y7 0.00509 -0.00483 0.00546
Y8 0.00072 0.00147 0.00148
Y9 -0.00196 -0.00051 0.00092
Y10 0.00785 -0.00842 -0.00970
Y11 0.00078 0.00018 -0.00047
Y12 -0.00189 -0.00051 -0.00110
Sn1 0.00127 -0.00088 0.00025
Sn2 -0.00034 -0.00050 -0.00130
Sn3 0.00075 -0.00051 0.00056
Sn4 0.00124 -0.00223 0.00026

Zn1 moved by -0.00722 0.00000 0.01315; energy -73779.667221
Zn1 0.02730 0.00000 -0.03928
Y1 0.00036 -0.00071 -0.00128
Y2 -0.00047 0.00149 -0.00133
Y3 -0.00510 -0.00801 0.00687
Y4 -0.00497 -0.00796 0.00777
Y5 -0.00197 0.00000 0.00055
Y6 -0.00510 0.00801 0.00687
Y7 0.00036 0.00071 -0.00128
Y8 -0.00047 -0.00149 -0.00133
Y9 0.00074 0.00000 0.00105
Y10 -0.00497 0.00796 0.00777
Y11 0.00062 0.00000 0.00010
Y12 0.00083 0.00000 -0.00095
Sn1 -0.00147 0.00073 0.00136
Sn2 -0.00264 0.00000 0.00497
Sn3 -0.00159 0.00000 0.00679
Sn4 -0.00147 -0.00073 0.00136

Y1 moved by -0.00722 0.00000 0.01315; energy -73779.667031
Zn1 0.00202 0.00160 -0.00014
Y1 0.03098 0.01387 -0.06529
Y2 -0.00056 0.00151 0.00138
Y3 -0.00767 -0.00433 -0.00094
Y4 0.00146 0.00050 0.01013
Y5 0.00189 -0.00308 0.00847
Y6 -0.00595 0.00232 -0.00152
Y7 0.00091 -0.00293 -0.00101
Y8 -0.00099 0.00561 0.00847
Y9 -0.00253 -0.00535 0.00423
Y10 -0.00169 -0.00213 -0.00129
Y11 0.00315 -0.00056 0.00064
Y12 -0.01512 0.01020 0.00946
Sn1 0.00661 -0.00380 0.00483
Sn2 -0.00102 0.00476 0.00139
Sn3 -0.01075 -0.01711 0.01906
Sn4 -0.00076 -0.00107 0.00212

Y1 moved by 0.00722 0.00000 -0.01315; energy -73779.667037
Zn1 -0.00203 -0.00161 0.00019
Y1 -0.03043 -0.01373 0.06586
Y2 -0.00023 -0.00072 -0.00139
Y3 0.00716 0.00385 0.00037
Y4 -0.00099 0.00002 -0.00914
Y5 -0.00456 0.00310 -0.00798
Y6 0.00551 -0.00187 0.00095
Y7 -0.00007 0.00210 0.00103
Y8 0.00027 -0.00658 -0.00889
Y9 0.00243 0.00523 -0.00216
Y10 0.00215 0.00167 0.00179
Y11 -0.00050 0.00050 -0.00112
Y12 0.01495 -0.00994 -0.01137
Sn1 -0.00660 0.00521 -0.00499
Sn2 -0.00013 -0.00475 -0.00324
Sn3 0.01235 0.01782 -0.01779
Sn4 0.00073 -0.00029 -0.00211

Y1 moved by 0.01235 -0.00852 0.00000; energy -73779.666883
Zn1 0.00075 0.00133 0.00107
Y1 -0.06712 0.05124 -0.01748
Y2 -0.00107 -0.00277 0.00020
Y3 0.00873 0.00309 0.00049
Y4 -0.00280 0.00235 0.00391
Y5 0.00707 -0.00754 0.00680
Y6 0.01124 -0.00190 -0.00151
Y7 0.00112 -0.00853 -0.00078
Y8 0.00464 -0.00487 -0.00182
Y9 -0.00185 -0.00374 0.00316
Y10 0.00023 -0.00111 -0.00039
Y11 -0.00015 0.00083 -0.00291
Y12 0.01416 -0.01073 -0.00646
Sn1 0.02148 -0.01770 0.02063
Sn2 0.00111 -0.00237 -0.00169
Sn3 0.00209 0.00456 -0.00423
Sn4 0.00037 -0.00213 0.00100

Y1 moved by -0.01235 0.00852 0.00000; energy -73779.667002
Zn1 -0.00077 -0.00130 -0.00109
Y1 0.06744 -0.05015 0.01661
Y2 0.00024 0.00354 -0.00022
Y3 -0.00932 -0.00360 -0.00106
Y4 0.00322 -0.00187 -0.00338
Y5 -0.00985 0.00776 -0.00658
Y6 -0.01140 0.00240 0.00094
Y7 -0.00025 0.00793 0.00081
Y8 -0.00547 0.00409 0.00170
Y9 0.00183 0.00375 -0.00115
Y10 0.00022 0.00067 0.00093
Y11 0.00296 -0.00107 0.00236
Y12 -0.01442 0.01096 0.00477
Sn1 -0.02079 0.01844 -0.01967
Sn2 -0.00224 0.00238 -0.00014
Sn3 -0.00104 -0.00462 0.00614
Sn4 -0.00036 0.00069 -0.00095

Y1 moved by 0.01235 0.00852 0.00000; energy -73779.667139
Zn1 0.00528 0.00406 0.00217
Y1 -0.05661 -0.03533 0.00679
Y2 0.00101 0.00055 -0.00013
Y3 0.01428 0.00401 0.00112
Y4 -0.00194 0.00027 0.00161
Y5 0.00064 0.00245 0.00059
Y6 0.01094 0.00140 0.00143
Y7 -0.00131 0.01142 0.00117
Y8 0.00009 -0.00255 0.00363
Y9 0.00183 0.00501 -0.00193
Y10 -0.00227 -0.00205 -0.00201
Y11 -0.00079 0.00037 -0.00135
Y12 0.00503 -0.00253 -0.00366
Sn1 0.00796 -0.00696 0.00940
Sn2 0.00216 0.00513 0.00040
Sn3 0.01278 0.01555 -0.01802
Sn4 0.00094 -0.00079 -0.00120

Y1 moved by -0.01235 -0.00852 0.00000; energy -73779.667001
Zn1 -0.00505 -0.00384 -0.00197
Y1 0.05721 0.03600 -0.00627
Y2 -0.00183 0.00025 0.00006
Y3 -0.01531 -0.00470 -0.00171
Y4 0.00237 0.00018 -0.00104
Y5 -0.00325 -0.00246 -0.00009
Y6 -0.01110 -0.00088 -0.00193
Y7 0.00216 -0.01207 -0.00110
Y8 -0.00088 0.00176 -0.00361
Y9 -0.00191 -0.00511 0.00408
Y10 0.00274 0.00160 0.00256
Y11 0.00346 -0.00040 0.00090
Y12 -0.00494 0.00257 0.00162
Sn1 -0.00809 0.00821 -0.00938
Sn2 -0.00333 -0.00547 -0.00245
Sn3 -0.01132 -0.01509 0.01913
Sn4 -0.00094 -0.00055 0.00122

Y3 moved by -0.00722 0.00000 0.01315; energy -73779.666936
Zn1 -0.00909 -0.00960 0.00535
Y1 -0.00538 -0.00154 0.00022
Y2 -0.00123 0.00058 -0.00099
Y3 0.04918 -0.02021 -0.07471
Y4 -0.00130 -0.00192 0.00008
Y5 -0.00064 0.00212 -0.00009
Y6 0.00095 -0.00028 -0.00143
Y7 -0.00592 -0.00280 -0.00154
Y8 0.00374 -0.00258 0.01142
Y9 0.00353 -0.00170 0.00502
Y10 -0.00036 0.00050 0.02280
Y11 -0.00060 -0.00045 0.00203
Y12 0.00131 0.00246 -0.00048
Sn1 -0.00037 0.00180 0.00061
Sn2 -0.01304 0.00940 0.00605
Sn3 0.00129 0.00136 0.00110
Sn4 -0.02204 0.02285 0.02458

Y3 moved by 0.00722 0.00000 -0.01315; energy -73779.666883
Zn1 0.00873 0.00919 -0.00503
Y1 0.00622 0.00236 -0.00025
Y2 0.00044 0.00021 0.00090
Y3 -0.04897 0.01968 0.07337
Y4 0.00175 0.00232 0.00049
Y5 -0.00195 -0.00207 0.00053
Y6 -0.00141 0.00085 0.00088
Y7 0.00665 0.00194 0.00154
Y8 -0.00458 0.00173 -0.01107
Y9 -0.00360 0.00175 -0.00304
Y10 0.00095 -0.00103 -0.02263
Y11 0.00321 0.00039 -0.00251
Y12 -0.00122 -0.00247 -0.00156
Sn1 0.00035 -0.00042 -0.00059
Sn2 0.01256 -0.00984 -0.00808
Sn3 -0.00023 -0.00132 0.00076
Sn4 0.02113 -0.02327 -0.02372

Y3 moved by 0.01235 -0.00852 0.00000; energy -73779.666890
Zn1 0.00031 0.00247 0.00063
Y1 0.00971 0.00408 0.00077
Y2 -0.00256 0.00269 -0.00426
Y3 -0.07311 0.05884 0.01849
Y4 0.00121 0.00131 0.00074
Y5 -0.00010 0.00139 0.00042
Y6 -0.00331 -0.01621 -0.00122
Y7 0.01108 -0.00184 0.00191
Y8 -0.00374 0.00123 -0.00089
Y9 0.01013 -0.00731 0.00730
Y10 -0.00032 -0.00004 -0.00005
Y11 0.00876 -0.01273 0.00415
Y12 -0.00064 -0.00241 -0.00175
Sn1 0.00168 -0.00095 0.00012
Sn2 0.01741 -0.01207 -0.00916
Sn3 0.00441 0.00291 0.00457
Sn4 0.01911 -0.02139 -0.02177

Y3 moved by -0.01235 0.00852 0.00000; energy -73779.666855
Zn1 -0.00029 -0.00250 -0.00060
Y1 -0.00880 -0.00327 -0.00076
Y2 0.00181 -0.00189 0.00420
Y3 0.07239 -0.05940 -0.01964
Y4 -0.00074 -0.00086 -0.00021
Y5 -0.00252 -0.00134 0.00000
Y6 0.00277 0.01649 0.00064
Y7 -0.01056 0.00101 -0.00193
Y8 0.00291 -0.00207 0.00077
Y9 -0.00989 0.00717 -0.00501
Y10 0.00086 -0.00043 0.00084
Y11 -0.00626 0.01305 -0.00470
Y12 0.00069 0.00240 -0.00031
Sn1 -0.00168 0.00239 -0.00010
Sn2 -0.01753 0.01141 0.00673
Sn3 -0.00336 -0.00295 -0.00276
Sn4 -0.01983 0.02079 0.02284

Y3 moved by 0.01235 0.00852 0.00000; energy -73779.667055
Zn1 0.00759 0.00820 -0.00543
Y1 0.01530 0.00516 -0.00159
Y2 -0.00073 0.00175 -0.00077
Y3 -0.05581 -0.03434 0.00216
Y4 0.00156 -0.00032 -0.00177
Y5 -0.00256 -0.00041 0.00394
Y6 -0.00218 0.01498 0.00011
Y7 0.01177 0.00143 -0.00039
Y8 -0.00227 -0.00080 0.00029
Y9 0.00365 -0.00161 0.00190
Y10 -0.00020 -0.00064 -0.00103
Y11 0.00327 0.00250 -0.00115
Y12 0.00230 0.00817 0.00291
Sn1 0.00056 0.00066 0.00054
Sn2 0.00615 -0.00404 -0.00237
Sn3 0.00697 0.00637 0.01004
Sn4 0.00462 -0.00707 -0.00738

Y3 moved by -0.01235 -0.00852 0.00000; energy -73779.667109
Zn1 -0.00791 -0.00854 0.00585
Y1 -0.01383 -0.00420 0.00164
Y2 -0.00010 -0.00095 0.00072
Y3 0.05557 0.03445 -0.00300
Y4 -0.00116 0.00073 0.00235
Y5 -0.00010 0.00039 -0.00353
Y6 0.00179 -0.01465 -0.00066
Y7 -0.01127 -0.00229 0.00043
Y8 0.00140 0.00003 -0.00031
Y9 -0.00368 0.00159 0.00013
Y10 0.00071 0.00017 0.00170
Y11 -0.00072 -0.00246 0.00066
Y12 -0.00223 -0.00794 -0.00476
Sn1 -0.00056 0.00066 -0.00054
Sn2 -0.00719 0.00399 0.00052
Sn3 -0.00622 -0.00666 -0.00854
Sn4 -0.00449 0.00568 0.00734

Y5 moved by 0.01235 -0.00852 0.00000; energy -73779.666996
Zn1 -0.00054 0.00018 -0.00093
Y1 0.00747 -0.00943 0.00900
Y2 -0.00181 0.00111 0.00060
Y3 -0.00058 -0.00114 -0.00121
Y4 0.00849 -0.01126 0.00328
Y5 -0.05665 0.03927 -0.00808
Y6 0.00009 0.00290 0.00188
Y7 0.00384 -0.00073 0.00292
Y8 -0.00262 -0.00065 0.00075
Y9 0.00492 -0.00062 0.00530
Y10 0.00137 -0.00392 -0.00114
Y11 0.01946 -0.00133 -0.00600
Y12 0.00272 -0.00043 -0.00408
Sn1 -0.00082 -0.00213 0.00327
Sn2 0.00005 -0.00392 0.00050
Sn3 0.01328 -0.00193 0.00361
Sn4 0.00132 -0.00598 -0.00968

Y5 moved by -0.01235 0.00852 0.00000; energy -73779.667139
Zn1 0.00053 -0.00017 0.00092
Y1 -0.00652 0.01011 -0.00874
Y2 0.00095 -0.00029 -0.00062
Y3 0.00010 0.00062 0.00065
Y4 -0.00820 0.01209 -0.00286
Y5 0.05357 -0.03926 0.00843
Y6 -0.00055 -0.00239 -0.00241
Y7 -0.00298 -0.00006 -0.00289
Y8 0.00198 -0.00039 -0.00083
Y9 -0.00510 0.00064 -0.00343
Y10 -0.00095 0.00346 0.00172
Y11 -0.01709 0.00124 0.00564
Y12 -0.00269 0.00044 0.00205
Sn1 0.00086 0.00344 -0.00323
Sn2 -0.00113 0.00392 -0.00235
Sn3 -0.01141 0.00198 -0.00163
Sn4 -0.00138 0.00461 0.00959

Y5 moved by -0.00722 0.00000 0.01315; energy -73779.667117
Zn1 0.00004 0.00000 0.00075
Y1 0.00117 -0.00173 0.00686
Y2 -0.00131 -0.00098 -0.00066
Y3 0.00186 0.00352 0.00020
Y4 -0.00068 -0.00154 0.00311
Y5 0.02211 0.00000 -0.07061
Y6 0.00186 -0.00352 0.00020
Y7 0.00117 0.00173 0.00686
Y8 -0.00131 0.00098 -0.00066
Y9 0.00655 0.00000 0.00576
Y10 -0.00068 0.00154 0.00311
Y11 -0.01575 0.00000 0.00925
Y12 -0.00059 0.00000 -0.00425
Sn1 -0.00363 -0.01194 0.01964
Sn2 -0.00247 0.00000 -0.00176
Sn3 -0.00471 0.00000 0.00255
Sn4 -0.00363 0.01194 0.01964

Y5 moved by 0.00722 0.00000 -0.01315; energy -73779.666922
Zn1 -0.00007 0.00000 -0.00070
Y1 -0.00024 0.00254 -0.00681
Y2 0.00053 0.00183 0.00060
Y3 -0.00235 -0.00399 -0.00077
Y4 0.00113 0.00202 -0.00252
Y5 -0.02475 0.00000 0.07259
Y6 -0.00235 0.00399 -0.00077
Y7 -0.00024 -0.00254 -0.00681
Y8 0.00053 -0.00183 0.00060
Y9 -0.00664 0.00000 -0.00365
Y10 0.00113 -0.00202 -0.00252
Y11 0.01802 0.00000 -0.00971
Y12 0.00065 0.00000 0.00228
Sn1 0.00369 0.01394 -0.02051
Sn2 0.00136 0.00000 -0.00009
Sn3 0.00589 0.00000 -0.00069
Sn4 0.00369 -0.01394 -0.02051

Y9 moved by 0.01235 -0.00852 0.00000; energy -73779.666773
Zn1 -0.00188 -0.00051 -0.00032
Y1 -0.00002 -0.00129 0.00086
Y2 0.00462 0.00298 -0.00484
Y3 0.00952 -0.00754 0.00945
Y4 -0.00091 -0.00285 -0.00075
Y5 0.00374 -0.00060 0.00922
Y6 0.00353 0.00199 0.00400
Y7 0.00085 -0.00756 -0.00554
Y8 0.01369 -0.01117 -0.01268
Y9 -0.09266 0.04409 -0.00200
Y10 0.00300 -0.00765 0.00467
Y11 0.00401 -0.00044 0.00066
Y12 0.00412 0.00256 -0.00119
Sn1 0.01399 0.01012 -0.00039
Sn2 0.00284 -0.00060 -0.00188
Sn3 0.00092 -0.00078 0.00090
Sn4 0.03062 -0.02075 -0.00016

Y9 moved by -0.01235 0.00852 0.00000; energy -73779.666865
Zn1 0.00197 0.00051 0.00032
Y1 0.00086 0.00214 -0.00086
Y2 -0.00541 -0.00221 0.00485
Y3 -0.01024 0.00729 -0.01034
Y4 0.00138 0.00337 0.00132
Y5 -0.00628 0.00065 -0.00867
Y6 -0.00404 -0.00157 -0.00462
Y7 -0.00008 0.00663 0.00547
Y8 -0.01483 0.01061 0.01295
Y9 0.09128 -0.04358 0.00386
Y10 -0.00250 0.00705 -0.00393
Y11 -0.00139 0.00043 -0.00114
Y12 -0.00406 -0.00261 -0.00084
Sn1 -0.01384 -0.00845 0.00039
Sn2 -0.00389 0.00057 0.00013
Sn3 0.00013 0.00078 0.00098
Sn4 -0.02905 0.01841 0.00012

Y9 moved by -0.00722 0.00000 0.01315; energy -73779.667101
Zn1 0.00103 0.00000 0.00018
Y1 -0.00006 -0.00509 0.00432
Y2 -0.01057 -0.00593 0.01323
Y3 -0.00047 -0.00162 0.00166
Y4 0.00142 0.00248 0.00076
Y5 0.00045 0.00000 0.00225
Y6 -0.00047 0.00162 0.00166
Y7 -0.00006 0.00509 0.00432
Y8 -0.01057 0.00593 0.01323
Y9 0.05063 0.00000 -0.05317
Y10 0.00142 -0.00248 0.00076
Y11 -0.00349 0.00000 -0.00582
Y12 -0.00257 0.00000 -0.00104
Sn1 -0.01395 -0.00773 -0.00022
Sn2 0.00039 0.00000 0.01576
Sn3 0.00081 0.00000 0.00238
Sn4 -0.01395 0.00773 -0.00022

Y9 moved by 0.00722 0.00000 -0.01315; energy -73779.666971
Zn1 -0.00103 0.00000 -0.00019
Y1 0.00086 0.00602 -0.00429
Y2 0.00949 0.00654 -0.01310
Y3 0.00003 0.00114 -0.00221
Y4 -0.00096 -0.00206 -0.00024
Y5 -0.00299 0.00000 -0.00180
Y6 0.00003 -0.00114 -0.00221
Y7 0.00086 -0.00602 -0.00429
Y8 0.00949 -0.00654 -0.01310
Y9 -0.05067 0.00000 0.05581
Y10 -0.00096 0.00206 -0.00024
Y11 0.00619 0.00000 0.00534
Y12 0.00259 0.00000 -0.00098
Sn1 0.01419 0.00931 0.00031
Sn2 -0.00163 0.00000 -0.01864
Sn3 0.00031 0.00000 -0.00046
Sn4 0.01419 -0.00931 0.00031

Sn1 moved by 0.01235 -0.00852 0.00000; energy -73779.666608
Zn1 0.00124 -0.00152 -0.00069
Y1 0.02349 -0.01403 0.02157
Y2 0.00524 0.00468 0.00640
Y3 0.00146 -0.00191 -0.00042
Y4 0.02135 -0.01755 -0.02260
Y5 -0.00192 -0.00241 0.00478
Y6 0.00226 0.00369 -0.00423
Y7 0.00054 -0.00147 -0.00088
Y8 0.00077 -0.00067 0.00019
Y9 0.01180 0.00627 -0.00012
Y10 0.00076 -0.00026 0.00097
Y11 0.00241 -0.00565 -0.01150
Y12 0.03267 -0.01712 -0.00231
Sn1 -0.10501 0.05981 0.00764
Sn2 -0.00016 0.00022 0.00016
Sn3 0.00156 -0.00078 0.00166
Sn4 0.00152 -0.01130 -0.00061

Sn1 moved by -0.01235 0.00852 0.00000; energy -73779.666740
Zn1 -0.00127 0.00159 0.00069
Y1 -0.02337 0.01546 -0.02241
Y2 -0.00622 -0.00384 -0.00645
Y3 -0.00192 0.00138 -0.00016
Y4 -0.02162 0.01877 0.02422
Y5 -0.00071 0.00249 -0.00443
Y6 -0.00282 -0.00320 0.00364
Y7 0.00029 0.00066 0.00088
Y8 -0.00159 -0.00021 -0.00021
Y9 -0.01203 -0.00650 0.00218
Y10 -0.00032 -0.00022 -0.00038
Y11 0.00017 0.00560 0.01090
Y12 -0.03101 0.01623 0.00020
Sn1 0.10542 -0.05839 -0.00752
Sn2 -0.00093 -0.00020 -0.00201
Sn3 -0.00048 0.00081 0.00023
Sn4 -0.00160 0.00958 0.00061

Sn1 moved by -0.00722 0.00000 0.01315; energy -73779.666626
Zn1 -0.00046 0.00004 0.00191
Y1 0.00762 -0.00236 0.00535
Y2 0.00678 0.00314 0.00513
Y3 -0.00055 0.00056 0.00035
Y4 -0.02306 0.01860 0.02416
Y5 -0.00486 -0.01119 0.02079
Y6 -0.02258 -0.01711 0.02277
Y7 -0.00009 0.00151 0.00226
Y8 -0.00091 -0.00236 0.00224
Y9 -0.01321 -0.00663 0.00124
Y10 -0.00007 -0.00105 0.00091
Y11 -0.00223 0.01057 0.01949
Y12 -0.01293 0.00646 -0.00068
Sn1 0.06959 0.00043 -0.10631
Sn2 -0.00126 -0.00004 -0.00095
Sn3 -0.00020 0.00006 0.00087
Sn4 -0.00156 -0.00064 0.00048

Sn2 moved by 0.01235 -0.00852 0.00000; energy -73779.666938
Zn1 0.00020 -0.00051 -0.00184
Y1 0.00166 -0.00268 -0.00283
Y2 0.01343 -0.01276 -0.01499
Y3 0.01678 -0.01158 -0.00863
Y4 0.00224 0.00039 0.00119
Y5 -0.00075 -0.00391 -0.00124
Y6 0.00634 0.00411 -0.00239
Y7 0.00368 -0.00520 0.00452
Y8 -0.00051 0.00180 0.00046
Y9 0.00334 -0.00057 0.00374
Y10 0.00858 -0.00387 0.00634
Y11 0.01406 -0.00192 0.00162
Y12 0.00041 -0.00079 -0.00056
Sn1 0.00036 0.00086 -0.00046
Sn2 -0.07479 0.03808 0.01407
Sn3 0.00391 -0.00003 0.00113
Sn4 0.00106 -0.00144 -0.00014

Sn2 moved by -0.01235 0.00852 0.00000; energy -73779.666970
Zn1 -0.00021 0.00050 0.00190
Y1 -0.00075 0.00345 0.00284
Y2 -0.01392 0.01317 0.01431
Y3 -0.01823 0.01179 0.00866
Y4 -0.00172 0.00005 -0.00067
Y5 -0.00193 0.00394 0.00170
Y6 -0.00692 -0.00381 0.00189
Y7 -0.00275 0.00403 -0.00434
Y8 -0.00039 -0.00268 -0.00041
Y9 -0.00339 0.00060 -0.00185
Y10 -0.00842 0.00365 -0.00616
Y11 -0.01062 0.00199 -0.00197
Y12 -0.00037 0.00077 -0.00146
Sn1 -0.00035 0.00053 0.00046
Sn2 0.07390 -0.03804 -0.01576
Sn3 -0.00287 0.00001 0.00072
Sn4 -0.00105 0.00005 0.00014

Sn2 moved by -0.00722 0.00000 0.01315; energy -73779.666705
Zn1 -0.00051 0.00000 0.00678
Y1 -0.00054 0.00162 0.00203
Y2 -0.01677 0.01479 0.01531
Y3 -0.01255 0.00958 0.00727
Y4 0.00407 0.00340 0.00216
Y5 -0.00015 0.00000 0.00110
Y6 -0.01255 -0.00958 0.00727
Y7 -0.00054 -0.00162 0.00203
Y8 -0.01677 -0.01479 0.01531
Y9 -0.00302 0.00000 0.01646
Y10 0.00407 -0.00340 0.00216
Y11 -0.00304 0.00000 0.00189
Y12 -0.00025 0.00000 0.00012
Sn1 0.00055 0.00014 0.00065
Sn2 0.05869 0.00000 -0.08174
Sn3 -0.00123 0.00000 0.00055
Sn4 0.00055 -0.00014 0.00065

Sn2 moved by 0.00722 0.00000 -0.01315; energy -73779.666955
Zn1 0.00051 0.00000 -0.00674
Y1 0.00135 -0.00088 -0.00206
Y2 0.01649 -0.01477 -0.01595
Y3 0.01156 -0.00959 -0.00768
Y4 -0.00360 -0.00298 -0.00155
Y5 -0.00250 0.00000 -0.00061
Y6 0.01156 0.00959 -0.00768
Y7 0.00135 0.00088 -0.00206
Y8 0.01649 0.01477 -0.01595
Y9 0.00306 0.00000 -0.01348
Y10 -0.00360 0.00298 -0.00155
Y11 0.00582 0.00000 -0.00231
Y12 0.00030 0.00000 -0.00214
Sn1 -0.00054 0.00124 -0.00067
Sn2 -0.06001 0.00000 0.07975
Sn3 0.00230 0.00000 0.00136
Sn4 -0.00054 -0.00124 -0.00067
```

The force constants are Φ(iα, jβ) = −ΔF(jβ)/Δu(iα), with the forces at rest taken off. In the first cell the force on Zn1 changes by -0.03378 eV/Å along its shift, so its spring that way is 0.03378/0.015 = 2.252 eV/Å² from this one sense. The two senses are averaged, and symmetry supplies the other atoms.

An exact Φ is symmetric, and each row sums to zero over the atoms, since moving the whole crystal costs nothing. The raw one is asymmetric by 8.8e-05 eV/Å² in root mean square and 0.00051 at most, and its sums miss zero by up to 5.8e-05. Both faults were taken out. That repair, weighted by the masses and applied to a mode's eigenvector, measures the mode's noise, which is taken as no less than the root-mean-square asymmetry divided by the mode's mean mass, weighted by the squared displacements. For the lowest mode its size is 1.92e-06 eV/Å²/amu, which is worth 521.47 × √1.92e-06 = 0.7 cm⁻¹. A mode whose frequency is under its own noise can't be told from zero.

Each site's own block of Φ gives the springs that hold it when all other atoms stand still, and the frequencies at which it would rattle alone:

| Site | Atoms | Principal springs (eV/Å²) | Lone frequencies (cm⁻¹) |
| --- | --- | --- | --- |
| Zn1 | 1 | 1.35 2.56 3.23 | 75 103 116 |
| Y1 | 4 | 3.74 4.75 6.83 | 107 121 145 |
| Y3 | 4 | 4.30 4.35 7.19 | 115 115 148 |
| Y5 | 2 | 4.19 4.61 6.09 | 113 119 136 |
| Y9 | 2 | 4.26 5.15 7.47 | 114 125 151 |
| Sn1 | 2 | 6.94 7.41 8.86 | 126 130 142 |
| Sn2 | 2 | 4.47 4.51 6.99 | 101 102 127 |

### The modes

Dividing Φ by the square roots of the two masses gives the dynamical matrix, whose eigenvalues are the squared frequencies. Three are the crystal's rigid translations, which leaves 48 optical modes. The matrix was first split by the point group's representations, so that each mode has a label however close two frequencies lie. By symmetry the optical modes are 13Ag + 11Bg, allowed in Raman spectra alone; 10Au + 14Bu, allowed in infrared spectra alone.

For the highest mode the eigenvalue is 0.1336 eV/Å²/amu, and 521.47 × √0.1336 = 190.6 cm⁻¹. The number of atoms that take part is the inverse of the sum of the squares of their shares of the kinetic energy.

| Mode | cm⁻¹ | THz | Symmetry | Allowed in | Atoms taking part | Kinetic energy and motion |
| --- | --- | --- | --- | --- | --- | --- |
| 1 | 55.3 | 1.66 | Bg | Raman | 10.3 | Y 85% |
| 2 | 57.0 | 1.71 | Bu | infrared | 2.6 | Zn 62%, Y 36% |
| 3 | 65.1 | 1.95 | Bu | infrared | 10.8 | Y 61%, Sn 35% |
| 4 | 67.2 | 2.02 | Au | infrared | 10.2 | Y 56%, Sn 27%, Zn 17% |
| 5 | 70.4 | 2.11 | Bg | Raman | 6.1 | Sn 58%, Y 42% |
| 6 | 74.3 | 2.23 | Ag | Raman | 11.4 | Y 67%, Sn 33% |
| 7 | 83.9 | 2.52 | Au | infrared | 7.8 | Y 52%, Zn 26%, Sn 22% |
| 8 | 86.4 | 2.59 | Bg | Raman | 9.1 | Y 87% |
| 9 | 87.5 | 2.62 | Au | infrared | 8.2 | Y 72%, Sn 28% |
| 10 | 88.7 | 2.66 | Ag | Raman | 6.2 | Sn 68%, Y 32% |
| 11 | 91.5 | 2.74 | Bu | infrared | 2.7 | Zn 59%, Y 37% |
| 12 | 94.3 | 2.83 | Ag | Raman | 9.9 | Y 90% |
| 13 | 94.6 | 2.84 | Bg | Raman | 7.1 | Y 71%, Sn 29% |
| 14 | 98.0 | 2.94 | Bg | Raman | 7.4 | Y 95% |
| 15 | 99.4 | 2.98 | Bu | infrared | 12.1 | Y 69%, Sn 29% |
| 16 | 103.4 | 3.10 | Bg | Raman | 10.6 | Y 66%, Sn 34% |
| 17 | 104.8 | 3.14 | Ag | Raman | 7.4 | Y 51%, Sn 49% |
| 18 | 106.9 | 3.20 | Bu | infrared | 11.8 | Y 54%, Sn 43% |
| 19 | 109.5 | 3.28 | Ag | Raman | 8.5 | Y 75%, Sn 25% |
| 20 | 115.2 | 3.45 | Bu | infrared | 13.0 | Y 62%, Sn 32% |
| 21 | 117.0 | 3.51 | Au | infrared | 4.2 | Y 49%, Zn 43% |
| 22 | 117.3 | 3.52 | Ag | Raman | 11.5 | Y 87% |
| 23 | 119.9 | 3.60 | Au | infrared | 8.9 | Y 76%, Sn 22% |
| 24 | 120.1 | 3.60 | Bu | infrared | 8.4 | Y 46%, Sn 40% |
| 25 | 126.8 | 3.80 | Au | infrared | 8.2 | Y 97% |
| 26 | 127.9 | 3.84 | Bg | Raman | 10.6 | Y 87% |
| 27 | 129.1 | 3.87 | Ag | Raman | 7.1 | Y 92% |
| 28 | 131.3 | 3.94 | Bu | infrared | 7.3 | Y 76%, Sn 21% |
| 29 | 131.4 | 3.94 | Au | infrared | 7.7 | Y 98% |
| 30 | 134.5 | 4.03 | Au | infrared | 8.1 | Y 64%, Sn 35% |
| 31 | 134.8 | 4.04 | Bg | Raman | 11.4 | Y 57%, Sn 43% |
| 32 | 135.7 | 4.07 | Bu | infrared | 11.1 | Y 80% |
| 33 | 137.7 | 4.13 | Ag | Raman | 8.6 | Y 85%, Sn 15% |
| 34 | 143.0 | 4.29 | Bu | infrared | 9.2 | Y 62%, Zn 20%, Sn 18% |
| 35 | 144.6 | 4.34 | Bg | Raman | 9.0 | Y 98% |
| 36 | 146.4 | 4.39 | Au | infrared | 5.9 | Y 93% |
| 37 | 148.6 | 4.46 | Ag | Raman | 12.6 | Y 89% |
| 38 | 153.7 | 4.61 | Ag | Raman | 12.5 | Y 97% |
| 39 | 157.2 | 4.71 | Bu | infrared | 13.0 | Y 81%, Sn 18% |
| 40 | 162.1 | 4.86 | Bu | infrared | 15.3 | Y 78%, Sn 18% |
| 41 | 166.4 | 4.99 | Ag | Raman | 8.8 | Y 73%, Sn 27% |
| 42 | 167.4 | 5.02 | Bg | Raman | 7.7 | Y 56%, Sn 44% |
| 43 | 175.7 | 5.27 | Au | infrared | 9.5 | Y 77%, Sn 20% |
| 44 | 177.5 | 5.32 | Bu | infrared | 11.9 | Y 63%, Sn 37% |
| 45 | 178.1 | 5.34 | Ag | Raman | 6.9 | Y 92% |
| 46 | 178.7 | 5.36 | Bg | Raman | 8.3 | Y 55%, Sn 45% |
| 47 | 184.1 | 5.52 | Ag | Raman | 9.9 | Y 71%, Sn 29% |
| 48 | 190.6 | 5.72 | Bu | infrared | 8.7 | Y 62%, Sn 38% |

The eigenvectors of the lowest and highest modes follow, weighted by mass and of unit length, with one partner of any degenerate set:

| Atom | 55 cm⁻¹ (Bg) | 57 cm⁻¹ (Bu) | 65 cm⁻¹ (Bu) | 184 cm⁻¹ (Ag) | 191 cm⁻¹ (Bu) |
| --- | --- | --- | --- | --- | --- |
| Zn1 | 0.000 0.000 0.000 | -0.731 0.000 -0.284 | -0.171 0.000 -0.065 | 0.000 0.000 0.000 | -0.002 0.000 -0.017 |
| Y1 | 0.093 -0.003 0.152 | -0.048 -0.090 -0.108 | 0.168 -0.066 -0.083 | -0.147 0.053 -0.144 | 0.013 -0.066 0.121 |
| Y2 | 0.093 0.003 0.152 | -0.048 0.090 -0.108 | 0.168 0.066 -0.083 | 0.147 0.053 0.144 | 0.013 0.066 0.121 |
| Y3 | -0.069 0.188 -0.307 | 0.009 -0.094 0.177 | -0.039 0.010 0.062 | 0.202 -0.174 -0.216 | 0.118 -0.173 -0.130 |
| Y4 | 0.069 -0.188 0.307 | 0.009 -0.094 0.177 | -0.039 0.010 0.062 | -0.202 0.174 0.216 | 0.118 -0.173 -0.130 |
| Y5 | 0.000 -0.292 0.000 | 0.196 0.000 -0.051 | -0.301 0.000 0.246 | 0.101 0.000 -0.028 | -0.080 0.000 -0.182 |
| Y6 | 0.069 0.188 0.307 | 0.009 0.094 0.177 | -0.039 -0.010 0.062 | 0.202 0.174 -0.216 | 0.118 0.173 -0.130 |
| Y7 | -0.093 -0.003 -0.152 | -0.048 0.090 -0.108 | 0.168 0.066 -0.083 | -0.147 -0.053 -0.144 | 0.013 0.066 0.121 |
| Y8 | -0.093 0.003 -0.152 | -0.048 -0.090 -0.108 | 0.168 -0.066 -0.083 | 0.147 -0.053 0.144 | 0.013 -0.066 0.121 |
| Y9 | 0.000 0.092 0.000 | 0.111 0.000 0.050 | 0.154 0.000 -0.208 | 0.123 0.000 -0.021 | 0.329 0.000 -0.018 |
| Y10 | -0.069 -0.188 -0.307 | 0.009 0.094 0.177 | -0.039 -0.010 0.062 | -0.202 -0.174 0.216 | 0.118 0.173 -0.130 |
| Y11 | 0.000 0.292 0.000 | 0.196 0.000 -0.051 | -0.301 0.000 0.246 | -0.101 0.000 0.028 | -0.080 0.000 -0.182 |
| Y12 | 0.000 -0.092 0.000 | 0.111 0.000 0.050 | 0.154 0.000 -0.208 | -0.123 0.000 0.021 | 0.329 0.000 -0.018 |
| Sn1 | 0.084 0.000 0.213 | -0.013 0.000 -0.055 | 0.108 0.000 0.282 | 0.000 -0.367 0.000 | -0.403 0.000 0.166 |
| Sn2 | 0.000 0.149 0.000 | 0.084 0.000 0.042 | -0.141 0.000 -0.255 | -0.090 0.000 0.063 | -0.038 0.000 0.030 |
| Sn3 | 0.000 -0.149 0.000 | 0.084 0.000 0.042 | -0.141 0.000 -0.255 | 0.090 0.000 -0.063 | -0.038 0.000 0.030 |
| Sn4 | -0.084 0.000 -0.213 | -0.013 0.000 -0.055 | 0.108 0.000 0.282 | 0.000 0.367 0.000 | -0.403 0.000 0.166 |

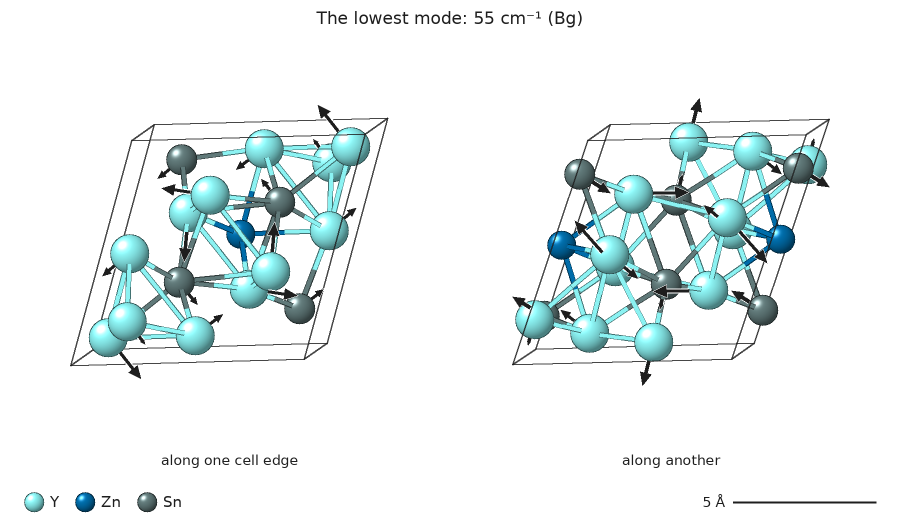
The lowest mode of polymorph F1 of Y12ZnSn4, at 55 cm⁻¹ (Bg). Its kinetic energy and motion: Y 85%. The arrows give the atoms' displacements, much enlarged and seen along two edges of the cell. Those under 15% of the largest are left out.

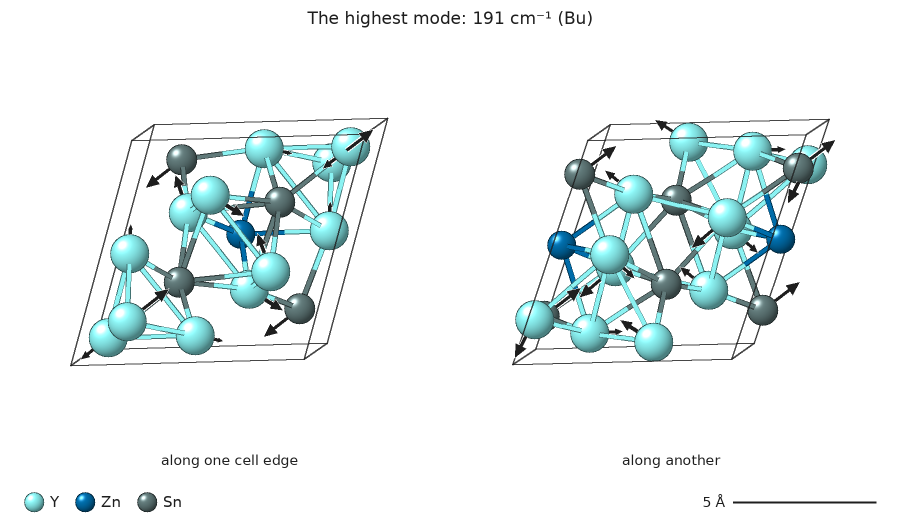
The highest mode of polymorph F1 of Y12ZnSn4, at 191 cm⁻¹ (Bu). Its kinetic energy and motion: Y 62%, Sn 38%. The arrows give the atoms' displacements, much enlarged and seen along two edges of the cell. Those under 15% of the largest are left out.

### Convergence and error bars

To test the settings, a mode was frozen in, by 0.03 Å for the atom that moves most, in both senses. The table has its normal coordinate Q in Å √amu, and the returned forces projected on it, in eV/(Å √amu). The frequency is 521.47 times the root of (F₋ − F₊)/2Q.

| Mode | k-mesh | Cutoff (eV) | Q | F₊ | F₋ | cm⁻¹ |
| --- | --- | --- | --- | --- | --- | --- |
| 55 cm⁻¹ (Bg) | 5×5×5 | 500 | 0.77295 | -0.008687 | 0.008687 | 55.28 |
| 55 cm⁻¹ (Bg) | 8×7×7 | 500 | 0.77295 | -0.008683 | 0.008683 | 55.27 |
| 55 cm⁻¹ (Bg) | 5×5×5 | 650 | 0.77295 | -0.008688 | 0.008688 | 55.29 |
| 191 cm⁻¹ (Bu) | 5×5×5 | 500 | 0.75050 | -0.100424 | 0.100424 | 190.75 |
| 191 cm⁻¹ (Bu) | 8×7×7 | 500 | 0.75050 | -0.100408 | 0.100408 | 190.74 |
| 191 cm⁻¹ (Bu) | 5×5×5 | 650 | 0.75050 | -0.100349 | 0.100349 | 190.68 |

So the mode at 55 cm⁻¹ (Bg) moves by 0.01 for the finer mesh, 0.00 for the higher cutoff, 0.01 for freezing the mode in place of single atoms and 0.00 for the noise in the force constants, which add in quadrature to ±0.1 cm⁻¹.

So the mode at 191 cm⁻¹ (Bu) moves by 0.01 for the finer mesh, 0.07 for the higher cutoff, 0.12 for freezing the mode in place of single atoms and 0.00 for the noise in the force constants, which add in quadrature to ±0.2 cm⁻¹.

The error bars are numerical, and rounded up. They leave out the functional's own error, which is usually the larger, and all effects of temperature.

### Against the learned potential

The search for structures calculated the same modes in its learned interatomic potential, which is neither PET-MAD nor PET-OMat, and returned the frequencies in the last column.

| Place | DFT (cm⁻¹) | Potential (cm⁻¹) |
| --- | --- | --- |
| 1 | 55 | 53 |
| 2 | 57 | 59 |
| 3 | 65 | 67 |
| 4 | 67 | 68 |
| 5 | 70 | 75 |
| 6 | 74 | 79 |
| 7 | 84 | 87 |
| 8 | 86 | 89 |
| 9 | 88 | 89 |
| 10 | 89 | 90 |
| 11 | 92 | 93 |
| 12 | 94 | 94 |
| 13 | 95 | 94 |
| 14 | 98 | 101 |
| 15 | 99 | 102 |
| 16 | 103 | 105 |
| 17 | 105 | 105 |
| 18 | 107 | 108 |
| 19 | 109 | 111 |
| 20 | 115 | 114 |
| 21 | 117 | 118 |
| 22 | 117 | 118 |
| 23 | 120 | 120 |
| 24 | 120 | 121 |
| 25 | 127 | 128 |
| 26 | 128 | 130 |
| 27 | 129 | 131 |
| 28 | 131 | 133 |
| 29 | 131 | 133 |
| 30 | 135 | 136 |
| 31 | 135 | 136 |
| 32 | 136 | 140 |
| 33 | 138 | 140 |
| 34 | 143 | 145 |
| 35 | 145 | 147 |
| 36 | 146 | 150 |
| 37 | 149 | 151 |
| 38 | 154 | 156 |
| 39 | 157 | 157 |
| 40 | 162 | 162 |
| 41 | 166 | 168 |
| 42 | 167 | 170 |
| 43 | 176 | 177 |
| 44 | 178 | 179 |
| 45 | 178 | 179 |
| 46 | 179 | 180 |
| 47 | 184 | 186 |
| 48 | 191 | 192 |

Paired in order of frequency, the learned potential's 48 optical modes differ from DFT's by 2 cm⁻¹ in root mean square, and by 5 at most. Above 100 cm⁻¹ the potential is 1.2% higher at the median. Its lowest is 53 cm⁻¹ and its highest 192. Each method is on its own relaxed cell.

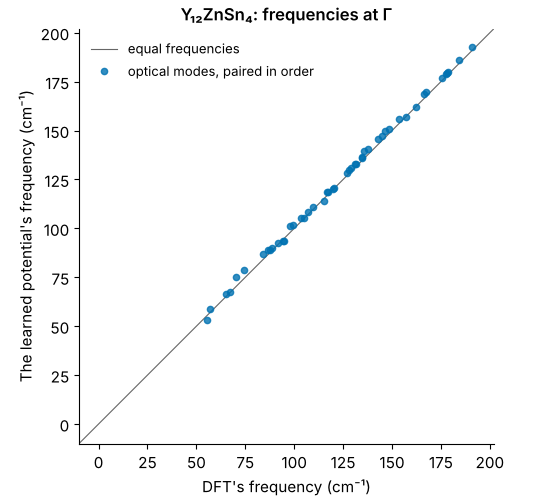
The optical frequencies at Γ of polymorph F1 of Y12ZnSn4, in the learned potential against DFT, paired in order of frequency and not by symmetry. An imaginary frequency is drawn as negative.


```
Our DFT code, r²SCAN+rVV10, a relaxation of the cell and the atoms: 17 atoms (C2/m at rest), 5×5×5 k-points, 500 eV, 5 s on one NVIDIA H100 GPU
Our DFT code, r²SCAN+rVV10, the forces and stress at rest: 17 atoms (C2/m at rest), 5×5×5 k-points, 500 eV, 4 s on one NVIDIA H100 GPU
Our DFT code, r²SCAN+rVV10, the forces of a displaced cell: 17 atoms (C2/m at rest), 5×5×5 k-points, 500 eV, 4 s (median of 29 runs) on one NVIDIA H100 GPU
Our DFT code, r²SCAN+rVV10, the forces of a frozen mode: 17 atoms (C2/m at rest), 5×5×5 k-points, 500 eV, 4 s (median of 4 runs) on one NVIDIA H100 GPU
Our DFT code, r²SCAN+rVV10, the forces of a frozen mode: 17 atoms (C2/m at rest), 8×7×7 k-points, 500 eV, 6 s (median of 4 runs) on one NVIDIA H100 GPU
Our DFT code, r²SCAN+rVV10, the forces of a frozen mode: 17 atoms (C2/m at rest), 5×5×5 k-points, 650 eV, 4 s (median of 4 runs) on one NVIDIA H100 GPU
```

### Limits

Only Γ was calculated, so these modes say nothing of distortions that enlarge the cell. They are harmonic, at 0 K.

## The vibrations under pressure: polymorph F1 of Y12ZnSn4

The state of this polymorph that was run is F1-1.

The modes are from r²SCAN+rVV10, in our DFT code. The log of the vibrations tells of the occupations.

Pressure shortens bonds and usually raises their frequencies, and a mode that falls instead may point to a coming distortion. The elastic constants and the atoms' shifts under strain, from strained cells, gave the cell and the atoms for a small pressure of each sign. Each of those cells then had its force constants calculated as the relaxed one had, by displacements of 0.015 Å in r²SCAN+rVV10, in our DFT code.

The relaxed cell was strained in each of the six ways, in both senses, with the atoms held at their fractional places. The stress in GPa, positive in tension, and the forces in eV/Å are from r²SCAN+rVV10 on a mesh of 6×5×5 k-points. Shears are engineering strains, and tensors are listed as xx, yy, zz, yz, xz and xy. Our DFT code returned:

```
strain xx +1%
stress 1.0854 0.3528 0.3624 0.0000 -0.0148 0.0000
Zn1 0.00000 0.00000 0.00000
Y1 0.01275 -0.00538 0.02830
Y2 -0.01275 -0.00538 -0.02830
Y3 0.00046 0.00000 0.02120
Y4 -0.00046 0.00000 -0.02120
Y5 0.01139 0.00000 0.03381
Y6 0.00046 0.00000 0.02120
Y7 0.01275 0.00538 0.02830
Y8 -0.01275 0.00538 -0.02830
Y9 0.05665 0.00000 0.02243
Y10 -0.00046 0.00000 -0.02120
Y11 -0.01139 0.00000 -0.03381
Y12 -0.05665 0.00000 -0.02243
Sn1 0.00000 0.02908 0.00000
Sn2 -0.01471 0.00000 -0.01921
Sn3 0.01471 0.00000 0.01921
Sn4 0.00000 -0.02908 0.00000

strain xx -1%
stress -1.1432 -0.3926 -0.3740 0.0000 -0.0003 0.0000
Zn1 0.00000 0.00000 0.00000
Y1 -0.01131 0.00372 -0.03371
Y2 0.01131 0.00372 0.03371
Y3 -0.00301 0.00236 -0.02028
Y4 0.00301 -0.00236 0.02028
Y5 -0.01760 0.00000 -0.03879
Y6 -0.00301 -0.00236 -0.02028
Y7 -0.01131 -0.00372 -0.03371
Y8 0.01131 -0.00372 0.03371
Y9 -0.06284 0.00000 -0.01932
Y10 0.00301 0.00236 0.02028
Y11 0.01760 0.00000 0.03879
Y12 0.06284 0.00000 0.01932
Sn1 0.00000 -0.02457 0.00000
Sn2 0.01474 0.00000 0.01594
Sn3 -0.01474 0.00000 -0.01594
Sn4 0.00000 0.02457 0.00000

strain yy +1%
stress 0.3657 0.9988 0.3700 0.0000 -0.0723 0.0000
Zn1 0.00000 0.00000 0.00000
Y1 0.00902 -0.00464 -0.01061
Y2 -0.00902 -0.00464 0.01061
Y3 -0.01271 0.00731 0.02730
Y4 0.01271 -0.00731 -0.02730
Y5 0.01755 0.00000 -0.02910
Y6 -0.01271 -0.00731 0.02730
Y7 0.00902 0.00464 -0.01061
Y8 -0.00902 0.00464 0.01061
Y9 0.02880 0.00000 -0.00041
Y10 0.01271 0.00731 -0.02730
Y11 -0.01755 0.00000 0.02910
Y12 -0.02880 0.00000 0.00041
Sn1 0.00000 -0.02764 0.00000
Sn2 -0.00190 0.00000 -0.00771
Sn3 0.00190 0.00000 0.00771
Sn4 0.00000 0.02764 0.00000

strain yy -1%
stress -0.3793 -1.0708 -0.3799 0.0000 0.0628 0.0000
Zn1 0.00000 0.00000 0.00000
Y1 -0.00718 0.00340 0.00901
Y2 0.00718 0.00340 -0.00901
Y3 0.01111 -0.00671 -0.02698
Y4 -0.01111 0.00671 0.02698
Y5 -0.01684 0.00000 0.02742
Y6 0.01111 0.00671 -0.02698
Y7 -0.00718 -0.00340 0.00901
Y8 0.00718 -0.00340 -0.00901
Y9 -0.02922 0.00000 0.00307
Y10 -0.01111 -0.00671 0.02698
Y11 0.01684 0.00000 -0.02742
Y12 0.02922 0.00000 -0.00307
Sn1 0.00000 0.03616 0.00000
Sn2 0.00091 0.00000 0.00166
Sn3 -0.00091 0.00000 -0.00166
Sn4 0.00000 -0.03616 0.00000

strain zz +1%
stress 0.3629 0.3549 1.0274 0.0000 -0.0142 0.0000
Zn1 0.00000 0.00000 0.00000
Y1 0.03895 0.00204 -0.00096
Y2 -0.03895 0.00204 0.00096
Y3 -0.01710 0.00064 0.00634
Y4 0.01710 -0.00064 -0.00634
Y5 0.01693 0.00000 -0.06903
Y6 -0.01710 -0.00064 0.00634
Y7 0.03895 -0.00204 -0.00096
Y8 -0.03895 -0.00204 0.00096
Y9 -0.01061 0.00000 -0.04240
Y10 0.01710 0.00064 -0.00634
Y11 -0.01693 0.00000 0.06903
Y12 0.01061 0.00000 0.04240
Sn1 0.00000 0.02508 0.00000
Sn2 0.01386 0.00000 0.03260
Sn3 -0.01386 0.00000 -0.03260
Sn4 0.00000 -0.02508 0.00000

strain zz -1%
stress -0.3733 -0.3950 -1.0745 0.0000 0.0023 0.0000
Zn1 0.00000 0.00000 0.00000
Y1 -0.03810 -0.00455 -0.00496
Y2 0.03810 -0.00455 0.00496
Y3 0.01523 0.00145 -0.00689
Y4 -0.01523 -0.00145 0.00689
Y5 -0.01774 0.00000 0.07048
Y6 0.01523 -0.00145 -0.00689
Y7 -0.03810 0.00455 -0.00496
Y8 0.03810 0.00455 0.00496
Y9 0.01226 0.00000 0.05013
Y10 -0.01523 0.00145 0.00689
Y11 0.01774 0.00000 -0.07048
Y12 -0.01226 0.00000 -0.05013
Sn1 0.00000 -0.02068 0.00000
Sn2 -0.01313 0.00000 -0.04179
Sn3 0.01313 0.00000 0.04179
Sn4 0.00000 0.02068 0.00000

strain yz +2%
stress -0.0123 -0.0299 -0.0212 0.8949 -0.0022 -0.0582
Zn1 0.00000 0.00000 0.00000
Y1 -0.05076 -0.01018 0.00690
Y2 -0.04975 0.00736 0.01041
Y3 -0.02006 0.05696 0.00614
Y4 0.02006 -0.05696 -0.00614
Y5 -0.00039 -0.03977 0.00023
Y6 0.02074 0.05789 -0.00798
Y7 0.04975 -0.00736 -0.01041
Y8 0.05076 0.01018 -0.00690
Y9 0.00085 0.00175 0.00022
Y10 -0.02074 -0.05789 0.00798
Y11 0.00039 0.03977 -0.00023
Y12 -0.00085 -0.00175 -0.00022
Sn1 0.01163 -0.00088 0.04307
Sn2 -0.00033 -0.00794 0.00146
Sn3 0.00033 0.00794 -0.00146
Sn4 -0.01163 0.00088 -0.04307

strain yz -2%
stress -0.0123 -0.0299 -0.0212 -0.8949 -0.0022 0.0582
Zn1 0.00000 0.00000 0.00000
Y1 0.04975 0.00736 -0.01041
Y2 0.05076 -0.01018 -0.00690
Y3 0.02074 -0.05789 -0.00798
Y4 -0.02074 0.05789 0.00798
Y5 -0.00039 0.03977 0.00023
Y6 -0.02006 -0.05696 0.00614
Y7 -0.05076 0.01018 0.00690
Y8 -0.04975 -0.00736 0.01041
Y9 0.00085 -0.00175 0.00022
Y10 0.02006 0.05696 -0.00614
Y11 0.00039 -0.03977 -0.00023
Y12 -0.00085 0.00175 -0.00022
Sn1 -0.01163 -0.00088 -0.04307
Sn2 -0.00033 0.00794 0.00146
Sn3 0.00033 -0.00794 -0.00146
Sn4 0.01163 0.00088 0.04307

strain xz +2%
stress -0.0329 -0.1590 -0.0317 0.0000 0.8548 0.0000
Zn1 0.00000 0.00000 0.00000
Y1 0.03691 -0.04040 0.03652
Y2 -0.03691 -0.04040 -0.03652
Y3 0.03468 -0.01410 -0.03374
Y4 -0.03468 0.01410 0.03374
Y5 0.07371 0.00000 0.02995
Y6 0.03468 0.01410 -0.03374
Y7 0.03691 0.04040 0.03652
Y8 -0.03691 0.04040 -0.03652
Y9 0.01862 0.00000 -0.04559
Y10 -0.03468 -0.01410 0.03374
Y11 -0.07371 0.00000 -0.02995
Y12 -0.01862 0.00000 0.04559
Sn1 0.00000 0.00220 0.00000
Sn2 0.01501 0.00000 0.03387
Sn3 -0.01501 0.00000 -0.03387
Sn4 0.00000 -0.00220 0.00000

strain xz -2%
stress -0.0033 0.1110 0.0007 0.0000 -0.8651 0.0000
Zn1 0.00000 0.00000 0.00000
Y1 -0.03891 0.03725 -0.04003
Y2 0.03891 0.03725 0.04003
Y3 -0.03267 0.01716 0.03349
Y4 0.03267 -0.01716 -0.03349
Y5 -0.07247 0.00000 -0.03576
Y6 -0.03267 -0.01716 0.03349
Y7 -0.03891 -0.03725 -0.04003
Y8 0.03891 -0.03725 0.04003
Y9 -0.01297 0.00000 0.04693
Y10 0.03267 0.01716 -0.03349
Y11 0.07247 0.00000 0.03576
Y12 0.01297 0.00000 -0.04693
Sn1 0.00000 -0.01597 0.00000
Sn2 -0.01013 0.00000 -0.03156
Sn3 0.01013 0.00000 0.03156
Sn4 0.00000 0.01597 0.00000

strain xy +2%
stress -0.0216 -0.0274 -0.0161 -0.0581 -0.0040 0.9277
Zn1 0.00000 0.00000 0.00000
Y1 -0.02521 0.00835 -0.05073
Y2 -0.02441 -0.01048 -0.04470
Y3 -0.00133 -0.02790 -0.00160
Y4 0.00133 0.02790 0.00160
Y5 0.00161 0.03114 -0.00095
Y6 -0.00098 -0.03002 0.00062
Y7 0.02441 0.01048 0.04470
Y8 0.02521 -0.00835 0.05073
Y9 -0.00366 0.06101 0.00144
Y10 0.00098 0.03002 -0.00062
Y11 -0.00161 -0.03114 0.00095
Y12 0.00366 -0.06101 -0.00144
Sn1 0.03810 0.00039 0.00080
Sn2 0.00332 -0.00545 -0.00117
Sn3 -0.00332 0.00545 0.00117
Sn4 -0.03810 -0.00039 -0.00080

strain xy -2%
stress -0.0216 -0.0274 -0.0161 0.0581 -0.0040 -0.9277
Zn1 0.00000 0.00000 0.00000
Y1 0.02441 -0.01048 0.04470
Y2 0.02521 0.00835 0.05073
Y3 -0.00098 0.03002 0.00062
Y4 0.00098 -0.03002 -0.00062
Y5 0.00162 -0.03114 -0.00095
Y6 -0.00133 0.02790 -0.00160
Y7 -0.02521 -0.00835 -0.05073
Y8 -0.02441 0.01048 -0.04470
Y9 -0.00366 -0.06102 0.00144
Y10 0.00133 -0.02790 0.00160
Y11 -0.00162 0.03114 0.00095
Y12 0.00366 0.06102 -0.00144
Sn1 -0.03810 0.00039 -0.00080
Sn2 0.00332 0.00545 -0.00117
Sn3 -0.00332 -0.00545 0.00117
Sn4 0.03810 -0.00039 0.00080
```

### The squeezed cell

Its vectors, as rows in Å, are:

```
-3.8742   0.0000   7.0419
 7.0489  -4.8600  -0.0050
 7.0489   4.8600  -0.0050
```

It returned this stress in GPa, positive in tension:

```
-0.6946   0.0000  -0.0015
 0.0000  -0.6942   0.0000
-0.0015   0.0000  -0.6951
```

So its pressure is +0.6937 GPa from the relaxed cell's 0.0009, at a volume -1.20% from it. The largest force left on an atom is 1.0 meV/Å. Its displaced cells returned these forces in eV/Å, with the shifts in Å:

```
at rest
Zn1 0.00000 0.00000 0.00000
Y1 0.00044 0.00044 -0.00002
Y2 -0.00044 0.00044 0.00002
Y3 -0.00008 -0.00030 -0.00018
Y4 0.00008 0.00030 0.00018
Y5 -0.00062 0.00000 0.00001
Y6 -0.00008 0.00030 -0.00018
Y7 0.00044 -0.00044 -0.00002
Y8 -0.00044 -0.00044 0.00002
Y9 0.00001 0.00000 0.00082
Y10 0.00008 -0.00030 0.00018
Y11 0.00062 0.00000 -0.00001
Y12 -0.00001 0.00000 -0.00082
Sn1 0.00000 0.00095 0.00000
Sn2 0.00000 0.00000 -0.00061
Sn3 0.00000 0.00000 0.00061
Sn4 0.00000 -0.00095 0.00000

Zn1 moved by 0.01235 -0.00851 -0.00001
Zn1 -0.02698 0.02263 0.01179
Y1 0.00162 0.00238 0.00151
Y2 0.00469 -0.00436 0.00595
Y3 0.00016 0.00230 -0.00234
Y4 0.00038 0.00295 -0.00203
Y5 -0.00115 0.00017 -0.00027
Y6 0.00813 -0.00852 -0.01094
Y7 0.00536 -0.00504 0.00567
Y8 0.00073 0.00152 0.00155
Y9 -0.00197 -0.00053 0.00071
Y10 0.00798 -0.00880 -0.01017
Y11 0.00007 0.00018 -0.00027
Y12 -0.00198 -0.00053 -0.00093
Sn1 0.00128 -0.00073 0.00026
Sn2 0.00021 -0.00053 -0.00098
Sn3 0.00023 -0.00054 0.00022
Sn4 0.00125 -0.00258 0.00027

Zn1 moved by -0.00723 0.00000 0.01314
Zn1 0.02832 0.00000 -0.04068
Y1 0.00051 -0.00059 -0.00131
Y2 -0.00036 0.00142 -0.00130
Y3 -0.00531 -0.00853 0.00727
Y4 -0.00550 -0.00835 0.00798
Y5 -0.00127 0.00000 0.00038
Y6 -0.00531 0.00853 0.00727
Y7 0.00051 0.00059 -0.00131
Y8 -0.00036 -0.00142 -0.00130
Y9 0.00075 0.00000 0.00091
Y10 -0.00550 0.00835 0.00798
Y11 -0.00009 0.00000 0.00039
Y12 0.00076 0.00000 -0.00070
Sn1 -0.00149 0.00099 0.00142
Sn2 -0.00207 0.00000 0.00521
Sn3 -0.00209 0.00000 0.00637
Sn4 -0.00149 -0.00099 0.00142

Y1 moved by -0.00723 0.00000 0.01314
Zn1 0.00209 0.00166 -0.00017
Y1 0.03176 0.01427 -0.06706
Y2 -0.00056 0.00151 0.00141
Y3 -0.00784 -0.00454 -0.00088
Y4 0.00144 0.00055 0.01032
Y5 0.00274 -0.00323 0.00842
Y6 -0.00592 0.00241 -0.00142
Y7 0.00102 -0.00300 -0.00106
Y8 -0.00103 0.00578 0.00881
Y9 -0.00249 -0.00560 0.00415
Y10 -0.00188 -0.00218 -0.00143
Y11 0.00242 -0.00043 0.00083
Y12 -0.01567 0.01068 0.00993
Sn1 0.00691 -0.00369 0.00488
Sn2 -0.00042 0.00500 0.00182
Sn3 -0.01183 -0.01785 0.01934
Sn4 -0.00073 -0.00133 0.00212

Y1 moved by 0.00723 0.00000 -0.01314
Zn1 -0.00210 -0.00167 0.00022
Y1 -0.03118 -0.01411 0.06759
Y2 -0.00028 -0.00067 -0.00136
Y3 0.00764 0.00392 0.00052
Y4 -0.00127 0.00011 -0.00953
Y5 -0.00400 0.00325 -0.00838
Y6 0.00578 -0.00183 0.00105
Y7 -0.00014 0.00213 0.00103
Y8 0.00027 -0.00681 -0.00917
Y9 0.00246 0.00547 -0.00247
Y10 0.00204 0.00159 0.00173
Y11 -0.00117 0.00037 -0.00086
Y12 0.01542 -0.01042 -0.01146
Sn1 -0.00690 0.00561 -0.00506
Sn2 0.00034 -0.00499 -0.00301
Sn3 0.01238 0.01859 -0.01875
Sn4 0.00071 -0.00054 -0.00211

Y1 moved by 0.01235 -0.00851 -0.00001
Zn1 0.00079 0.00143 0.00115
Y1 -0.06906 0.05294 -0.01815
Y2 -0.00112 -0.00278 0.00022
Y3 0.00920 0.00327 0.00063
Y4 -0.00306 0.00254 0.00389
Y5 0.00803 -0.00784 0.00695
Y6 0.01164 -0.00183 -0.00143
Y7 0.00106 -0.00889 -0.00080
Y8 0.00472 -0.00499 -0.00188
Y9 -0.00189 -0.00383 0.00299
Y10 0.00011 -0.00116 -0.00045
Y11 -0.00087 0.00073 -0.00269
Y12 0.01468 -0.01118 -0.00660
Sn1 0.02231 -0.01806 0.02138
Sn2 0.00155 -0.00268 -0.00152
Sn3 0.00156 0.00475 -0.00469
Sn4 0.00034 -0.00243 0.00101

Y1 moved by -0.01235 0.00851 0.00001
Zn1 -0.00081 -0.00140 -0.00117
Y1 0.06941 -0.05178 0.01719
Y2 0.00024 0.00359 -0.00017
Y3 -0.00948 -0.00392 -0.00099
Y4 0.00318 -0.00192 -0.00357
Y5 -0.00941 0.00805 -0.00719
Y6 -0.01150 0.00246 0.00106
Y7 -0.00014 0.00825 0.00077
Y8 -0.00559 0.00417 0.00183
Y9 0.00196 0.00384 -0.00137
Y10 0.00004 0.00059 0.00077
Y11 0.00227 -0.00098 0.00259
Y12 -0.01502 0.01142 0.00531
Sn1 -0.02160 0.01929 -0.02039
Sn2 -0.00162 0.00269 0.00035
Sn3 -0.00159 -0.00482 0.00594
Sn4 -0.00033 0.00049 -0.00096

Y1 moved by 0.01235 0.00851 -0.00001
Zn1 0.00550 0.00428 0.00250
Y1 -0.05844 -0.03683 0.00673
Y2 0.00096 0.00060 -0.00008
Y3 0.01500 0.00412 0.00133
Y4 -0.00215 0.00042 0.00148
Y5 0.00139 0.00244 0.00041
Y6 0.01131 0.00140 0.00158
Y7 -0.00140 0.01178 0.00119
Y8 0.00002 -0.00269 0.00374
Y9 0.00189 0.00522 -0.00232
Y10 -0.00239 -0.00215 -0.00216
Y11 -0.00152 0.00033 -0.00111
Y12 0.00510 -0.00277 -0.00361
Sn1 0.00820 -0.00701 0.00969
Sn2 0.00287 0.00569 0.00096
Sn3 0.01275 0.01623 -0.01907
Sn4 0.00093 -0.00105 -0.00124

Y1 moved by -0.01235 -0.00851 0.00001
Zn1 -0.00528 -0.00405 -0.00228
Y1 0.05907 0.03755 -0.00624
Y2 -0.00182 0.00025 0.00008
Y3 -0.01573 -0.00495 -0.00173
Y4 0.00228 0.00016 -0.00112
Y5 -0.00260 -0.00245 -0.00036
Y6 -0.01115 -0.00074 -0.00188
Y7 0.00230 -0.01247 -0.00119
Y8 -0.00085 0.00186 -0.00365
Y9 -0.00190 -0.00533 0.00409
Y10 0.00256 0.00156 0.00250
Y11 0.00278 -0.00036 0.00111
Y12 -0.00509 0.00280 0.00196
Sn1 -0.00834 0.00877 -0.00966
Sn2 -0.00297 -0.00605 -0.00237
Sn3 -0.01234 -0.01575 0.01950
Sn4 -0.00092 -0.00080 0.00125

Y3 moved by -0.00723 0.00000 0.01314
Zn1 -0.00940 -0.00997 0.00569
Y1 -0.00555 -0.00157 0.00022
Y2 -0.00127 0.00068 -0.00098
Y3 0.05085 -0.02091 -0.07677
Y4 -0.00147 -0.00192 -0.00004
Y5 -0.00002 0.00201 -0.00021
Y6 0.00115 -0.00029 -0.00138
Y7 -0.00603 -0.00289 -0.00158
Y8 0.00380 -0.00270 0.01173
Y9 0.00367 -0.00170 0.00487
Y10 -0.00047 0.00047 0.02322
Y11 -0.00128 -0.00055 0.00226
Y12 0.00128 0.00250 -0.00033
Sn1 -0.00040 0.00209 0.00060
Sn2 -0.01314 0.00985 0.00655
Sn3 0.00097 0.00151 0.00085
Sn4 -0.02269 0.02340 0.02530

Y3 moved by 0.00723 0.00000 -0.01314
Zn1 0.00903 0.00955 -0.00537
Y1 0.00643 0.00243 -0.00030
Y2 0.00043 0.00016 0.00096
Y3 -0.05032 0.02025 0.07559
Y4 0.00161 0.00246 0.00040
Y5 -0.00116 -0.00195 0.00020
Y6 -0.00131 0.00101 0.00102
Y7 0.00680 0.00198 0.00151
Y8 -0.00469 0.00181 -0.01130
Y9 -0.00367 0.00175 -0.00328
Y10 0.00076 -0.00114 -0.02325
Y11 0.00247 0.00049 -0.00228
Y12 -0.00127 -0.00251 -0.00132
Sn1 0.00038 -0.00020 -0.00057
Sn2 0.01374 -0.01031 -0.00792
Sn3 -0.00098 -0.00147 0.00035
Sn4 0.02176 -0.02429 -0.02442

Y3 moved by 0.01235 -0.00851 -0.00001
Zn1 0.00029 0.00262 0.00055
Y1 0.01003 0.00432 0.00070
Y2 -0.00256 0.00274 -0.00425
Y3 -0.07519 0.06022 0.01919
Y4 0.00106 0.00149 0.00068
Y5 0.00060 0.00139 0.00018
Y6 -0.00324 -0.01634 -0.00117
Y7 0.01131 -0.00180 0.00190
Y8 -0.00392 0.00126 -0.00082
Y9 0.01057 -0.00755 0.00736
Y10 -0.00057 -0.00003 -0.00016
Y11 0.00827 -0.01328 0.00452
Y12 -0.00074 -0.00254 -0.00158
Sn1 0.00171 -0.00072 0.00014
Sn2 0.01872 -0.01260 -0.00916
Sn3 0.00402 0.00308 0.00444
Sn4 0.01968 -0.02226 -0.02252

Y3 moved by -0.01235 0.00851 0.00001
Zn1 -0.00026 -0.00265 -0.00052
Y1 -0.00907 -0.00346 -0.00075
Y2 0.00176 -0.00189 0.00425
Y3 0.07476 -0.06091 -0.02015
Y4 -0.00089 -0.00090 -0.00034
Y5 -0.00180 -0.00134 -0.00020
Y6 0.00301 0.01677 0.00079
Y7 -0.01075 0.00092 -0.00199
Y8 0.00304 -0.00214 0.00077
Y9 -0.01024 0.00741 -0.00545
Y10 0.00081 -0.00058 0.00074
Y11 -0.00717 0.01360 -0.00462
Y12 0.00071 0.00252 -0.00009
Sn1 -0.00171 0.00267 -0.00011
Sn2 -0.01774 0.01193 0.00736
Sn3 -0.00404 -0.00312 -0.00329
Sn4 -0.02042 0.02117 0.02361

Y3 moved by 0.01235 0.00851 -0.00001
Zn1 0.00789 0.00849 -0.00591
Y1 0.01592 0.00534 -0.00168
Y2 -0.00072 0.00175 -0.00077
Y3 -0.05769 -0.03555 0.00217
Y4 0.00147 -0.00027 -0.00189
Y5 -0.00183 -0.00029 0.00368
Y6 -0.00217 0.01535 0.00024
Y7 0.01204 0.00140 -0.00040
Y8 -0.00231 -0.00081 0.00040
Y9 0.00374 -0.00173 0.00180
Y10 -0.00044 -0.00079 -0.00118
Y11 0.00252 0.00259 -0.00094
Y12 0.00235 0.00856 0.00337
Sn1 0.00055 0.00092 0.00055
Sn2 0.00699 -0.00428 -0.00213
Sn3 0.00697 0.00689 0.01031
Sn4 0.00473 -0.00758 -0.00760

Y3 moved by -0.01235 -0.00851 0.00001
Zn1 -0.00821 -0.00883 0.00634
Y1 -0.01439 -0.00433 0.00167
Y2 -0.00016 -0.00090 0.00077
Y3 0.05778 0.03554 -0.00280
Y4 -0.00138 0.00082 0.00227
Y5 0.00057 0.00027 -0.00373
Y6 0.00209 -0.01488 -0.00058
Y7 -0.01150 -0.00230 0.00039
Y8 0.00140 -0.00001 -0.00037
Y9 -0.00370 0.00171 -0.00015
Y10 0.00065 0.00018 0.00165
Y11 -0.00138 -0.00255 0.00091
Y12 -0.00236 -0.00832 -0.00482
Sn1 -0.00054 0.00091 -0.00055
Sn2 -0.00695 0.00422 0.00093
Sn3 -0.00731 -0.00720 -0.00949
Sn4 -0.00459 0.00569 0.00755

Y5 moved by 0.01235 -0.00851 -0.00001
Zn1 -0.00055 0.00018 -0.00094
Y1 0.00776 -0.00970 0.00936
Y2 -0.00189 0.00111 0.00066
Y3 -0.00047 -0.00125 -0.00113
Y4 0.00858 -0.01170 0.00340
Y5 -0.05773 0.04052 -0.00833
Y6 0.00030 0.00289 0.00186
Y7 0.00392 -0.00073 0.00295
Y8 -0.00262 -0.00071 0.00068
Y9 0.00509 -0.00061 0.00536
Y10 0.00114 -0.00412 -0.00132
Y11 0.01956 -0.00133 -0.00602
Y12 0.00271 -0.00037 -0.00397
Sn1 -0.00096 -0.00189 0.00342
Sn2 0.00057 -0.00390 0.00076
Sn3 0.01330 -0.00194 0.00332
Sn4 0.00129 -0.00644 -0.01006

Y5 moved by -0.01235 0.00851 0.00001
Zn1 0.00054 -0.00017 0.00094
Y1 -0.00676 0.01043 -0.00915
Y2 0.00099 -0.00024 -0.00061
Y3 0.00029 0.00059 0.00078
Y4 -0.00859 0.01267 -0.00319
Y5 0.05604 -0.04051 0.00823
Y6 -0.00045 -0.00224 -0.00218
Y7 -0.00300 -0.00010 -0.00298
Y8 0.00193 -0.00038 -0.00071
Y9 -0.00519 0.00064 -0.00388
Y10 -0.00103 0.00353 0.00169
Y11 -0.01859 0.00124 0.00612
Y12 -0.00276 0.00038 0.00232
Sn1 0.00100 0.00370 -0.00338
Sn2 -0.00058 0.00390 -0.00196
Sn3 -0.01247 0.00199 -0.00200
Sn4 -0.00135 0.00456 0.00996

Y5 moved by -0.00723 0.00000 0.01314
Zn1 0.00002 0.00000 0.00080
Y1 0.00132 -0.00187 0.00699
Y2 -0.00132 -0.00097 -0.00065
Y3 0.00198 0.00342 0.00044
Y4 -0.00081 -0.00148 0.00301
Y5 0.02382 0.00000 -0.07327
Y6 0.00198 -0.00342 0.00044
Y7 0.00132 0.00187 0.00699
Y8 -0.00132 0.00097 -0.00065
Y9 0.00673 0.00000 0.00569
Y10 -0.00081 0.00148 0.00301
Y11 -0.01719 0.00000 0.00963
Y12 -0.00068 0.00000 -0.00381
Sn1 -0.00378 -0.01217 0.02035
Sn2 -0.00196 0.00000 -0.00142
Sn3 -0.00550 0.00000 0.00210
Sn4 -0.00378 0.01217 0.02035

Y5 moved by 0.00723 0.00000 -0.01314
Zn1 -0.00004 0.00000 -0.00076
Y1 -0.00034 0.00273 -0.00701
Y2 0.00050 0.00188 0.00065
Y3 -0.00217 -0.00403 -0.00080
Y4 0.00096 0.00210 -0.00263
Y5 -0.02506 0.00000 0.07484
Y6 -0.00217 0.00403 -0.00080
Y7 -0.00034 -0.00273 -0.00701
Y8 0.00050 -0.00188 0.00065
Y9 -0.00674 0.00000 -0.00395
Y10 0.00096 -0.00210 -0.00263
Y11 0.01806 0.00000 -0.00965
Y12 0.00065 0.00000 0.00224
Sn1 0.00385 0.01469 -0.02124
Sn2 0.00192 0.00000 0.00023
Sn3 0.00562 0.00000 -0.00089
Sn4 0.00385 -0.01469 -0.02124

Y9 moved by 0.01235 -0.00851 -0.00001
Zn1 -0.00193 -0.00053 -0.00037
Y1 -0.00007 -0.00133 0.00095
Y2 0.00470 0.00323 -0.00493
Y3 0.01003 -0.00791 0.00985
Y4 -0.00114 -0.00293 -0.00092
Y5 0.00458 -0.00060 0.00921
Y6 0.00379 0.00224 0.00426
Y7 0.00089 -0.00781 -0.00571
Y8 0.01422 -0.01164 -0.01313
Y9 -0.09526 0.04530 -0.00217
Y10 0.00295 -0.00809 0.00466
Y11 0.00334 -0.00039 0.00087
Y12 0.00417 0.00263 -0.00100
Sn1 0.01444 0.01067 -0.00042
Sn2 0.00327 -0.00053 -0.00156
Sn3 0.00043 -0.00077 0.00059
Sn4 0.03158 -0.02153 -0.00018

Y9 moved by -0.01235 0.00851 0.00001
Zn1 0.00202 0.00053 0.00038
Y1 0.00096 0.00223 -0.00101
Y2 -0.00553 -0.00241 0.00500
Y3 -0.01045 0.00753 -0.01054
Y4 0.00131 0.00358 0.00128
Y5 -0.00571 0.00065 -0.00911
Y6 -0.00399 -0.00169 -0.00468
Y7 -0.00007 0.00684 0.00558
Y8 -0.01542 0.01102 0.01347
Y9 0.09390 -0.04477 0.00364
Y10 -0.00276 0.00734 -0.00412
Y11 -0.00213 0.00037 -0.00089
Y12 -0.00418 -0.00268 -0.00064
Sn1 -0.01429 -0.00848 0.00041
Sn2 -0.00325 0.00049 0.00047
Sn3 -0.00045 0.00077 0.00063
Sn4 -0.02996 0.01866 0.00014

Y9 moved by -0.00723 0.00000 0.01314
Zn1 0.00104 0.00000 0.00025
Y1 -0.00011 -0.00528 0.00436
Y2 -0.01104 -0.00626 0.01358
Y3 -0.00027 -0.00166 0.00177
Y4 0.00139 0.00270 0.00067
Y5 0.00134 0.00000 0.00216
Y6 -0.00027 0.00166 0.00177
Y7 -0.00011 0.00528 0.00436
Y8 -0.01104 0.00626 0.01358
Y9 0.05225 0.00000 -0.05500
Y10 0.00139 -0.00270 0.00067
Y11 -0.00430 0.00000 -0.00539
Y12 -0.00266 0.00000 -0.00099
Sn1 -0.01447 -0.00772 -0.00029
Sn2 0.00109 0.00000 0.01671
Sn3 0.00027 0.00000 0.00209
Sn4 -0.01447 0.00772 -0.00029

Y9 moved by 0.00723 0.00000 -0.01314
Zn1 -0.00104 0.00000 -0.00027
Y1 0.00095 0.00627 -0.00439
Y2 0.00992 0.00691 -0.01339
Y3 0.00014 0.00104 -0.00212
Y4 -0.00122 -0.00215 -0.00036
Y5 -0.00247 0.00000 -0.00216
Y6 0.00014 -0.00104 -0.00212
Y7 0.00095 -0.00627 -0.00439
Y8 0.00992 -0.00691 -0.01339
Y9 -0.05223 0.00000 0.05725
Y10 -0.00122 0.00215 -0.00036
Y11 0.00560 0.00000 0.00538
Y12 0.00261 0.00000 -0.00065
Sn1 0.01472 0.00982 0.00037
Sn2 -0.00126 0.00000 -0.01896
Sn3 -0.00022 0.00000 -0.00083
Sn4 0.01472 -0.00982 0.00037

Sn1 moved by 0.01235 -0.00851 -0.00001
Zn1 0.00125 -0.00162 -0.00071
Y1 0.02434 -0.01456 0.02239
Y2 0.00543 0.00497 0.00675
Y3 0.00163 -0.00202 -0.00036
Y4 0.02183 -0.01802 -0.02346
Y5 -0.00136 -0.00243 0.00463
Y6 0.00246 0.00394 -0.00422
Y7 0.00052 -0.00153 -0.00092
Y8 0.00075 -0.00070 0.00025
Y9 0.01226 0.00651 -0.00041
Y10 0.00061 -0.00032 0.00087
Y11 0.00169 -0.00584 -0.01177
Y12 0.03361 -0.01761 -0.00222
Sn1 -0.10786 0.06200 0.00799
Sn2 0.00038 0.00021 0.00052
Sn3 0.00101 -0.00076 0.00131
Sn4 0.00147 -0.01222 -0.00064

Sn1 moved by -0.01235 0.00851 0.00001
Zn1 -0.00127 0.00168 0.00070
Y1 -0.02420 0.01606 -0.02332
Y2 -0.00646 -0.00409 -0.00673
Y3 -0.00178 0.00136 -0.00002
Y4 -0.02242 0.01939 0.02490
Y5 0.00014 0.00251 -0.00474
Y6 -0.00271 -0.00331 0.00383
Y7 0.00036 0.00066 0.00086
Y8 -0.00161 -0.00022 -0.00020
Y9 -0.01241 -0.00675 0.00209
Y10 -0.00047 -0.00030 -0.00048
Y11 -0.00052 0.00580 0.01161
Y12 -0.03199 0.01669 0.00050
Sn1 0.10830 -0.06006 -0.00785
Sn2 -0.00039 -0.00019 -0.00171
Sn3 -0.00100 0.00079 -0.00007
Sn4 -0.00155 0.00997 0.00064

Sn1 moved by -0.00723 0.00000 0.01314
Zn1 -0.00046 0.00004 0.00199
Y1 0.00786 -0.00243 0.00533
Y2 0.00698 0.00325 0.00517
Y3 -0.00039 0.00051 0.00046
Y4 -0.02393 0.01931 0.02475
Y5 -0.00422 -0.01165 0.02135
Y6 -0.02311 -0.01767 0.02354
Y7 -0.00007 0.00152 0.00221
Y8 -0.00094 -0.00241 0.00225
Y9 -0.01362 -0.00685 0.00103
Y10 -0.00021 -0.00113 0.00081
Y11 -0.00299 0.01101 0.02047
Y12 -0.01341 0.00667 -0.00050
Sn1 0.07163 0.00068 -0.10927
Sn2 -0.00077 -0.00002 -0.00059
Sn3 -0.00078 0.00005 0.00058
Sn4 -0.00157 -0.00089 0.00041

Sn2 moved by 0.01235 -0.00851 -0.00001
Zn1 0.00021 -0.00054 -0.00181
Y1 0.00163 -0.00290 -0.00298
Y2 0.01396 -0.01335 -0.01568
Y3 0.01771 -0.01213 -0.00898
Y4 0.00219 0.00057 0.00125
Y5 -0.00007 -0.00389 -0.00151
Y6 0.00677 0.00438 -0.00245
Y7 0.00384 -0.00586 0.00479
Y8 -0.00057 0.00189 0.00042
Y9 0.00328 -0.00049 0.00363
Y10 0.00900 -0.00439 0.00686
Y11 0.01391 -0.00193 0.00191
Y12 0.00042 -0.00078 -0.00034
Sn1 0.00036 0.00111 -0.00051
Sn2 -0.07703 0.04003 0.01474
Sn3 0.00335 -0.00004 0.00083
Sn4 0.00103 -0.00169 -0.00018

Sn2 moved by -0.01235 0.00851 0.00001
Zn1 -0.00023 0.00053 0.00187
Y1 -0.00068 0.00372 0.00293
Y2 -0.01448 0.01379 0.01504
Y3 -0.01888 0.01221 0.00923
Y4 -0.00197 0.00001 -0.00094
Y5 -0.00120 0.00392 0.00152
Y6 -0.00704 -0.00394 0.00215
Y7 -0.00287 0.00463 -0.00466
Y8 -0.00038 -0.00283 -0.00031
Y9 -0.00325 0.00053 -0.00213
Y10 -0.00917 0.00405 -0.00691
Y11 -0.01186 0.00200 -0.00181
Y12 -0.00046 0.00076 -0.00129
Sn1 -0.00035 0.00079 0.00051
Sn2 0.07721 -0.03998 -0.01575
Sn3 -0.00338 0.00002 0.00036
Sn4 -0.00103 -0.00021 0.00018

Sn2 moved by -0.00723 0.00000 0.01314
Zn1 -0.00053 0.00000 0.00666
Y1 -0.00050 0.00183 0.00207
Y2 -0.01737 0.01546 0.01593
Y3 -0.01293 0.00990 0.00761
Y4 0.00413 0.00361 0.00215
Y5 0.00050 0.00000 0.00088
Y6 -0.01293 -0.00990 0.00761
Y7 -0.00050 -0.00183 0.00207
Y8 -0.01737 -0.01546 0.01593
Y9 -0.00291 0.00000 0.01685
Y10 0.00413 -0.00361 0.00215
Y11 -0.00402 0.00000 0.00198
Y12 -0.00029 0.00000 0.00036
Sn1 0.00056 0.00035 0.00072
Sn2 0.06118 0.00000 -0.08387
Sn3 -0.00172 0.00000 0.00019
Sn4 0.00056 -0.00035 0.00072

Sn2 moved by 0.00723 0.00000 -0.01314
Zn1 0.00053 0.00000 -0.00662
Y1 0.00136 -0.00105 -0.00216
Y2 0.01705 -0.01542 -0.01653
Y3 0.01223 -0.01003 -0.00781
Y4 -0.00397 -0.00305 -0.00174
Y5 -0.00174 0.00000 -0.00084
Y6 0.01223 0.01003 -0.00781
Y7 0.00136 0.00105 -0.00216
Y8 0.01705 0.01542 -0.01653
Y9 0.00304 0.00000 -0.01424
Y10 -0.00397 0.00305 -0.00174
Y11 0.00540 0.00000 -0.00195
Y12 0.00026 0.00000 -0.00199
Sn1 -0.00055 0.00154 -0.00073
Sn2 -0.06144 0.00000 0.08253
Sn3 0.00172 0.00000 0.00106
Sn4 -0.00055 -0.00154 -0.00073
```

### The stretched cell

Its vectors, as rows in Å, are:

```
-3.8916   0.0000   7.1001
 7.0976  -4.8998   0.0044
 7.0976   4.8998   0.0044
```

It returned this stress in GPa, positive in tension:

```
 0.6610   0.0000  -0.0010
 0.0000   0.6597   0.0000
-0.0010   0.0000   0.6608
```

So its pressure is -0.6614 GPa from the relaxed cell's 0.0009, at a volume +1.20% from it. The largest force left on an atom is 1.1 meV/Å. Its displaced cells returned these forces in eV/Å, with the shifts in Å:

```
at rest
Zn1 0.00000 0.00000 0.00000
Y1 0.00067 0.00040 0.00000
Y2 -0.00067 0.00040 0.00000
Y3 -0.00009 -0.00032 -0.00008
Y4 0.00009 0.00032 0.00008
Y5 -0.00107 0.00000 -0.00013
Y6 -0.00009 0.00032 -0.00008
Y7 0.00067 -0.00040 0.00000
Y8 -0.00067 -0.00040 0.00000
Y9 -0.00001 0.00000 0.00068
Y10 0.00009 -0.00032 0.00008
Y11 0.00107 0.00000 0.00013
Y12 0.00001 0.00000 -0.00068
Sn1 0.00000 0.00090 0.00000
Sn2 -0.00019 0.00000 -0.00062
Sn3 0.00019 0.00000 0.00062
Sn4 0.00000 -0.00090 0.00000

Zn1 moved by 0.01234 -0.00852 0.00001
Zn1 -0.02498 0.02107 0.01097
Y1 0.00180 0.00218 0.00144
Y2 0.00397 -0.00403 0.00544
Y3 0.00017 0.00195 -0.00212
Y4 0.00042 0.00264 -0.00199
Y5 -0.00158 0.00016 -0.00035
Y6 0.00755 -0.00786 -0.01010
Y7 0.00511 -0.00463 0.00522
Y8 0.00044 0.00140 0.00145
Y9 -0.00189 -0.00049 0.00061
Y10 0.00744 -0.00820 -0.00954
Y11 0.00053 0.00018 -0.00008
Y12 -0.00186 -0.00049 -0.00074
Sn1 0.00126 -0.00059 0.00024
Sn2 0.00000 -0.00047 -0.00096
Sn3 0.00039 -0.00049 0.00026
Sn4 0.00123 -0.00234 0.00025

Zn1 moved by -0.00721 0.00000 0.01315
Zn1 0.02630 0.00000 -0.03791
Y1 0.00049 -0.00083 -0.00129
Y2 -0.00085 0.00157 -0.00131
Y3 -0.00460 -0.00767 0.00677
Y4 -0.00474 -0.00742 0.00727
Y5 -0.00172 0.00000 0.00012
Y6 -0.00460 0.00767 0.00677
Y7 0.00049 0.00083 -0.00129
Y8 -0.00085 -0.00157 -0.00131
Y9 0.00078 0.00000 0.00066
Y10 -0.00474 0.00742 0.00727
Y11 0.00037 0.00000 0.00040
Y12 0.00083 0.00000 -0.00067
Sn1 -0.00144 0.00093 0.00130
Sn2 -0.00232 0.00000 0.00537
Sn3 -0.00197 0.00000 0.00656
Sn4 -0.00144 -0.00093 0.00130

Y1 moved by -0.00721 0.00000 0.01315
Zn1 0.00195 0.00154 -0.00010
Y1 0.03050 0.01347 -0.06358
Y2 -0.00082 0.00151 0.00139
Y3 -0.00721 -0.00427 -0.00069
Y4 0.00121 0.00060 0.00964
Y5 0.00200 -0.00293 0.00792
Y6 -0.00569 0.00237 -0.00131
Y7 0.00107 -0.00286 -0.00100
Y8 -0.00123 0.00542 0.00819
Y9 -0.00252 -0.00512 0.00380
Y10 -0.00178 -0.00222 -0.00144
Y11 0.00291 -0.00069 0.00103
Y12 -0.01463 0.00973 0.00951
Sn1 0.00631 -0.00346 0.00477
Sn2 -0.00072 0.00453 0.00161
Sn3 -0.01057 -0.01639 0.01814
Sn4 -0.00078 -0.00126 0.00211

Y1 moved by 0.00721 0.00000 -0.01315
Zn1 -0.00196 -0.00155 0.00016
Y1 -0.02941 -0.01334 0.06409
Y2 -0.00048 -0.00076 -0.00137
Y3 0.00698 0.00362 0.00052
Y4 -0.00101 0.00009 -0.00906
Y5 -0.00416 0.00294 -0.00816
Y6 0.00553 -0.00175 0.00114
Y7 0.00027 0.00207 0.00099
Y8 -0.00001 -0.00637 -0.00858
Y9 0.00245 0.00500 -0.00239
Y10 0.00197 0.00158 0.00155
Y11 -0.00077 0.00062 -0.00079
Y12 0.01443 -0.00948 -0.01075
Sn1 -0.00631 0.00527 -0.00493
Sn2 0.00028 -0.00452 -0.00283
Sn3 0.01145 0.01708 -0.01750
Sn4 0.00076 -0.00050 -0.00210

Y1 moved by 0.01234 -0.00852 0.00001
Zn1 0.00071 0.00123 0.00099
Y1 -0.06493 0.04958 -0.01687
Y2 -0.00130 -0.00275 0.00024
Y3 0.00856 0.00277 0.00066
Y4 -0.00283 0.00233 0.00363
Y5 0.00706 -0.00726 0.00607
Y6 0.01113 -0.00182 -0.00129
Y7 0.00145 -0.00819 -0.00080
Y8 0.00429 -0.00475 -0.00171
Y9 -0.00175 -0.00366 0.00279
Y10 0.00006 -0.00121 -0.00063
Y11 -0.00039 0.00091 -0.00253
Y12 0.01359 -0.01029 -0.00580
Sn1 0.02067 -0.01690 0.01990
Sn2 0.00155 -0.00208 -0.00122
Sn3 0.00173 0.00438 -0.00442
Sn4 0.00040 -0.00228 0.00100

Y1 moved by -0.01234 0.00852 -0.00001
Zn1 -0.00072 -0.00120 -0.00101
Y1 0.06579 -0.04853 0.01600
Y2 -0.00005 0.00349 -0.00023
Y3 -0.00887 -0.00346 -0.00083
Y4 0.00298 -0.00167 -0.00350
Y5 -0.00933 0.00747 -0.00657
Y6 -0.01102 0.00249 0.00112
Y7 -0.00007 0.00762 0.00080
Y8 -0.00563 0.00400 0.00163
Y9 0.00177 0.00367 -0.00145
Y10 0.00011 0.00059 0.00077
Y11 0.00269 -0.00115 0.00271
Y12 -0.01389 0.01052 0.00476
Sn1 -0.02001 0.01806 -0.01897
Sn2 -0.00198 0.00209 0.00003
Sn3 -0.00137 -0.00443 0.00569
Sn4 -0.00038 0.00045 -0.00095

Y1 moved by 0.01234 0.00852 0.00001
Zn1 0.00505 0.00385 0.00186
Y1 -0.05454 -0.03386 0.00679
Y2 0.00077 0.00052 -0.00012
Y3 0.01386 0.00375 0.00121
Y4 -0.00201 0.00027 0.00143
Y5 0.00085 0.00246 0.00019
Y6 0.01086 0.00154 0.00158
Y7 -0.00095 0.01106 0.00109
Y8 -0.00012 -0.00242 0.00356
Y9 0.00182 0.00480 -0.00207
Y10 -0.00243 -0.00210 -0.00215
Y11 -0.00102 0.00040 -0.00099
Y12 0.00490 -0.00231 -0.00318
Sn1 0.00772 -0.00646 0.00911
Sn2 0.00234 0.00461 0.00050
Sn3 0.01194 0.01488 -0.01763
Sn4 0.00096 -0.00098 -0.00117

Y1 moved by -0.01234 -0.00852 -0.00001
Zn1 -0.00484 -0.00364 -0.00166
Y1 0.05566 0.03450 -0.00632
Y2 -0.00210 0.00025 0.00009
Y3 -0.01460 -0.00461 -0.00140
Y4 0.00217 0.00035 -0.00126
Y5 -0.00296 -0.00247 -0.00042
Y6 -0.01075 -0.00085 -0.00169
Y7 0.00231 -0.01167 -0.00106
Y8 -0.00118 0.00166 -0.00352
Y9 -0.00187 -0.00490 0.00355
Y10 0.00263 0.00147 0.00231
Y11 0.00318 -0.00043 0.00127
Y12 -0.00486 0.00235 0.00181
Sn1 -0.00785 0.00812 -0.00909
Sn2 -0.00281 -0.00493 -0.00190
Sn3 -0.01120 -0.01444 0.01813
Sn4 -0.00095 -0.00077 0.00118

Y3 moved by -0.00721 0.00000 0.01315
Zn1 -0.00878 -0.00924 0.00501
Y1 -0.00493 -0.00150 0.00019
Y2 -0.00147 0.00050 -0.00095
Y3 0.04783 -0.01967 -0.07237
Y4 -0.00143 -0.00176 -0.00011
Y5 -0.00031 0.00222 -0.00055
Y6 0.00103 -0.00012 -0.00120
Y7 -0.00554 -0.00272 -0.00155
Y8 0.00339 -0.00246 0.01116
Y9 0.00344 -0.00170 0.00465
Y10 -0.00054 0.00038 0.02205
Y11 -0.00087 -0.00036 0.00238
Y12 0.00129 0.00242 -0.00011
Sn1 -0.00035 0.00197 0.00062
Sn2 -0.01209 0.00897 0.00620
Sn3 0.00073 0.00122 0.00070
Sn4 -0.02141 0.02187 0.02387

Y3 moved by 0.00721 0.00000 -0.01315
Zn1 0.00843 0.00884 -0.00471
Y1 0.00629 0.00229 -0.00024
Y2 0.00016 0.00026 0.00089
Y3 -0.04736 0.01896 0.07146
Y4 0.00160 0.00234 0.00028
Y5 -0.00178 -0.00217 0.00027
Y6 -0.00122 0.00086 0.00103
Y7 0.00678 0.00189 0.00152
Y8 -0.00475 0.00165 -0.01079
Y9 -0.00348 0.00175 -0.00333
Y10 0.00084 -0.00108 -0.02230
Y11 0.00297 0.00031 -0.00213
Y12 -0.00123 -0.00243 -0.00126
Sn1 0.00033 -0.00019 -0.00060
Sn2 0.01228 -0.00939 -0.00759
Sn3 -0.00037 -0.00118 0.00052
Sn4 0.02051 -0.02271 -0.02303

Y3 moved by 0.01234 -0.00852 0.00001
Zn1 0.00034 0.00233 0.00070
Y1 0.00966 0.00385 0.00080
Y2 -0.00284 0.00265 -0.00421
Y3 -0.07077 0.05732 0.01809
Y4 0.00107 0.00129 0.00051
Y5 0.00016 0.00138 0.00007
Y6 -0.00309 -0.01590 -0.00097
Y7 0.01113 -0.00188 0.00186
Y8 -0.00385 0.00120 -0.00090
Y9 0.00975 -0.00707 0.00672
Y10 -0.00037 -0.00019 -0.00025
Y11 0.00828 -0.01219 0.00438
Y12 -0.00060 -0.00229 -0.00139
Sn1 0.00165 -0.00072 0.00010
Sn2 0.01701 -0.01155 -0.00852
Sn3 0.00391 0.00275 0.00406
Sn4 0.01855 -0.02099 -0.02105

Y3 moved by -0.01234 0.00852 -0.00001
Zn1 -0.00032 -0.00236 -0.00068
Y1 -0.00824 -0.00308 -0.00081
Y2 0.00157 -0.00187 0.00419
Y3 0.07035 -0.05804 -0.01884
Y4 -0.00088 -0.00066 -0.00036
Y5 -0.00227 -0.00133 -0.00038
Y6 0.00283 0.01636 0.00079
Y7 -0.01009 0.00108 -0.00192
Y8 0.00250 -0.00200 0.00082
Y9 -0.00948 0.00693 -0.00510
Y10 0.00063 -0.00046 0.00063
Y11 -0.00629 0.01251 -0.00419
Y12 0.00061 0.00228 0.00000
Sn1 -0.00164 0.00256 -0.00008
Sn2 -0.01646 0.01091 0.00675
Sn3 -0.00356 -0.00279 -0.00289
Sn4 -0.01925 0.01996 0.02209

Y3 moved by 0.01234 0.00852 0.00001
Zn1 0.00731 0.00792 -0.00497
Y1 0.01498 0.00499 -0.00154
Y2 -0.00103 0.00176 -0.00074
Y3 -0.05369 -0.03332 0.00244
Y4 0.00136 -0.00021 -0.00195
Y5 -0.00233 -0.00053 0.00360
Y6 -0.00191 0.01477 0.00029
Y7 0.01178 0.00146 -0.00041
Y8 -0.00251 -0.00080 0.00022
Y9 0.00361 -0.00149 0.00148
Y10 -0.00025 -0.00065 -0.00118
Y11 0.00306 0.00241 -0.00076
Y12 0.00220 0.00779 0.00299
Sn1 0.00057 0.00086 0.00053
Sn2 0.00621 -0.00381 -0.00198
Sn3 0.00612 0.00588 0.00915
Sn4 0.00452 -0.00702 -0.00717

Y3 moved by -0.01234 -0.00852 -0.00001
Zn1 -0.00762 -0.00824 0.00538
Y1 -0.01300 -0.00406 0.00156
Y2 -0.00032 -0.00099 0.00071
Y3 0.05372 0.03323 -0.00290
Y4 -0.00124 0.00080 0.00213
Y5 0.00017 0.00050 -0.00392
Y6 0.00179 -0.01427 -0.00044
Y7 -0.01076 -0.00227 0.00043
Y8 0.00113 0.00006 -0.00022
Y9 -0.00360 0.00148 -0.00011
Y10 0.00049 0.00000 0.00144
Y11 -0.00101 -0.00237 0.00101
Y12 -0.00216 -0.00757 -0.00418
Sn1 -0.00057 0.00087 -0.00053
Sn2 -0.00655 0.00376 0.00076
Sn3 -0.00605 -0.00615 -0.00827
Sn4 -0.00440 0.00522 0.00713

Y5 moved by 0.01234 -0.00852 0.00001
Zn1 -0.00053 0.00017 -0.00092
Y1 0.00747 -0.00915 0.00861
Y2 -0.00201 0.00111 0.00059
Y3 -0.00040 -0.00120 -0.00098
Y4 0.00810 -0.01068 0.00287
Y5 -0.05464 0.03806 -0.00841
Y6 0.00018 0.00307 0.00219
Y7 0.00405 -0.00073 0.00284
Y8 -0.00290 -0.00060 0.00085
Y9 0.00481 -0.00062 0.00473
Y10 0.00130 -0.00388 -0.00125
Y11 0.01843 -0.00133 -0.00539
Y12 0.00266 -0.00048 -0.00365
Sn1 -0.00068 -0.00191 0.00313
Sn2 0.00042 -0.00393 0.00087
Sn3 0.01240 -0.00192 0.00324
Sn4 0.00135 -0.00599 -0.00931

Y5 moved by -0.01234 0.00852 -0.00001
Zn1 0.00052 -0.00016 0.00091
Y1 -0.00600 0.00980 -0.00838
Y2 0.00064 -0.00032 -0.00058
Y3 0.00021 0.00051 0.00082
Y4 -0.00809 0.01167 -0.00284
Y5 0.05207 -0.03804 0.00803
Y6 -0.00036 -0.00238 -0.00233
Y7 -0.00267 -0.00003 -0.00284
Y8 0.00174 -0.00040 -0.00091
Y9 -0.00495 0.00065 -0.00352
Y10 -0.00116 0.00325 0.00144
Y11 -0.01656 0.00124 0.00575
Y12 -0.00266 0.00048 0.00229
Sn1 0.00072 0.00363 -0.00309
Sn2 -0.00080 0.00393 -0.00209
Sn3 -0.01125 0.00197 -0.00189
Sn4 -0.00140 0.00421 0.00922

Y5 moved by -0.00721 0.00000 0.01315
Zn1 0.00006 0.00000 0.00069
Y1 0.00130 -0.00159 0.00668
Y2 -0.00158 -0.00098 -0.00063
Y3 0.00202 0.00345 0.00027
Y4 -0.00082 -0.00144 0.00290
Y5 0.02138 0.00000 -0.06858
Y6 0.00202 -0.00345 0.00027
Y7 0.00130 0.00159 0.00668
Y8 -0.00158 0.00098 -0.00063
Y9 0.00643 0.00000 0.00532
Y10 -0.00082 0.00144 0.00290
Y11 -0.01527 0.00000 0.00945
Y12 -0.00057 0.00000 -0.00414
Sn1 -0.00349 -0.01127 0.01895
Sn2 -0.00208 0.00000 -0.00146
Sn3 -0.00481 0.00000 0.00235
Sn4 -0.00349 0.01127 0.01895

Y5 moved by 0.00721 0.00000 -0.01315
Zn1 -0.00009 0.00000 -0.00065
Y1 0.00014 0.00237 -0.00666
Y2 0.00029 0.00180 0.00060
Y3 -0.00224 -0.00410 -0.00044
Y4 0.00100 0.00210 -0.00271
Y5 -0.02351 0.00000 0.06978
Y6 -0.00224 0.00410 -0.00044
Y7 0.00014 -0.00237 -0.00666
Y8 0.00029 -0.00180 0.00060
Y9 -0.00648 0.00000 -0.00388
Y10 0.00100 -0.00210 -0.00271
Y11 0.01704 0.00000 -0.00916
Y12 0.00060 0.00000 0.00282
Sn1 0.00354 0.01366 -0.01979
Sn2 0.00167 0.00000 0.00024
Sn3 0.00530 0.00000 -0.00112
Sn4 0.00354 -0.01366 -0.01979

Y9 moved by 0.01234 -0.00852 0.00001
Zn1 -0.00183 -0.00049 -0.00027
Y1 0.00031 -0.00124 0.00074
Y2 0.00426 0.00275 -0.00469
Y3 0.00931 -0.00733 0.00935
Y4 -0.00097 -0.00262 -0.00089
Y5 0.00386 -0.00061 0.00864
Y6 0.00357 0.00190 0.00404
Y7 0.00110 -0.00731 -0.00541
Y8 0.01288 -0.01072 -0.01219
Y9 -0.09003 0.04290 -0.00236
Y10 0.00275 -0.00739 0.00437
Y11 0.00371 -0.00048 0.00103
Y12 0.00402 0.00249 -0.00085
Sn1 0.01355 0.01004 -0.00037
Sn2 0.00328 -0.00067 -0.00156
Sn3 0.00053 -0.00079 0.00055
Sn4 0.02969 -0.02042 -0.00014

Y9 moved by -0.01234 0.00852 -0.00001
Zn1 0.00192 0.00049 0.00027
Y1 0.00105 0.00206 -0.00075
Y2 -0.00557 -0.00201 0.00473
Y3 -0.00975 0.00690 -0.00984
Y4 0.00117 0.00331 0.00106
Y5 -0.00589 0.00066 -0.00882
Y6 -0.00380 -0.00130 -0.00427
Y7 0.00019 0.00642 0.00531
Y8 -0.01454 0.01019 0.01248
Y9 0.08873 -0.04241 0.00355
Y10 -0.00254 0.00661 -0.00404
Y11 -0.00160 0.00047 -0.00078
Y12 -0.00399 -0.00254 -0.00051
Sn1 -0.01341 -0.00797 0.00037
Sn2 -0.00364 0.00064 0.00044
Sn3 -0.00017 0.00079 0.00068
Sn4 -0.02815 0.01770 0.00011

Y9 moved by -0.00721 0.00000 0.01315
Zn1 0.00103 0.00000 0.00010
Y1 0.00026 -0.00489 0.00424
Y2 -0.01038 -0.00561 0.01292
Y3 -0.00037 -0.00173 0.00185
Y4 0.00117 0.00242 0.00054
Y5 0.00053 0.00000 0.00177
Y6 -0.00037 0.00173 0.00185
Y7 0.00026 0.00489 0.00424
Y8 -0.01038 0.00561 0.01292
Y9 0.04908 0.00000 -0.05190
Y10 0.00117 -0.00242 0.00054
Y11 -0.00362 0.00000 -0.00562
Y12 -0.00253 0.00000 -0.00059
Sn1 -0.01345 -0.00728 -0.00016
Sn2 0.00058 0.00000 0.01547
Sn3 0.00047 0.00000 0.00202
Sn4 -0.01345 0.00728 -0.00016

Y9 moved by 0.00721 0.00000 -0.01315
Zn1 -0.00102 0.00000 -0.00012
Y1 0.00105 0.00578 -0.00424
Y2 0.00880 0.00618 -0.01276
Y3 0.00020 0.00107 -0.00201
Y4 -0.00099 -0.00183 -0.00041
Y5 -0.00256 0.00000 -0.00205
Y6 0.00020 -0.00107 -0.00201
Y7 0.00105 -0.00578 -0.00424
Y8 0.00880 -0.00618 -0.01276
Y9 -0.04908 0.00000 0.05387
Y10 -0.00099 0.00183 -0.00041
Y11 0.00582 0.00000 0.00586
Y12 0.00252 0.00000 -0.00077
Sn1 0.01368 0.00927 0.00024
Sn2 -0.00112 0.00000 -0.01768
Sn3 -0.00005 0.00000 -0.00074
Sn4 0.01368 -0.00927 0.00024

Sn1 moved by 0.01234 -0.00852 0.00001
Zn1 0.00123 -0.00143 -0.00067
Y1 0.02294 -0.01350 0.02073
Y2 0.00477 0.00440 0.00611
Y3 0.00158 -0.00195 -0.00019
Y4 0.02060 -0.01694 -0.02206
Y5 -0.00153 -0.00240 0.00434
Y6 0.00236 0.00361 -0.00395
Y7 0.00084 -0.00143 -0.00089
Y8 0.00052 -0.00064 0.00018
Y9 0.01141 0.00603 -0.00036
Y10 0.00062 -0.00037 0.00078
Y11 0.00218 -0.00545 -0.01066
Y12 0.03168 -0.01664 -0.00188
Sn1 -0.10220 0.05813 0.00731
Sn2 0.00020 0.00024 0.00044
Sn3 0.00122 -0.00080 0.00137
Sn4 0.00157 -0.01087 -0.00058

Sn1 moved by -0.01234 0.00852 -0.00001
Zn1 -0.00126 0.00149 0.00066
Y1 -0.02228 0.01488 -0.02157
Y2 -0.00626 -0.00360 -0.00613
Y3 -0.00177 0.00125 0.00001
Y4 -0.02113 0.01831 0.02326
Y5 -0.00059 0.00247 -0.00472
Y6 -0.00263 -0.00294 0.00375
Y7 0.00051 0.00065 0.00086
Y8 -0.00185 -0.00020 -0.00017
Y9 -0.01160 -0.00626 0.00176
Y10 -0.00046 -0.00029 -0.00058
Y11 -0.00011 0.00541 0.01080
Y12 -0.03010 0.01577 0.00045
Sn1 0.10259 -0.05631 -0.00720
Sn2 -0.00058 -0.00022 -0.00165
Sn3 -0.00084 0.00082 -0.00012
Sn4 -0.00164 0.00877 0.00057

Sn1 moved by -0.00721 0.00000 0.01315
Zn1 -0.00046 0.00005 0.00183
Y1 0.00766 -0.00228 0.00531
Y2 0.00631 0.00303 0.00513
Y3 -0.00042 0.00046 0.00054
Y4 -0.02251 0.01805 0.02329
Y5 -0.00455 -0.01074 0.01966
Y6 -0.02177 -0.01642 0.02231
Y7 0.00017 0.00150 0.00225
Y8 -0.00117 -0.00231 0.00226
Y9 -0.01276 -0.00642 0.00093
Y10 -0.00022 -0.00112 0.00071
Y11 -0.00242 0.01014 0.01911
Y12 -0.01253 0.00625 -0.00032
Sn1 0.06760 0.00064 -0.10341
Sn2 -0.00087 -0.00005 -0.00067
Sn3 -0.00051 0.00007 0.00052
Sn4 -0.00155 -0.00085 0.00053

Sn2 moved by 0.01234 -0.00852 0.00001
Zn1 0.00019 -0.00048 -0.00187
Y1 0.00196 -0.00247 -0.00272
Y2 0.01263 -0.01218 -0.01427
Y3 0.01618 -0.01121 -0.00800
Y4 0.00200 0.00039 0.00083
Y5 -0.00047 -0.00392 -0.00156
Y6 0.00622 0.00401 -0.00204
Y7 0.00381 -0.00457 0.00423
Y8 -0.00074 0.00170 0.00054
Y9 0.00346 -0.00064 0.00331
Y10 0.00789 -0.00353 0.00556
Y11 0.01328 -0.00192 0.00193
Y12 0.00035 -0.00080 -0.00024
Sn1 0.00036 0.00107 -0.00041
Sn2 -0.07177 0.03621 0.01405
Sn3 0.00358 -0.00002 0.00078
Sn4 0.00107 -0.00165 -0.00010

Sn2 moved by -0.01234 0.00852 -0.00001
Zn1 -0.00020 0.00048 0.00193
Y1 -0.00054 0.00321 0.00271
Y2 -0.01365 0.01257 0.01365
Y3 -0.01732 0.01122 0.00840
Y4 -0.00177 0.00023 -0.00072
Y5 -0.00170 0.00395 0.00130
Y6 -0.00652 -0.00353 0.00193
Y7 -0.00237 0.00346 -0.00408
Y8 -0.00068 -0.00255 -0.00046
Y9 -0.00347 0.00067 -0.00208
Y10 -0.00800 0.00312 -0.00575
Y11 -0.01036 0.00198 -0.00155
Y12 -0.00035 0.00078 -0.00111
Sn1 -0.00035 0.00073 0.00041
Sn2 0.07156 -0.03617 -0.01511
Sn3 -0.00324 0.00000 0.00043
Sn4 -0.00106 -0.00014 0.00010

Sn2 moved by -0.00721 0.00000 0.01315
Zn1 -0.00049 0.00000 0.00689
Y1 -0.00030 0.00142 0.00194
Y2 -0.01647 0.01415 0.01475
Y3 -0.01190 0.00911 0.00723
Y4 0.00372 0.00334 0.00187
Y5 0.00015 0.00000 0.00073
Y6 -0.01190 -0.00911 0.00723
Y7 -0.00030 -0.00142 0.00194
Y8 -0.01647 -0.01415 0.01475
Y9 -0.00306 0.00000 0.01555
Y10 0.00372 -0.00334 0.00187
Y11 -0.00303 0.00000 0.00237
Y12 -0.00027 0.00000 0.00041
Sn1 0.00055 0.00039 0.00059
Sn2 0.05713 0.00000 -0.07900
Sn3 -0.00162 0.00000 0.00027
Sn4 0.00055 -0.00039 0.00059

Sn2 moved by 0.00721 0.00000 -0.01315
Zn1 0.00050 0.00000 -0.00685
Y1 0.00162 -0.00072 -0.00200
Y2 0.01565 -0.01413 -0.01535
Y3 0.01120 -0.00931 -0.00725
Y4 -0.00353 -0.00275 -0.00167
Y5 -0.00229 0.00000 -0.00097
Y6 0.01120 0.00931 -0.00725
Y7 0.00162 0.00072 -0.00200
Y8 0.01565 0.01413 -0.01535
Y9 0.00314 0.00000 -0.01327
Y10 -0.00353 0.00275 -0.00167
Y11 0.00531 0.00000 -0.00206
Y12 0.00028 0.00000 -0.00177
Sn1 -0.00053 0.00140 -0.00060
Sn2 -0.05774 0.00000 0.07766
Sn3 0.00199 0.00000 0.00100
Sn4 -0.00053 -0.00140 -0.00060
```

### The modes' shifts

Each relaxed mode's eigenvector was applied to the two cells' dynamical matrices, which gives its frequency in each to first order and keeps the modes paired. The bulk modulus from the two cells is 1.3551/0.02400 = 56.5 GPa. For the highest mode the slope is (193.49 − 187.78)/1.3551 = 4.21 cm⁻¹ per GPa, and its Grüneisen parameter, the modulus times the slope over the frequency, is 56.5 × 4.21/190.6 = 1.25. An error bar is half the difference between the slopes from squeezing and from stretching, so it holds both the noise and the curvature.

| cm⁻¹ | Symmetry | Squeezed | Stretched | Slope (cm⁻¹ per GPa) | Grüneisen parameter | Kinetic energy and motion |
| --- | --- | --- | --- | --- | --- | --- |
| 55.28 | Bg | 55.80 | 54.76 | 0.77 ± 0.02 | 0.78 | Y 85% |
| 57.04 | Bu | 57.92 | 56.19 | 1.28 ± 0.02 | 1.26 | Zn 62%, Y 36% |
| 65.14 | Bu | 65.75 | 64.54 | 0.89 ± 0.02 | 0.77 | Y 61%, Sn 35% |
| 67.22 | Au | 67.92 | 66.53 | 1.02 ± 0.02 | 0.86 | Y 56%, Sn 27%, Zn 17% |
| 70.41 | Bg | 71.54 | 69.32 | 1.64 ± 0.02 | 1.31 | Sn 58%, Y 42% |
| 74.27 | Ag | 75.27 | 73.29 | 1.46 ± 0.02 | 1.11 | Y 67%, Sn 33% |
| 83.90 | Au | 85.36 | 82.44 | 2.15 ± 0.06 | 1.45 | Y 52%, Zn 26%, Sn 22% |
| 86.40 | Bg | 87.31 | 85.50 | 1.33 ± 0.04 | 0.87 | Y 87% |
| 87.53 | Au | 89.04 | 86.04 | 2.21 ± 0.04 | 1.43 | Y 72%, Sn 28% |
| 88.72 | Ag | 89.91 | 87.54 | 1.75 ± 0.04 | 1.11 | Sn 68%, Y 32% |
| 91.54 | Bu | 92.63 | 90.45 | 1.60 ± 0.04 | 0.99 | Zn 59%, Y 37% |
| 94.34 | Ag | 96.04 | 92.67 | 2.49 ± 0.05 | 1.49 | Y 90% |
| 94.61 | Bg | 96.10 | 93.13 | 2.19 ± 0.05 | 1.31 | Y 71%, Sn 29% |
| 98.05 | Bg | 99.84 | 96.27 | 2.64 ± 0.06 | 1.52 | Y 95% |
| 99.44 | Bu | 100.70 | 98.16 | 1.88 ± 0.06 | 1.07 | Y 69%, Sn 29% |
| 103.40 | Bg | 104.72 | 102.07 | 1.95 ± 0.06 | 1.07 | Y 66%, Sn 34% |
| 104.84 | Ag | 106.24 | 103.45 | 2.06 ± 0.05 | 1.11 | Y 51%, Sn 49% |
| 106.88 | Bu | 108.78 | 105.00 | 2.79 ± 0.07 | 1.47 | Y 54%, Sn 43% |
| 109.46 | Ag | 110.84 | 108.07 | 2.05 ± 0.06 | 1.06 | Y 75%, Sn 25% |
| 115.21 | Bu | 116.78 | 113.65 | 2.31 ± 0.06 | 1.13 | Y 62%, Sn 32% |
| 116.96 | Au | 118.93 | 115.00 | 2.90 ± 0.07 | 1.40 | Y 49%, Zn 43% |
| 117.31 | Ag | 118.99 | 115.62 | 2.49 ± 0.06 | 1.20 | Y 87% |
| 119.93 | Au | 121.48 | 118.38 | 2.29 ± 0.06 | 1.08 | Y 76%, Sn 22% |
| 120.10 | Bu | 122.44 | 117.79 | 3.43 ± 0.06 | 1.61 | Y 46%, Sn 40% |
| 126.81 | Au | 128.86 | 124.76 | 3.03 ± 0.07 | 1.35 | Y 97% |
| 127.94 | Bg | 130.25 | 125.65 | 3.39 ± 0.07 | 1.50 | Y 87% |
| 129.11 | Ag | 130.93 | 127.27 | 2.70 ± 0.09 | 1.18 | Y 92% |
| 131.30 | Bu | 133.16 | 129.44 | 2.75 ± 0.07 | 1.18 | Y 76%, Sn 21% |
| 131.43 | Au | 133.41 | 129.45 | 2.92 ± 0.08 | 1.26 | Y 98% |
| 134.51 | Au | 137.14 | 131.90 | 3.87 ± 0.08 | 1.63 | Y 64%, Sn 35% |
| 134.81 | Bg | 136.99 | 132.64 | 3.21 ± 0.07 | 1.35 | Y 57%, Sn 43% |
| 135.73 | Bu | 138.06 | 133.42 | 3.42 ± 0.07 | 1.42 | Y 80% |
| 137.73 | Ag | 140.16 | 135.30 | 3.58 ± 0.09 | 1.47 | Y 85%, Sn 15% |
| 143.01 | Bu | 145.83 | 140.23 | 4.13 ± 0.09 | 1.63 | Y 62%, Zn 20%, Sn 18% |
| 144.64 | Bg | 146.96 | 142.33 | 3.42 ± 0.08 | 1.33 | Y 98% |
| 146.36 | Au | 148.81 | 143.91 | 3.62 ± 0.09 | 1.40 | Y 93% |
| 148.63 | Ag | 151.38 | 145.91 | 4.04 ± 0.08 | 1.53 | Y 89% |
| 153.66 | Ag | 155.90 | 151.42 | 3.30 ± 0.09 | 1.21 | Y 97% |
| 157.23 | Bu | 159.85 | 154.61 | 3.87 ± 0.10 | 1.39 | Y 81%, Sn 18% |
| 162.08 | Bu | 164.61 | 159.54 | 3.74 ± 0.10 | 1.30 | Y 78%, Sn 18% |
| 166.39 | Ag | 169.28 | 163.51 | 4.26 ± 0.09 | 1.45 | Y 73%, Sn 27% |
| 167.44 | Bg | 170.04 | 164.85 | 3.83 ± 0.09 | 1.29 | Y 56%, Sn 44% |
| 175.70 | Au | 178.50 | 172.90 | 4.14 ± 0.10 | 1.33 | Y 77%, Sn 20% |
| 177.55 | Bu | 180.30 | 174.80 | 4.06 ± 0.10 | 1.29 | Y 63%, Sn 37% |
| 178.13 | Ag | 180.80 | 175.44 | 3.95 ± 0.10 | 1.25 | Y 92% |
| 178.72 | Bg | 181.52 | 175.94 | 4.12 ± 0.09 | 1.30 | Y 55%, Sn 45% |
| 184.07 | Ag | 186.82 | 181.32 | 4.06 ± 0.10 | 1.24 | Y 71%, Sn 29% |
| 190.63 | Bu | 193.49 | 187.78 | 4.21 ± 0.10 | 1.25 | Y 62%, Sn 38% |

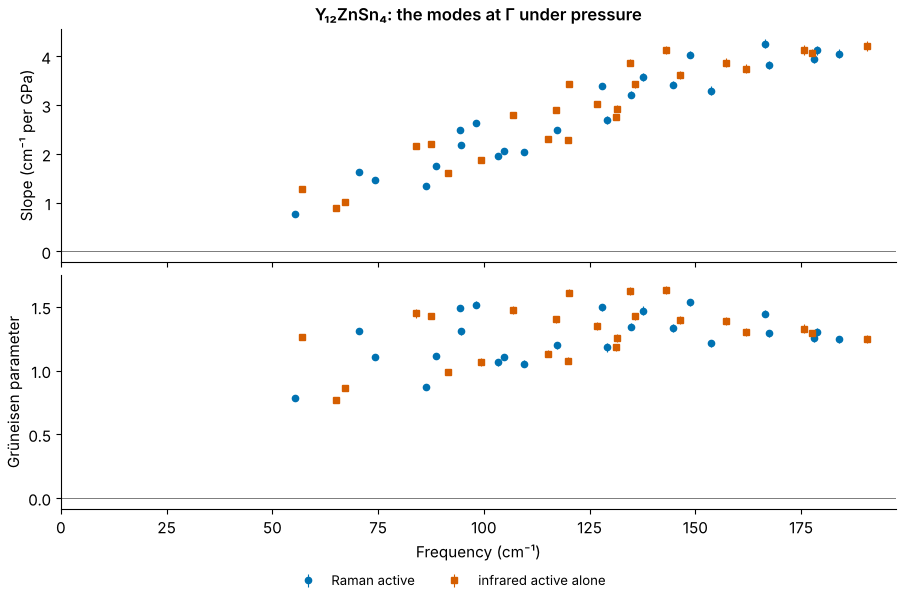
The slope with pressure (top) and the Grüneisen parameter (bottom) of each mode at Γ of polymorph F1 of Y12ZnSn4. An error bar is half the difference between the slopes from squeezing and from stretching.

The error bars are numerical, and rounded up. They leave out the functional's own error, which is usually the larger, and all effects of temperature.


```
Our DFT code, r²SCAN+rVV10, the stress and forces of a strained cell: 17 atoms (C2/m at rest), 6×5×5 k-points, 500 eV, 6 s (median of 12 runs) on one NVIDIA H100 GPU
Our DFT code, r²SCAN+rVV10, the forces in the squeezed cell: 17 atoms (C2/m at rest), 5×5×5 k-points, 500 eV, 4 s (median of 30 runs) on one NVIDIA H100 GPU
Our DFT code, r²SCAN+rVV10, the forces in the stretched cell: 17 atoms (C2/m at rest), 5×5×5 k-points, 500 eV, 4 s (median of 30 runs) on one NVIDIA H100 GPU
```

## Thermal expansion and heat capacity of polymorph F1

The phonons here are calculated in the learned interatomic potential that was used for the structure search.

A harmonic crystal doesn't expand. A real one does because its frequencies change with strain, so that straining it can lower the phonons' free energy at the cost of some elastic energy. Two routes are taken. The first expands to first order about the static structure, which gives every direction. The second finds the least of the free energy over several volumes, which also gives the bulk modulus against temperature, but it keeps the static shape of the cell at each volume. Neither includes the change of frequency that the phonons' own amplitudes bring.

Polymorph F1 is an ensemble of orderings, and the values are those of ordering F1-1 (C2/m, 17 atoms) alone. It stands for 95% of the weight at 300 K, which is its own and that of any other orderings that weren't calculated and are assigned to it. It is periodic, so disorder among the sites isn't included.

### Polymorph F1

The ordering (C2/m, 17 atoms) was taken from DFT and relaxed again in the learned potential, since phonons need a structure at rest in the forces that are used. Its volume went from 28.770 to 28.369 Å³ per atom, a change of −1.4%, and the furthest that an atom moved within the cell was 0.031 Å. The conventional cell is then a = 14.071, b = 9.682 and c = 8.076 Å, with α = 90.0°, β = 118.8° and γ = 90.0°.

The force constants come from moving each of the 17 atoms of the primitive cell by ±0.02 Å along three axes, in a supercell of 1564 atoms whose shortest repeat is 38.2 Å. On a mesh of 10×10×10 wave vectors, which avoids Γ, the frequencies reach 5.88 THz and average 3.57 THz. The lowest is 0.17 THz, so none is imaginary.

The mesh's modes are spread as follows, per atom of the crystal. Each mode is divided among the elements by their shares of its kinetic energy.

| Frequency (THz) | All | Zn | Y | Sn |
| --- | --- | --- | --- | --- |
| 0.00 to 0.20 | 0.0001 | 0.0000 | 0.0001 | 0.0000 |
| 0.20 to 0.39 | 0.0009 | 0.0000 | 0.0006 | 0.0003 |
| 0.39 to 0.59 | 0.0032 | 0.0001 | 0.0021 | 0.0009 |
| 0.59 to 0.78 | 0.0055 | 0.0003 | 0.0036 | 0.0016 |
| 0.78 to 0.98 | 0.0099 | 0.0006 | 0.0064 | 0.0029 |
| 0.98 to 1.18 | 0.0194 | 0.0017 | 0.0125 | 0.0053 |
| 1.18 to 1.37 | 0.0419 | 0.0058 | 0.0273 | 0.0088 |
| 1.37 to 1.57 | 0.0484 | 0.0066 | 0.0304 | 0.0113 |
| 1.57 to 1.76 | 0.0795 | 0.0113 | 0.0481 | 0.0201 |
| 1.76 to 1.96 | 0.0860 | 0.0111 | 0.0515 | 0.0235 |
| 1.96 to 2.16 | 0.1121 | 0.0099 | 0.0695 | 0.0328 |
| 2.16 to 2.35 | 0.1288 | 0.0082 | 0.0782 | 0.0424 |
| 2.35 to 2.55 | 0.1085 | 0.0071 | 0.0666 | 0.0348 |
| 2.55 to 2.74 | 0.1412 | 0.0101 | 0.0866 | 0.0445 |
| 2.74 to 2.94 | 0.1700 | 0.0110 | 0.1115 | 0.0475 |
| 2.94 to 3.14 | 0.1641 | 0.0105 | 0.1096 | 0.0440 |
| 3.14 to 3.33 | 0.1559 | 0.0125 | 0.1049 | 0.0385 |
| 3.33 to 3.53 | 0.1629 | 0.0158 | 0.1122 | 0.0349 |
| 3.53 to 3.72 | 0.1768 | 0.0132 | 0.1279 | 0.0357 |
| 3.72 to 3.92 | 0.1882 | 0.0111 | 0.1430 | 0.0342 |
| 3.92 to 4.12 | 0.1740 | 0.0071 | 0.1383 | 0.0286 |
| 4.12 to 4.31 | 0.1551 | 0.0037 | 0.1281 | 0.0233 |
| 4.31 to 4.51 | 0.1571 | 0.0043 | 0.1296 | 0.0231 |
| 4.51 to 4.70 | 0.1761 | 0.0097 | 0.1423 | 0.0241 |
| 4.70 to 4.90 | 0.0880 | 0.0026 | 0.0753 | 0.0102 |
| 4.90 to 5.10 | 0.0660 | 0.0007 | 0.0538 | 0.0116 |
| 5.10 to 5.29 | 0.0785 | 0.0006 | 0.0563 | 0.0216 |
| 5.29 to 5.49 | 0.1173 | 0.0006 | 0.0817 | 0.0350 |
| 5.49 to 5.68 | 0.1258 | 0.0004 | 0.0821 | 0.0433 |
| 5.68 to 5.88 | 0.0588 | 0.0001 | 0.0375 | 0.0212 |

#### Heat capacity and entropy

With x = hν/kT, a mode adds k·x²eˣ/(eˣ − 1)² to the heat capacity, k[x/(eˣ − 1) − ln(1 − e⁻ˣ)] to the entropy, and hν/2 + kT ln(1 − e⁻ˣ) to the free energy. These are averaged over the mesh, and given per atom. The mean square frequency is 14.15 THz², which corresponds to a Debye temperature of (h/k)·√(5⟨ν²⟩/3) = 233 K.

| T (K) | Free energy (meV) | Energy (meV) | Entropy (k) | Cv (k) | Cv (J/(g K)) |
| --- | --- | --- | --- | --- | --- |
| 0 | 22.15 | 22.15 | 0.0000 | 0.0000 | 0.0000 |
| 30 | 22.02 | 22.54 | 0.2012 | 0.5384 | 0.0473 |
| 40 | 21.76 | 23.17 | 0.4106 | 0.9372 | 0.0824 |
| 50 | 21.30 | 24.14 | 0.6604 | 1.3069 | 0.1149 |
| 75 | 19.16 | 27.74 | 1.3277 | 1.9674 | 0.1730 |
| 100 | 15.61 | 32.41 | 1.9492 | 2.3347 | 0.2053 |
| 125 | 10.81 | 37.69 | 2.4947 | 2.5439 | 0.2237 |
| 150 | 4.92 | 43.31 | 2.9706 | 2.6706 | 0.2349 |
| 200 | −9.65 | 55.15 | 3.7601 | 2.8070 | 0.2469 |
| 250 | −27.26 | 67.41 | 4.3944 | 2.8741 | 0.2528 |
| 300 | −47.37 | 79.88 | 4.9221 | 2.9117 | 0.2561 |
| 350 | −69.57 | 92.48 | 5.3728 | 2.9347 | 0.2581 |
| 400 | −93.58 | 105.16 | 5.7657 | 2.9498 | 0.2594 |
| 450 | −119.19 | 117.89 | 6.1137 | 2.9602 | 0.2604 |
| 500 | −146.22 | 130.66 | 6.4260 | 2.9677 | 0.2610 |
| 600 | −204.00 | 156.28 | 6.9681 | 2.9775 | 0.2619 |
| 700 | −266.07 | 181.97 | 7.4275 | 2.9834 | 0.2624 |
| 800 | −331.83 | 207.69 | 7.8262 | 2.9873 | 0.2627 |
| 900 | −400.82 | 233.45 | 8.1782 | 2.9900 | 0.2630 |
| 1000 | −472.68 | 259.22 | 8.4933 | 2.9919 | 0.2631 |

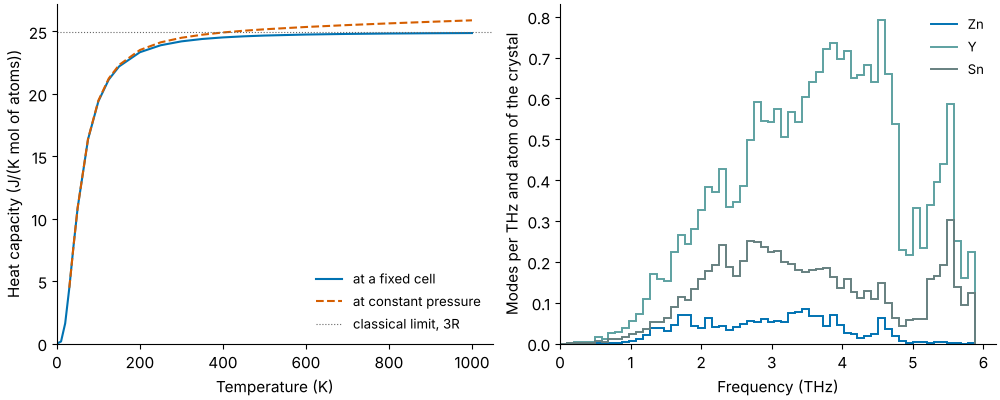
The lattice's heat capacity in F1 (left), and the density of the phonons from which it comes, divided among the elements by their shares of each mode's kinetic energy (right).

#### Stiffness

The cell was strained by ±0.6% in each of the six Voigt directions, with shears as engineering strains, and its atoms were relaxed each time. x, y and z are the Cartesian axes in which the conventional cell's unit vectors are a = (1.000, 0.000, 0.000), b = (0.000, 1.000, 0.000), c = (−0.481, 0.000, 0.877). Stresses are in GPa, and positive in tension.

| Strain | xx | yy | zz | yz | xz | xy | Energy (meV/atom) | Largest shift (Å) |
| --- | --- | --- | --- | --- | --- | --- | --- | --- |
| +xx | 0.602 | 0.226 | 0.256 | 0.000 | −0.041 | 0.000 | 0.321 | 0.007 |
| −xx | −0.620 | −0.234 | −0.263 | 0.000 | 0.042 | 0.000 | 0.328 | 0.007 |
| +yy | 0.226 | 0.574 | 0.227 | 0.000 | −0.022 | 0.000 | 0.307 | 0.004 |
| −yy | −0.234 | −0.593 | −0.232 | 0.000 | 0.022 | 0.000 | 0.314 | 0.004 |
| +zz | 0.256 | 0.225 | 0.542 | 0.000 | −0.005 | 0.000 | 0.289 | 0.010 |
| −zz | −0.262 | −0.234 | −0.559 | 0.000 | 0.005 | 0.000 | 0.295 | 0.009 |
| +yz | −0.002 | −0.002 | −0.001 | 0.214 | 0.000 | 0.016 | 0.113 | 0.009 |
| −yz | −0.002 | −0.002 | −0.001 | −0.214 | 0.000 | −0.017 | 0.113 | 0.009 |
| +xz | −0.044 | −0.024 | −0.006 | 0.000 | 0.208 | 0.000 | 0.110 | 0.005 |
| −xz | 0.040 | 0.020 | 0.004 | 0.000 | −0.208 | 0.000 | 0.110 | 0.005 |
| +xy | −0.002 | −0.002 | −0.002 | 0.017 | 0.000 | 0.247 | 0.131 | 0.007 |
| −xy | −0.002 | −0.002 | −0.002 | −0.017 | 0.000 | −0.247 | 0.131 | 0.007 |

Each column of the stiffness is the difference between two such stresses over 0.012. So C₁₁ = (0.602 − (−0.620))/0.012 = 101.9 GPa. Making the matrix symmetric and giving it the relaxed structure's symmetry changes no entry by more than 0.1 GPa.

| C (GPa) | xx | yy | zz | yz | xz | xy |
| --- | --- | --- | --- | --- | --- | --- |
| xx | 101.9 | 38.3 | 43.2 | 0.0 | −7.0 | 0.0 |
| yy | 38.3 | 97.3 | 38.2 | 0.0 | −3.7 | 0.0 |
| zz | 43.2 | 38.2 | 91.7 | 0.0 | −0.8 | 0.0 |
| yz | 0.0 | 0.0 | 0.0 | 35.6 | 0.0 | 2.8 |
| xz | −7.0 | −3.7 | −0.8 | 0.0 | 34.6 | 0.0 |
| xy | 0.0 | 0.0 | 0.0 | 2.8 | 0.0 | 41.1 |

Its least eigenvalue is 33.5 GPa, so it resists every strain. Its inverse is the compliance S, and one over the sum of S's upper left nine entries is the static bulk modulus under even pressure, 58.4 GPa.

#### Grüneisen parameters

The force constants were calculated again in each of the twelve strained cells. A mode with eigenvector e and angular frequency ω then has γᵢ = −⟨e|∂D/∂εᵢ|e⟩/(2ω²) = −∂ln ω/∂εᵢ, where D is the dynamical matrix, and its volume parameter is the mean of γ along x, y and z. The optical modes at Γ are these. Each tensor is given the relaxed structure's symmetry, since a supercell can have less. Modes within 0.005 THz share their mean.

| Mode | THz | Mostly | γ xx | γ yy | γ zz | γ volume |
| --- | --- | --- | --- | --- | --- | --- |
| 4 | 1.60 | Y 87% | −0.03 | 0.36 | 0.53 | 0.28 |
| 5 | 1.77 | Zn 57% | −1.52 | 1.90 | 1.58 | 0.65 |
| 6 | 1.99 | Y 57% | 1.02 | 0.95 | 1.09 | 1.02 |
| 7 | 2.03 | Y 57% | 2.23 | 1.04 | −1.08 | 0.73 |
| 8 | 2.26 | Sn 61% | 1.92 | 1.28 | 0.72 | 1.31 |
| 9 | 2.36 | Y 72% | 0.71 | 1.62 | 1.04 | 1.12 |
| 10 | 2.60 | Y 55% | 1.32 | 1.37 | 1.19 | 1.29 |
| 11 | 2.67 | Y 89% | 1.33 | 1.08 | 0.74 | 1.05 |
| 12 | 2.67 | Sn 67% | 1.33 | 1.08 | 0.74 | 1.05 |
| 13 | 2.70 | Y 73% | 1.15 | 2.36 | 0.72 | 1.41 |
| 14 | 2.78 | Y 67% | 0.45 | 1.46 | 1.31 | 1.08 |
| 15 | 2.81 | Zn 47% | 1.26 | 1.89 | 0.38 | 1.18 |
| 16 | 2.81 | Y 84% | 1.26 | 1.89 | 0.38 | 1.18 |
| 17 | 3.02 | Y 87% | 1.46 | 2.17 | 0.64 | 1.42 |
| 18 | 3.05 | Y 71% | 1.99 | 0.59 | 0.80 | 1.13 |
| 19 | 3.15 | Y 74% | 1.33 | 0.42 | 1.63 | 1.13 |
| 20 | 3.16 | Sn 50% | 1.86 | 0.90 | 1.09 | 1.28 |
| 21 | 3.24 | Y 63% | 1.35 | 2.79 | 1.20 | 1.78 |
| 22 | 3.32 | Y 75% | 1.27 | 0.81 | 1.40 | 1.16 |
| 23 | 3.41 | Y 54% | 0.86 | 1.62 | 1.29 | 1.25 |
| 24 | 3.55 | Y 48% | 2.03 | 1.00 | 1.49 | 1.51 |
| 25 | 3.55 | Y 63% | 2.03 | 1.00 | 1.49 | 1.51 |
| 26 | 3.60 | Y 93% | 1.22 | 1.37 | 1.41 | 1.33 |
| 27 | 3.62 | Y 52% | 1.18 | 0.54 | 1.62 | 1.11 |
| 28 | 3.84 | Y 98% | 1.07 | 1.97 | 0.95 | 1.33 |
| 29 | 3.91 | Y 85% | 1.58 | 1.65 | 1.31 | 1.51 |
| 30 | 3.92 | Y 72% | 1.36 | 0.93 | 1.38 | 1.22 |
| 31 | 3.97 | Y 88% | 1.38 | 0.87 | 1.50 | 1.25 |
| 32 | 3.99 | Y 88% | 1.36 | 1.70 | 1.45 | 1.50 |
| 33 | 4.08 | Y 62% | 1.42 | 1.37 | 1.32 | 1.37 |
| 34 | 4.09 | Y 73% | 1.42 | 1.73 | 1.42 | 1.53 |
| 35 | 4.19 | Y 73% | 1.57 | 1.10 | 1.60 | 1.42 |
| 36 | 4.21 | Y 87% | 1.86 | 1.38 | 1.58 | 1.61 |
| 37 | 4.36 | Y 99% | 1.34 | 1.17 | 1.51 | 1.34 |
| 38 | 4.42 | Y 71% | 2.14 | 1.06 | 1.87 | 1.69 |
| 39 | 4.49 | Y 88% | 1.91 | 1.41 | 1.34 | 1.55 |
| 40 | 4.52 | Y 92% | 1.16 | 1.84 | 1.24 | 1.41 |
| 41 | 4.68 | Y 96% | 1.57 | 1.37 | 1.05 | 1.33 |
| 42 | 4.70 | Y 74% | 1.75 | 1.41 | 1.31 | 1.49 |
| 43 | 4.86 | Y 87% | 1.36 | 1.59 | 1.00 | 1.32 |
| 44 | 5.05 | Y 73% | 1.48 | 1.80 | 1.37 | 1.55 |
| 45 | 5.09 | Y 55% | 1.72 | 1.23 | 1.07 | 1.34 |
| 46 | 5.31 | Y 77% | 1.24 | 1.28 | 1.82 | 1.44 |
| 47 | 5.37 | Y 55% | 1.19 | 1.41 | 1.65 | 1.41 |
| 48 | 5.38 | Y 93% | 2.06 | 1.06 | 1.02 | 1.38 |
| 49 | 5.40 | Y 62% | 1.64 | 1.58 | 1.03 | 1.41 |
| 50 | 5.58 | Y 64% | 1.65 | 1.24 | 1.42 | 1.44 |
| 51 | 5.77 | Y 62% | 1.64 | 1.25 | 1.24 | 1.37 |

Over the whole mesh, with the branches numbered by frequency at each wave vector:

| Branch | Range (THz) | Mean γ | Its standard deviation | Heat capacity at 300 K (k) | Mostly |
| --- | --- | --- | --- | --- | --- |
| 1 | 0.17 to 1.56 | 0.73 | 0.26 | 0.997 | Y 65% |
| 2 | 0.20 to 1.75 | 0.86 | 0.24 | 0.996 | Y 63% |
| 3 | 0.35 to 1.84 | 0.88 | 0.20 | 0.995 | Y 61% |
| 4 | 1.53 to 1.95 | 0.87 | 0.23 | 0.993 | Y 61% |
| 5 | 1.70 to 2.04 | 0.93 | 0.19 | 0.992 | Y 61% |
| 6 | 1.90 to 2.19 | 0.98 | 0.18 | 0.991 | Y 61% |
| 7 | 1.97 to 2.32 | 1.07 | 0.15 | 0.990 | Y 62% |
| 8 | 2.04 to 2.35 | 1.16 | 0.17 | 0.990 | Y 63% |
| 9 | 2.16 to 2.46 | 1.15 | 0.16 | 0.989 | Y 59% |
| 10 | 2.27 to 2.60 | 1.13 | 0.16 | 0.988 | Y 59% |
| 11 | 2.34 to 2.68 | 1.11 | 0.14 | 0.987 | Y 63% |
| 12 | 2.46 to 2.73 | 1.12 | 0.14 | 0.986 | Y 60% |
| 13 | 2.54 to 2.78 | 1.20 | 0.11 | 0.985 | Y 63% |
| 14 | 2.65 to 2.87 | 1.20 | 0.10 | 0.984 | Y 64% |
| 15 | 2.72 to 2.92 | 1.23 | 0.11 | 0.983 | Y 68% |
| 16 | 2.77 to 3.00 | 1.22 | 0.10 | 0.982 | Y 65% |
| 17 | 2.84 to 3.07 | 1.20 | 0.12 | 0.982 | Y 66% |
| 18 | 2.92 to 3.12 | 1.21 | 0.11 | 0.981 | Y 67% |
| 19 | 3.01 to 3.20 | 1.24 | 0.11 | 0.980 | Y 66% |
| 20 | 3.07 to 3.27 | 1.23 | 0.11 | 0.979 | Y 67% |
| 21 | 3.10 to 3.33 | 1.25 | 0.11 | 0.978 | Y 68% |
| 22 | 3.19 to 3.42 | 1.28 | 0.13 | 0.977 | Y 69% |
| 23 | 3.22 to 3.47 | 1.28 | 0.10 | 0.976 | Y 67% |
| 24 | 3.35 to 3.55 | 1.30 | 0.10 | 0.975 | Y 70% |
| 25 | 3.42 to 3.62 | 1.27 | 0.10 | 0.974 | Y 71% |
| 26 | 3.52 to 3.71 | 1.32 | 0.10 | 0.973 | Y 73% |
| 27 | 3.58 to 3.74 | 1.34 | 0.08 | 0.972 | Y 71% |
| 28 | 3.65 to 3.84 | 1.36 | 0.07 | 0.971 | Y 75% |
| 29 | 3.67 to 3.88 | 1.37 | 0.07 | 0.970 | Y 78% |
| 30 | 3.72 to 3.97 | 1.41 | 0.08 | 0.969 | Y 75% |
| 31 | 3.84 to 4.01 | 1.40 | 0.07 | 0.968 | Y 77% |
| 32 | 3.89 to 4.07 | 1.43 | 0.07 | 0.967 | Y 79% |
| 33 | 3.93 to 4.15 | 1.44 | 0.10 | 0.966 | Y 79% |
| 34 | 4.01 to 4.20 | 1.45 | 0.09 | 0.965 | Y 81% |
| 35 | 4.06 to 4.28 | 1.46 | 0.08 | 0.964 | Y 82% |
| 36 | 4.16 to 4.34 | 1.43 | 0.09 | 0.962 | Y 84% |
| 37 | 4.25 to 4.41 | 1.47 | 0.09 | 0.961 | Y 83% |
| 38 | 4.33 to 4.50 | 1.48 | 0.08 | 0.960 | Y 82% |
| 39 | 4.39 to 4.55 | 1.46 | 0.07 | 0.958 | Y 83% |
| 40 | 4.48 to 4.60 | 1.49 | 0.05 | 0.957 | Y 79% |
| 41 | 4.52 to 4.70 | 1.50 | 0.07 | 0.956 | Y 80% |
| 42 | 4.58 to 4.77 | 1.46 | 0.05 | 0.955 | Y 82% |
| 43 | 4.65 to 4.86 | 1.45 | 0.05 | 0.953 | Y 90% |
| 44 | 4.76 to 5.08 | 1.48 | 0.04 | 0.950 | Y 78% |
| 45 | 4.98 to 5.18 | 1.41 | 0.05 | 0.947 | Y 83% |
| 46 | 5.17 to 5.34 | 1.39 | 0.03 | 0.943 | Y 66% |
| 47 | 5.24 to 5.44 | 1.40 | 0.03 | 0.941 | Y 73% |
| 48 | 5.37 to 5.52 | 1.42 | 0.02 | 0.939 | Y 68% |
| 49 | 5.40 to 5.57 | 1.42 | 0.02 | 0.937 | Y 66% |
| 50 | 5.54 to 5.68 | 1.43 | 0.03 | 0.936 | Y 64% |
| 51 | 5.73 to 5.88 | 1.44 | 0.02 | 0.931 | Y 64% |

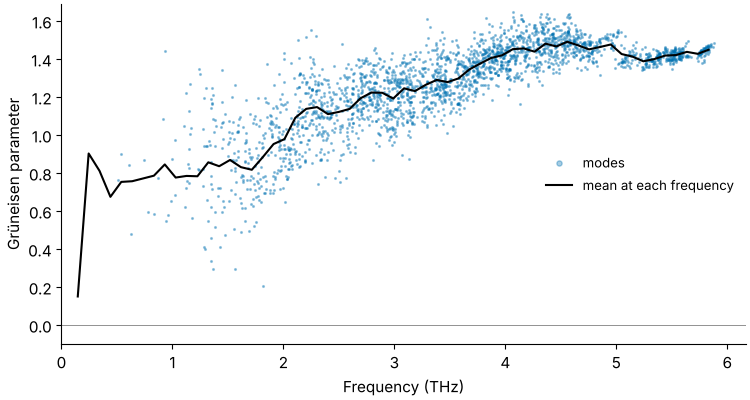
The volume Grüneisen parameters of 2,500 modes of F1 picked at random from the mesh, of which 0 lie outside the plot. A positive one softens as the crystal swells. Modes with a negative one hold 0.0% of the heat capacity at 300 K.

#### Expansion to first order

Warming at a fixed cell builds up a thermal pressure, positive in compression, whose slope with temperature is Σ c·γᵢ/V over the modes, where c is a mode's heat capacity. Letting the cell yield turns that into α = S·Σ c·γ/V. At 300 K, Cv = 2.9117 k per atom and V = 28.369 Å³ per atom, so Cv/V = 1.4170 MPa/K.

| Direction | γ, weighted by heat capacity | Thermal pressure's slope (MPa/K) | α (10⁻⁶/K) |
| --- | --- | --- | --- |
| xx | 1.332 | 1.887 | 10.54 |
| yy | 1.349 | 1.912 | 12.47 |
| zz | 1.148 | 1.627 | 7.56 |
| yz | 0.000 | 0.000 | 0.00 |
| xz | −0.119 | −0.168 | −1.25 |
| xy | 0.000 | 0.000 | 0.00 |

The first three add up to a volume coefficient of 30.6×10⁻⁶/K, and the shears are engineering strains. The tensor's principal values are 7.4, 10.7, 12.5×10⁻⁶/K. Zero-point motion alone swells the static cell by 0.28% in volume. The heat capacity at constant pressure adds T·V·α·C·α, which is 0.0347 k per atom at 300 K.

| T (K) | γ = αBV/Cv | α along a (10⁻⁶/K) | along b | along c | α volume | Volume over the static one (%) | Cp (J/(K mol of atoms)) |
| --- | --- | --- | --- | --- | --- | --- | --- |
| 30 | 1.094 | 1.10 | 2.81 | 0.78 | 4.91 | 0.285 | 4.477 |
| 40 | 1.152 | 2.48 | 4.58 | 1.80 | 8.99 | 0.292 | 7.796 |
| 50 | 1.186 | 3.89 | 6.14 | 2.93 | 12.91 | 0.303 | 10.875 |
| 75 | 1.226 | 6.55 | 8.81 | 5.19 | 20.09 | 0.345 | 16.389 |
| 100 | 1.242 | 8.08 | 10.25 | 6.55 | 24.15 | 0.401 | 19.472 |
| 125 | 1.249 | 8.97 | 11.06 | 7.34 | 26.47 | 0.464 | 21.241 |
| 150 | 1.253 | 9.50 | 11.55 | 7.83 | 27.88 | 0.532 | 22.324 |
| 200 | 1.258 | 10.09 | 12.07 | 8.37 | 29.40 | 0.676 | 23.517 |
| 250 | 1.259 | 10.37 | 12.33 | 8.63 | 30.15 | 0.825 | 24.130 |
| 300 | 1.261 | 10.54 | 12.47 | 8.78 | 30.57 | 0.977 | 24.497 |
| 350 | 1.261 | 10.63 | 12.56 | 8.87 | 30.83 | 1.131 | 24.742 |
| 400 | 1.262 | 10.70 | 12.62 | 8.93 | 31.00 | 1.285 | 24.921 |
| 450 | 1.262 | 10.74 | 12.66 | 8.97 | 31.12 | 1.441 | 25.060 |
| 500 | 1.262 | 10.78 | 12.69 | 9.00 | 31.20 | 1.596 | 25.175 |
| 600 | 1.262 | 10.82 | 12.73 | 9.04 | 31.31 | 1.909 | 25.361 |
| 700 | 1.263 | 10.84 | 12.75 | 9.06 | 31.38 | 2.222 | 25.514 |
| 800 | 1.263 | 10.86 | 12.76 | 9.08 | 31.42 | 2.536 | 25.650 |
| 900 | 1.263 | 10.87 | 12.77 | 9.09 | 31.45 | 2.851 | 25.775 |
| 1000 | 1.263 | 10.88 | 12.78 | 9.10 | 31.47 | 3.165 | 25.894 |

Under 30 K the mesh is too coarse for the few modes that count.

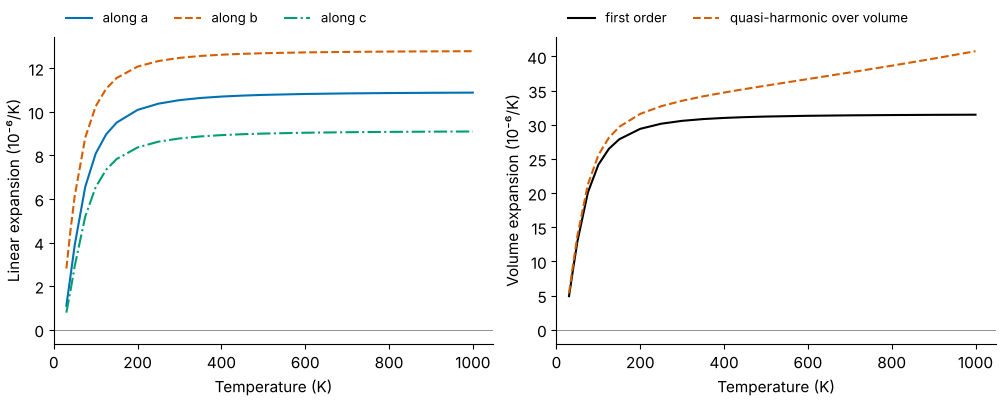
The coefficients of thermal expansion of F1, along the conventional cell's axes to first order (left) and of its volume (right). The quasi-harmonic curve ends where its least free energy leaves the volumes in the fit, or at 1,000 K.

#### The quasi-harmonic approximation over volume

At each of these volumes the cell's shape and the atoms were relaxed in the static potential, and the phonons were calculated again. Energies are in meV per atom, the static one being measured from the static minimum.

| Change (%) | Volume (Å³/atom) | Static energy | Static pressure (GPa) | Lowest mode (THz) | Mean (THz) | Phonons' free energy at 0 K | 300 K | 600 K | 900 K | In the fit |
| --- | --- | --- | --- | --- | --- | --- | --- | --- | --- | --- |
| −3.5 | 27.376 | 6.70 | 2.226 | 0.18 | 3.742 | 23.21 | −43.71 | −196.86 | −390.17 | yes |
| −2.0 | 27.802 | 2.14 | 1.226 | 0.17 | 3.668 | 22.76 | −45.26 | −199.88 | −394.67 | yes |
| −1.0 | 28.086 | 0.53 | 0.598 | 0.17 | 3.619 | 22.45 | −46.31 | −201.94 | −397.75 | yes |
| 0.0 | 28.369 | 0.00 | 0.000 | 0.17 | 3.570 | 22.15 | −47.37 | −204.00 | −400.82 | yes |
| 1.0 | 28.653 | 0.51 | −0.571 | 0.17 | 3.526 | 21.87 | −48.33 | −205.87 | −403.62 | yes |
| 2.0 | 28.937 | 2.01 | −1.118 | 0.17 | 3.478 | 21.58 | −49.38 | −207.93 | −406.70 | yes |
| 3.5 | 29.362 | 6.02 | −1.890 | 0.17 | 3.406 | 21.13 | −51.02 | −211.15 | −411.50 | yes |
| 5.0 | 29.788 | 12.00 | −2.606 | 0.16 | 3.336 | 20.69 | −52.67 | −214.38 | −416.33 | yes |
| 7.0 | 30.355 | 22.80 | −3.484 | 0.16 | 3.245 | 20.13 | −54.85 | −218.65 | −422.72 | yes |
| 9.5 | 31.064 | 40.45 | −4.467 | 0.16 | 3.130 | 19.42 | −57.72 | −224.30 | −431.16 | yes |

The static energy is fitted by a third-order Birch–Murnaghan curve, which gives the calculated pressures within 0.01 GPa, and the phonons' free energy by a parabola, which misses it at 300 K by at most 0.055 meV per atom. Their sum F is least at the equilibrium volume. There B = V·∂²F/∂V², α = (∂s/∂V)/B with s the entropy, and Cp = Cv + T·V·B·α².

| T (K) | Volume (Å³/atom) | B (GPa) | α volume (10⁻⁶/K) | The same to first order | Cp (J/(K mol of atoms)) |
| --- | --- | --- | --- | --- | --- |
| 0 | 28.4496 | 58.0 | 0.0 | 0.0 | 0.000 |
| 50 | 28.4570 | 57.9 | 13.8 | 12.9 | 10.926 |
| 75 | 28.4699 | 57.7 | 21.3 | 20.1 | 16.445 |
| 100 | 28.4865 | 57.5 | 25.6 | 24.1 | 19.523 |
| 125 | 28.5058 | 57.3 | 28.1 | 26.5 | 21.289 |
| 150 | 28.5261 | 57.0 | 29.7 | 27.9 | 22.369 |
| 200 | 28.5704 | 56.6 | 31.6 | 29.4 | 23.562 |
| 250 | 28.6155 | 56.1 | 32.7 | 30.2 | 24.178 |
| 300 | 28.6635 | 55.6 | 33.5 | 30.6 | 24.552 |
| 350 | 28.7124 | 55.1 | 34.2 | 30.8 | 24.807 |
| 400 | 28.7612 | 54.6 | 34.7 | 31.0 | 24.997 |
| 450 | 28.8119 | 54.1 | 35.2 | 31.1 | 25.151 |
| 500 | 28.8626 | 53.7 | 35.7 | 31.2 | 25.282 |
| 600 | 28.9678 | 52.6 | 36.7 | 31.3 | 25.508 |
| 700 | 29.0756 | 51.6 | 37.7 | 31.4 | 25.712 |
| 800 | 29.1863 | 50.6 | 38.6 | 31.4 | 25.908 |
| 900 | 29.3015 | 49.6 | 39.7 | 31.4 | 26.106 |
| 1000 | 29.4195 | 48.5 | 40.8 | 31.5 | 26.310 |

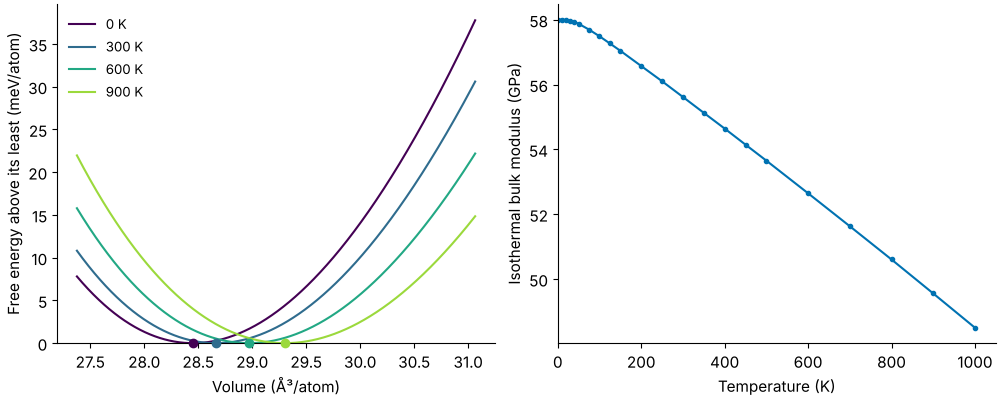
The fitted quasi-harmonic free energy of F1 against volume, each curve measured from its own lowest value, with a dot on each minimum that lies inside the range (left). The bulk modulus is the curvature at the minimum (right).

#### Error bars

The first-order calculation was repeated with a supercell of 578 atoms, a mesh of 8×8×8 and strains of ±1.0%. Its lowest mode is 0.21 THz. At 300 K the two runs give the following.

| Run | α along a (10⁻⁶/K) | along b | along c | α volume | γ = αBV/Cv | Static B (GPa) | Cp (J/(K mol of atoms)) | Entropy (J/(K mol of atoms)) |
| --- | --- | --- | --- | --- | --- | --- | --- | --- |
| Main | 10.54 | 12.47 | 8.78 | 30.57 | 1.26 | 58.43 | 24.50 | 40.92 |
| Repeated | 10.72 | 12.38 | 8.67 | 30.64 | 1.26 | 58.47 | 24.50 | 40.92 |

The fit over volume was repeated without an outer volume.

| Fit | B (GPa) | α volume (10⁻⁶/K) |
| --- | --- | --- |
| All volumes | 55.62 | 33.51 |
| Without the smallest | 55.60 | 33.33 |
| Without the largest | 55.70 | 33.46 |

The potential was tested against r²SCAN+rVV10 in a cell of 17 atoms of F1, at rest and with every atom moved at random by about 0.06 Å along each axis, one way and then the opposite way. The part of the forces that changes sign is harmonic, and the part that keeps its sign is anharmonic.

| Part | DFT's rms force (eV/Å) | The potential's over DFT's, by least squares | Rms miss |
| --- | --- | --- | --- |
| Harmonic | 0.3958 | 0.97 | 5% |
| Anharmonic | 0.0514 | 1.01 | 10% |

Scaling each set of constants to match DFT gives a further row. The expansion goes as the cubic constants over the square of the harmonic ones, γ as their plain ratio, B as the harmonic ones, and the entropy as −1.5R times their logarithm.

| Value | Source | Arithmetic | Change |
| --- | --- | --- | --- |
| Volume expansion, first order (10⁻⁶/K) | supercell, mesh and strain | 30.64 − 30.57 | 0.07 |
| Volume expansion, first order (10⁻⁶/K) | the two theories | 33.51 − 30.57 | 2.94 |
| Volume expansion, first order (10⁻⁶/K) | the potential against DFT | 30.57 × (0.97²/1.01 − 1) | −2.09 |
| Volume expansion, quasi-harmonic over volume (10⁻⁶/K) | the two theories | 30.57 − 33.51 | −2.94 |
| Volume expansion, quasi-harmonic over volume (10⁻⁶/K) | the fit's range | 33.33 − 33.51 | −0.18 |
| Volume expansion, quasi-harmonic over volume (10⁻⁶/K) | the potential against DFT | 33.51 × (0.97²/1.01 − 1) | −2.29 |
| Grüneisen parameter, αBV/Cv | supercell, mesh and strain | 1.26 − 1.26 | 0.00 |
| Grüneisen parameter, αBV/Cv | the two theories | 2.94 × 0.0412, which is BV/Cv in 10⁶ K | 0.12 |
| Grüneisen parameter, αBV/Cv | the potential against DFT | 1.26 × (0.97/1.01 − 1) | −0.05 |
| Cp (J/(K mol of atoms)) | supercell, mesh and strain | 24.50 − 24.50 | 0.00 |
| Cp (J/(K mol of atoms)) | the expansion's bar | 2 × 3.61/30.57 × 0.29, which is Cp − Cv | 0.07 |
| Vibrational entropy (J/(K mol of atoms)) | supercell, mesh and strain | 40.92 − 40.92 | 0.00 |
| Vibrational entropy (J/(K mol of atoms)) | the potential against DFT | 1.5R × ln 0.97 | −0.38 |
| Static bulk modulus (GPa) | supercell, mesh and strain | 58.47 − 58.43 | 0.04 |
| Static bulk modulus (GPa) | the potential against DFT | 58.43 × (1/0.97 − 1) | 1.81 |
| Bulk modulus, quasi-harmonic over volume (GPa) | the fit's range | 55.70 − 55.62 | 0.08 |
| Bulk modulus, quasi-harmonic over volume (GPa) | the potential against DFT | 55.62 × (1/0.97 − 1) | 1.72 |

A value's bar is the root of the sum of the squares of its changes, and at least one in the last place that is printed.

### The polymorph's values

| At 300 K | Value | Error bar | The bar covers |
| --- | --- | --- | --- |
| Volume expansion, first order (10⁻⁶/K) | 30.6 | ±3.6 | supercell, mesh and strain; the two theories; the potential against DFT |
| Volume expansion, quasi-harmonic over volume (10⁻⁶/K) | 33.5 | ±3.7 | the two theories; the fit's range; the potential against DFT |
| Grüneisen parameter, αBV/Cv | 1.26 | ±0.13 | supercell, mesh and strain; the two theories; the potential against DFT |
| Cp (J/(K mol of atoms)) | 24.50 | ±0.07 | supercell, mesh and strain; the expansion's bar |
| Vibrational entropy (J/(K mol of atoms)) | 40.92 | ±0.38 | supercell, mesh and strain; the potential against DFT |
| Static bulk modulus (GPa) | 58.4 | ±1.8 | supercell, mesh and strain; the potential against DFT |
| Bulk modulus, quasi-harmonic over volume (GPa) | 55.6 | ±1.7 | the fit's range; the potential against DFT |
| Cp (J/(g K)) | 0.259 | ±0.001 | supercell, mesh and strain; the expansion's bar |
| Debye temperature of the hot limit, from the mean square frequency (K) | 233 | not calculated | nothing |

The linear expansion of F1 at 300 K, to first order and in 10⁻⁶/K, is:

| Run | Along a | Along b | Along c | Least principal value | Middle | Greatest |
| --- | --- | --- | --- | --- | --- | --- |
| Main | 10.5 | 12.5 | 8.8 | 7.4 | 10.7 | 12.5 |
| Repeated with other settings | 10.7 | 12.4 | 8.7 | 7.5 | 10.8 | 12.4 |

As a test, six supercells were drawn from the harmonic phonons' own distribution of displacements, with zero-point motion. This is the rms force that the harmonic constants miss in them, as a share of the whole, at the first of 100, 300 and 600 K where it passes 40%. The test's supercell is smaller than the phonons', and has harmonic constants of its own. A large share need not shift an element's mean frequency much.

| T (K) | All atoms of F1 | Zn | Y | Sn |
| --- | --- | --- | --- | --- |
| 600 | 26% | 40% | 25% | 27% |

No bar covers anharmonicity beyond the quasi-harmonic level or the functional's error. The test against DFT enters only as overall ratios of the forces in a fixed cell, and strains nothing, so the potential's error can be far over these bars, most of all in the bulk modulus. For Zn in F1 40% of the rms force isn't harmonic at 600 K, so that element's motion is rough from there. Values above room temperature assume that the phase survives. The electrons' heat capacity is left out.

## Thermal conductivity of the lattice of polymorph F1

The phonons here are calculated in the learned interatomic potential that was used for the structure search.

Phonons carry heat in two ways. Each mode travels as a particle until it is scattered, which gives κ = Σ c·v·v·τ/V from its heat capacity c, group velocity v and lifetime τ. Where branches lie closer together than their widths, heat also passes between them like a wave. That second part, the coherence, comes from the terms of the Green–Kubo formula that join two different branches at one wave vector, each weighted by a Lorentzian of their difference in frequency with the sum of their widths. It is negligible in simple crystals, but its share grows with temperature, and it can dominate in large or soft cells. Both need the modes' widths, and so the cubic part of the energy.

Polymorph F1 is an ensemble of orderings, and the values are those of ordering F1-1 (C2/m, 17 atoms) alone. It stands for 95% of the weight at 300 K, which is its own and that of any other orderings that weren't calculated and are assigned to it. It is periodic, so disorder among the sites isn't included.

### Polymorph F1

The structure (17 atoms in the primitive cell) is at rest in the potential, and its harmonic constants come from a supercell of 1564 atoms.

#### How anharmonic it is

Six supercells were drawn at each temperature from the harmonic phonons' own distribution of displacements, with zero-point motion and without modes under 0.3 THz. The measure is the rms of the force that the harmonic constants miss, over the rms of the whole force. The test's supercell is smaller than the phonons', and has harmonic constants of its own. Perturbation theory is taken here to be rough where that passes 0.4.

| T (K) | All atoms | Zn | Y | Sn |
| --- | --- | --- | --- | --- |
| 100 | 0.114 | 0.160 | 0.105 | 0.128 |
| 300 | 0.180 | 0.238 | 0.167 | 0.198 |
| 600 | 0.261 | 0.401 | 0.246 | 0.271 |

#### Third-order force constants

Each atom of the primitive cell was moved by ±0.03 Å along each axis, together with each atom within 6.81 Å of it, in a supercell of 119 atoms. That took 30,132 supercells. From the force F on a third atom, Φ = −[F(+,+) − F(+,−) − F(−,+) + F(−,−)]/(4h²), where h is the step. The constants were kept for the 21,497 ordered sets of three atoms, the first in the primitive cell, that all lie within that range of one another. They should not depend on the order of the three, and averaging over the orders changed them by 2.92%. They should also sum to zero over any one atom, since moving the whole crystal costs nothing. The cut-off breaks that rule slightly, and restoring it changed them by 2.04%.

#### Widths

A mode decays into two others, or merges with one, at a rate given by the golden rule, and its width is that rate over 2π. The sum runs over a mesh of 384 wave vectors, of which 120 are distinct, with tetrahedra for the conservation of energy. Natural isotopes add a width that doesn't depend on temperature. Widths here are full widths in THz, and a lifetime is τ = 1/(2π × width). These are the optical modes at Γ. The rule fails for a mode that is wider than its frequency, and overstates the isotopes' width in a flat branch.

| Mode | THz | Width at 100 K | 300 K | 600 K | From isotopes | Lifetime at 300 K (ps) |
| --- | --- | --- | --- | --- | --- | --- |
| 4 | 1.60 | 0.0105 | 0.0367 | 0.0745 | 0.0000 | 4.34 |
| 5 | 1.77 | 0.0212 | 0.0728 | 0.1476 | 0.0026 | 2.11 |
| 6 | 1.99 | 0.0069 | 0.0237 | 0.0481 | 0.0004 | 6.60 |
| 7 | 2.03 | 0.0081 | 0.0288 | 0.0585 | 0.0003 | 5.48 |
| 8 | 2.26 | 0.0094 | 0.0323 | 0.0655 | 0.0018 | 4.66 |
| 9 | 2.36 | 0.0078 | 0.0274 | 0.0557 | 0.0003 | 5.75 |
| 10 | 2.60 | 0.0074 | 0.0245 | 0.0495 | 0.0010 | 6.25 |
| 11 | 2.67 | 0.0075 | 0.0250 | 0.0505 | 0.0001 | 6.34 |
| 12 | 2.67 | 0.0065 | 0.0223 | 0.0452 | 0.0015 | 6.69 |
| 13 | 2.70 | 0.0078 | 0.0266 | 0.0538 | 0.0008 | 5.82 |
| 14 | 2.78 | 0.0063 | 0.0220 | 0.0446 | 0.0003 | 7.15 |
| 15 | 2.81 | 0.0105 | 0.0344 | 0.0695 | 0.0019 | 4.38 |
| 16 | 2.81 | 0.0113 | 0.0382 | 0.0774 | 0.0003 | 4.13 |
| 17 | 3.02 | 0.0083 | 0.0268 | 0.0540 | 0.0002 | 5.89 |
| 18 | 3.05 | 0.0062 | 0.0202 | 0.0408 | 0.0005 | 7.67 |
| 19 | 3.15 | 0.0164 | 0.0504 | 0.1012 | 0.0004 | 3.13 |
| 20 | 3.16 | 0.0067 | 0.0216 | 0.0435 | 0.0011 | 7.02 |
| 21 | 3.24 | 0.0089 | 0.0278 | 0.0560 | 0.0008 | 5.56 |
| 22 | 3.32 | 0.0092 | 0.0285 | 0.0571 | 0.0003 | 5.53 |
| 23 | 3.41 | 0.0065 | 0.0208 | 0.0419 | 0.0016 | 7.10 |
| 24 | 3.55 | 0.0121 | 0.0367 | 0.0735 | 0.0020 | 4.12 |
| 25 | 3.55 | 0.0147 | 0.0435 | 0.0869 | 0.0020 | 3.49 |
| 26 | 3.60 | 0.0151 | 0.0448 | 0.0894 | 0.0002 | 3.54 |
| 27 | 3.62 | 0.0143 | 0.0434 | 0.0870 | 0.0026 | 3.46 |
| 28 | 3.84 | 0.0071 | 0.0213 | 0.0427 | 0.0001 | 7.42 |
| 29 | 3.91 | 0.0121 | 0.0359 | 0.0717 | 0.0003 | 4.40 |
| 30 | 3.92 | 0.0069 | 0.0204 | 0.0408 | 0.0005 | 7.61 |
| 31 | 3.97 | 0.0113 | 0.0327 | 0.0653 | 0.0001 | 4.84 |
| 32 | 3.99 | 0.0127 | 0.0378 | 0.0755 | 0.0002 | 4.19 |
| 33 | 4.08 | 0.0089 | 0.0260 | 0.0518 | 0.0010 | 5.90 |
| 34 | 4.09 | 0.0207 | 0.0595 | 0.1186 | 0.0008 | 2.64 |
| 35 | 4.19 | 0.0123 | 0.0351 | 0.0700 | 0.0022 | 4.26 |
| 36 | 4.21 | 0.0117 | 0.0338 | 0.0673 | 0.0001 | 4.69 |
| 37 | 4.36 | 0.0109 | 0.0311 | 0.0620 | 0.0000 | 5.11 |
| 38 | 4.42 | 0.0204 | 0.0574 | 0.1142 | 0.0013 | 2.71 |
| 39 | 4.49 | 0.0204 | 0.0572 | 0.1137 | 0.0001 | 2.78 |
| 40 | 4.52 | 0.0132 | 0.0375 | 0.0745 | 0.0001 | 4.23 |
| 41 | 4.68 | 0.0153 | 0.0425 | 0.0844 | 0.0000 | 3.74 |
| 42 | 4.70 | 0.0152 | 0.0424 | 0.0841 | 0.0008 | 3.69 |
| 43 | 4.86 | 0.0156 | 0.0433 | 0.0860 | 0.0002 | 3.66 |
| 44 | 5.05 | 0.0251 | 0.0690 | 0.1368 | 0.0005 | 2.29 |
| 45 | 5.09 | 0.0149 | 0.0408 | 0.0810 | 0.0008 | 3.82 |
| 46 | 5.31 | 0.0228 | 0.0620 | 0.1228 | 0.0009 | 2.53 |
| 47 | 5.37 | 0.0194 | 0.0527 | 0.1044 | 0.0021 | 2.90 |
| 48 | 5.38 | 0.0255 | 0.0695 | 0.1377 | 0.0003 | 2.28 |
| 49 | 5.40 | 0.0216 | 0.0586 | 0.1160 | 0.0020 | 2.63 |
| 50 | 5.58 | 0.0357 | 0.0959 | 0.1896 | 0.0067 | 1.55 |
| 51 | 5.77 | 0.0286 | 0.0767 | 0.1517 | 0.0131 | 1.77 |

Over the whole mesh at 300 K, with the branches numbered by frequency and the means weighted by heat capacity:

| Branch | Mean THz | Heat capacity (kJ/(m³ K)) | Mean speed (km/s) | Mean width (THz) | Particle conductivity (mW/(m K)) |
| --- | --- | --- | --- | --- | --- |
| 1 | 1.19 | 28.5 | 1.304 | 0.0258 | 302.8 |
| 2 | 1.30 | 28.4 | 1.517 | 0.0252 | 298.5 |
| 3 | 1.59 | 28.4 | 1.078 | 0.0328 | 313.0 |
| 4 | 1.75 | 28.4 | 0.724 | 0.0374 | 28.9 |
| 5 | 1.89 | 28.4 | 0.767 | 0.0353 | 46.8 |
| 6 | 2.02 | 28.4 | 0.713 | 0.0320 | 46.7 |
| 7 | 2.12 | 28.4 | 0.596 | 0.0316 | 23.4 |
| 8 | 2.21 | 28.3 | 0.649 | 0.0306 | 27.1 |
| 9 | 2.30 | 28.3 | 0.586 | 0.0286 | 23.8 |
| 10 | 2.39 | 28.3 | 0.615 | 0.0272 | 26.6 |
| 11 | 2.50 | 28.2 | 0.748 | 0.0273 | 41.7 |
| 12 | 2.60 | 28.2 | 0.545 | 0.0271 | 22.2 |
| 13 | 2.68 | 28.2 | 0.466 | 0.0290 | 14.9 |
| 14 | 2.76 | 28.2 | 0.458 | 0.0306 | 13.6 |
| 15 | 2.82 | 28.1 | 0.437 | 0.0297 | 12.9 |
| 16 | 2.89 | 28.1 | 0.500 | 0.0303 | 17.0 |
| 17 | 2.96 | 28.1 | 0.491 | 0.0289 | 16.5 |
| 18 | 3.03 | 28.1 | 0.467 | 0.0294 | 15.4 |
| 19 | 3.10 | 28.0 | 0.474 | 0.0275 | 15.3 |
| 20 | 3.17 | 28.0 | 0.462 | 0.0283 | 14.1 |
| 21 | 3.25 | 28.0 | 0.444 | 0.0302 | 12.5 |
| 22 | 3.32 | 28.0 | 0.442 | 0.0313 | 11.6 |
| 23 | 3.39 | 27.9 | 0.437 | 0.0304 | 12.2 |
| 24 | 3.46 | 27.9 | 0.401 | 0.0335 | 9.1 |
| 25 | 3.53 | 27.9 | 0.449 | 0.0329 | 11.2 |
| 26 | 3.60 | 27.8 | 0.471 | 0.0314 | 15.3 |
| 27 | 3.66 | 27.8 | 0.409 | 0.0375 | 9.0 |
| 28 | 3.73 | 27.8 | 0.418 | 0.0360 | 10.0 |
| 29 | 3.79 | 27.8 | 0.453 | 0.0352 | 11.3 |
| 30 | 3.85 | 27.7 | 0.448 | 0.0401 | 10.7 |
| 31 | 3.91 | 27.7 | 0.424 | 0.0399 | 9.6 |
| 32 | 3.97 | 27.7 | 0.401 | 0.0415 | 8.0 |
| 33 | 4.04 | 27.7 | 0.421 | 0.0398 | 8.4 |
| 34 | 4.11 | 27.6 | 0.392 | 0.0368 | 7.8 |
| 35 | 4.18 | 27.6 | 0.352 | 0.0363 | 6.3 |
| 36 | 4.26 | 27.5 | 0.379 | 0.0387 | 6.7 |
| 37 | 4.33 | 27.5 | 0.345 | 0.0378 | 6.0 |
| 38 | 4.40 | 27.5 | 0.382 | 0.0407 | 6.5 |
| 39 | 4.47 | 27.4 | 0.312 | 0.0435 | 4.1 |
| 40 | 4.54 | 27.4 | 0.311 | 0.0515 | 3.8 |
| 41 | 4.60 | 27.4 | 0.323 | 0.0489 | 4.0 |
| 42 | 4.67 | 27.3 | 0.324 | 0.0505 | 4.0 |
| 43 | 4.75 | 27.3 | 0.330 | 0.0469 | 4.2 |
| 44 | 4.92 | 27.2 | 0.451 | 0.0572 | 6.4 |
| 45 | 5.09 | 27.1 | 0.372 | 0.0542 | 4.3 |
| 46 | 5.26 | 27.0 | 0.284 | 0.0580 | 2.4 |
| 47 | 5.35 | 26.9 | 0.335 | 0.0624 | 3.0 |
| 48 | 5.46 | 26.9 | 0.291 | 0.0685 | 2.2 |
| 49 | 5.52 | 26.8 | 0.227 | 0.0794 | 1.2 |
| 50 | 5.60 | 26.8 | 0.238 | 0.0954 | 1.0 |
| 51 | 5.79 | 26.7 | 0.196 | 0.0932 | 0.7 |

The heat capacity comes to 1.42 MJ/(m³ K), and the last column to 1.53 W/(m K). The mean mode moves at 0.49 km/s and has a width of 0.040 THz, against a mean spacing between branches of 5.88/51 = 0.12 THz. Weighted by the particle conductivity, the median speed is 1.96 km/s, the median lifetime 8.4 ps and the median mean free path 18 nm.

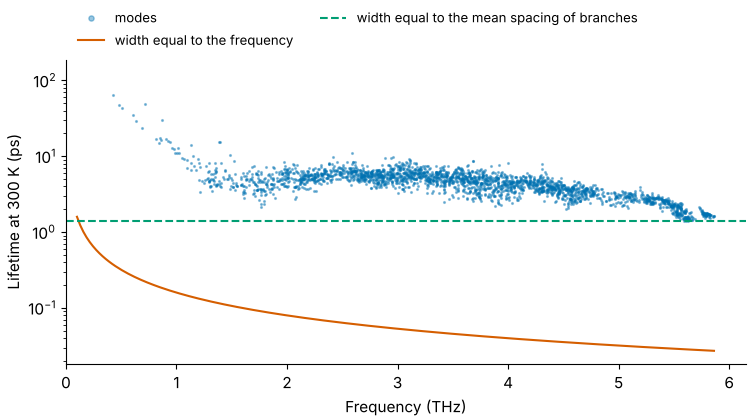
The lifetimes at 300 K of 2,500 modes of F1, picked at random from the mesh's distinct wave vectors. Modes below the dashed line overlap their neighbours, as do some above it where branches crowd. Below the solid line a mode would hardly oscillate, and none of those drawn lies there.

#### The conductivity

Conductivities are in W/(m K). x, y and z are the Cartesian axes in which the conventional cell's unit vectors are a = (1.000, 0.000, 0.000), b = (0.000, 1.000, 0.000), c = (−0.481, 0.000, 0.877).

| T (K) | xx | yy | zz | yz | xz | xy | Mean as particles | Mean between branches | Mean in total | Width ÷ frequency, capped at 100%, mean by heat capacity |
| --- | --- | --- | --- | --- | --- | --- | --- | --- | --- | --- |
| 50 | 11.727 | 12.547 | 12.497 | 0.000 | −0.872 | 0.000 | 12.204 | 0.053 | 12.257 | 0.2% |
| 100 | 4.968 | 4.933 | 5.024 | 0.000 | −0.526 | 0.000 | 4.857 | 0.118 | 4.975 | 0.4% |
| 150 | 3.312 | 3.226 | 3.293 | 0.000 | −0.380 | 0.000 | 3.122 | 0.155 | 3.277 | 0.6% |
| 200 | 2.539 | 2.451 | 2.499 | 0.000 | −0.304 | 0.000 | 2.317 | 0.180 | 2.496 | 0.8% |
| 300 | 1.792 | 1.712 | 1.739 | 0.000 | −0.226 | 0.000 | 1.535 | 0.213 | 1.748 | 1.1% |
| 400 | 1.428 | 1.353 | 1.371 | 0.000 | −0.188 | 0.000 | 1.150 | 0.234 | 1.384 | 1.5% |
| 500 | 1.213 | 1.140 | 1.153 | 0.000 | −0.165 | 0.000 | 0.919 | 0.249 | 1.169 | 1.9% |
| 600 | 1.070 | 1.000 | 1.010 | 0.000 | −0.150 | 0.000 | 0.766 | 0.261 | 1.027 | 2.3% |
| 750 | 0.929 | 0.860 | 0.868 | 0.000 | −0.135 | 0.000 | 0.613 | 0.273 | 0.886 | 2.9% |
| 900 | 0.836 | 0.766 | 0.774 | 0.000 | −0.125 | 0.000 | 0.511 | 0.281 | 0.792 | 3.4% |

At 300 K the principal values are 1.54, 1.71 and 1.99, and the terms between branches give 12% of the mean. From 300 to 600 K the mean goes as T to the power −0.77, where particles with a classical heat capacity would give −1. The value at 50 K hangs on few modes, and is the least sure.

With the heat capacity C, the mean conductivity gives the diffusivity κ/C, which sets how fast a change of temperature spreads, and the effusivity √(κC), which sets how much heat a surface takes up.

| T (K) | κ (W/(m K)) | C (MJ/(m³ K)) | Diffusivity (mm²/s) | Effusivity (W √s/(m² K)) |
| --- | --- | --- | --- | --- |
| 100 | 4.98 | 1.14 | 4.38 | 2380 |
| 300 | 1.75 | 1.42 | 1.23 | 1570 |
| 600 | 1.03 | 1.45 | 0.709 | 1220 |

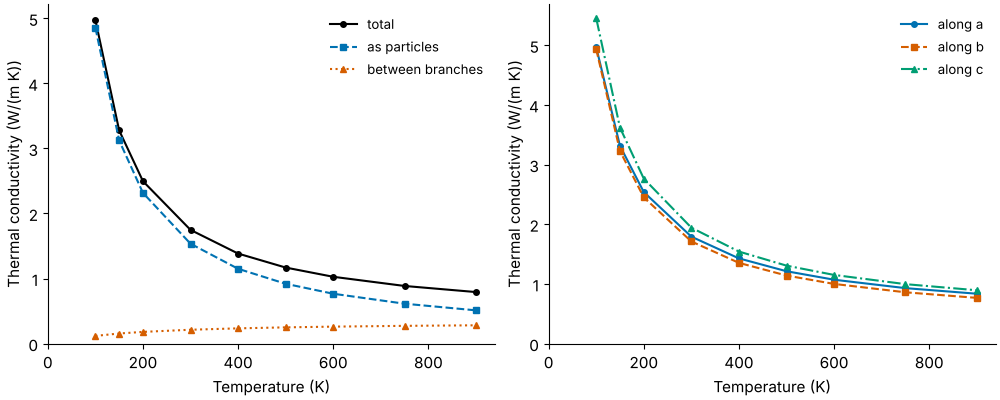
The lattice's thermal conductivity of F1, from the first run (on a mesh, with Lorentzian lines), as the mean over directions with its two parts (left), and in total along the conventional cell's axes (right).

#### Which phonons carry it

| Frequency (THz) | Particle conductivity at 300 K (mW/(m K)) |
| --- | --- |
| 0.00 to 0.29 | 0.0 |
| 0.29 to 0.59 | 149.7 |
| 0.59 to 0.88 | 304.6 |
| 0.88 to 1.18 | 239.2 |
| 1.18 to 1.47 | 152.9 |
| 1.47 to 1.76 | 91.3 |
| 1.76 to 2.06 | 90.6 |
| 2.06 to 2.35 | 84.8 |
| 2.35 to 2.65 | 91.6 |
| 2.65 to 2.94 | 60.8 |
| 2.94 to 3.23 | 60.2 |
| 3.23 to 3.53 | 46.6 |
| 3.53 to 3.82 | 51.4 |
| 3.82 to 4.12 | 41.6 |
| 4.12 to 4.41 | 25.9 |
| 4.41 to 4.70 | 18.2 |
| 4.70 to 5.00 | 10.7 |
| 5.00 to 5.29 | 6.9 |
| 5.29 to 5.59 | 6.7 |
| 5.59 to 5.88 | 1.4 |

| Mean free path up to (nm) | Share of the particle conductivity |
| --- | --- |
| 0.96 | 0.9% |
| 1.9 | 5.3% |
| 3.9 | 20.1% |
| 7.7 | 37.9% |
| 15 | 48.3% |
| 31 | 59.8% |
| 62 | 72.4% |
| 124 | 87.9% |

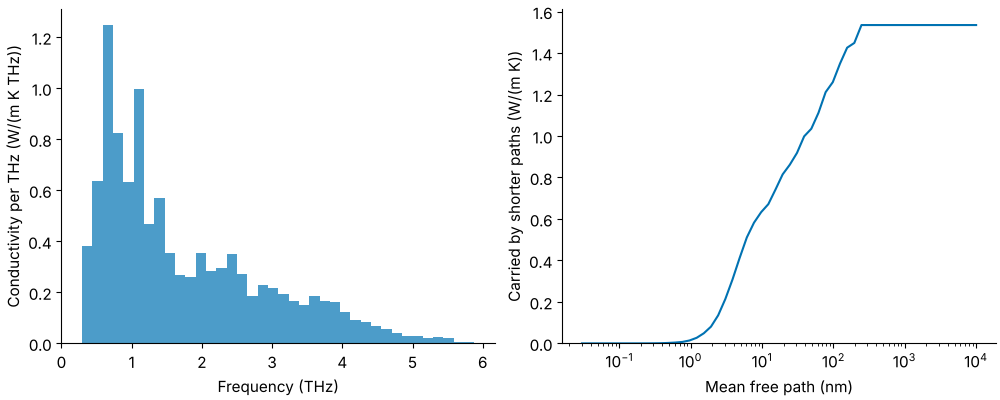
Which phonons of F1 carry the particle part of the conductivity at 300 K, by frequency (left) and accumulated over mean free path (right). Half of it comes from under 1.3 THz, and half from paths shorter than 18 nm.

Walls a distance L apart add a rate of about v/L to each mode. This is the mean conductivity with them, taking the terms between branches as unchanged, beside that of an isotopically pure crystal.

| T (K) | Large crystal | L = 10 nm | L = 30 nm | L = 100 nm | L = 1,000 nm | No isotopes |
| --- | --- | --- | --- | --- | --- | --- |
| 100 | 4.98 | 1.11 | 1.85 | 2.79 | 4.34 | 5.09 |
| 300 | 1.75 | 0.842 | 1.11 | 1.39 | 1.68 | 1.76 |
| 600 | 1.03 | 0.665 | 0.797 | 0.913 | 1.01 | 1.03 |

#### Convergence

At 300 K, as means over directions in W/(m K):

| Run | Wave vectors | Range of the constants (Å) | As particles | Between branches | Total |
| --- | --- | --- | --- | --- | --- |
| Main | 384 | 6.81 | 1.535 | 0.213 | 1.748 |
| Coarser mesh | 192 | 6.81 | 1.439 | 0.223 | 1.662 |
| Coarser mesh and shorter range | 192 | 5.58 | 1.538 | 0.220 | 1.757 |

The bar below also uses the test against r²SCAN+rVV10 that was made for the thermal expansion, in which the potential's harmonic forces were 0.97 times DFT's, and its anharmonic ones 1.01 times.

The runs' differences give an error bar on the mean at 300 K. Where the finer mesh gives more, what a mesh misses is taken to go as its spacing. The particle part goes as the harmonic constants to the power 3.5, over the square of the cubic ones, and the coherence roughly as the root of the harmonic ones. Scaling each set to match DFT's forces gives the last two rows.

| Source | Arithmetic | Change (W/(m K)) |
| --- | --- | --- |
| Mesh, carried on to an endless one | (1.748 − 1.662)/(∛(384/192) − 1) | 0.331 |
| Range of the constants | 1.757 − 1.662 | 0.095 |
| The potential against DFT, in the particle part | 1.535 × (1.01²/0.97^3.5 − 1) | 0.207 |
| The potential against DFT, in the coherence | 0.213 × (1/√0.97 − 1) | 0.003 |

The root of the sum of their squares is 0.402 W/(m K).

A finite mesh misses the longest sound waves, and relaxation times treat collisions that keep the crystal momentum as if they resisted the flow. Both tend to make the value too low, and leaving out four-phonon scattering and defects makes it too high.

### The polymorph's values

At 300 K the mean is 1.7 ± 0.4 W/(m K). That bar is the mean's alone, and covers the mesh and the range of the third-order constants, and the potential's difference from DFT. It doesn't cover the harmonic supercell's size, four-phonon scattering, the shift of frequencies with temperature or defects, which may matter more.

At 300 K F1 conducts 1.79, 1.71 and 1.94 W/(m K) along its conventional axes a, b and c. Half of its particle part comes from mean free paths under 18 nm, and grains of 30 nm would bring the mean down to 1.11 W/(m K).

This is the lattice's part alone. If it is a metal, as in the DFT that relaxed it, the electrons carry heat too and scatter the phonons, and both are left out. For Zn in F1 40% of the rms force isn't harmonic at 600 K, so that element's motion is rough from there. The values are for a perfect crystal, and assume that the phase survives at each temperature.



## Powder patterns and thermal motion of polymorph F1

DFT here is VASP in r²SCAN+rVV10.

The phonons here are calculated in the learned interatomic potential that was used for the structure search.

A powder pattern is how a laboratory would recognise the phase. The lines' places follow from the cell by Bragg's law, λ = 2d sin θ, and their strengths from the structure factor F = Σ f·exp(−2π² g·U·g)·exp(2πi g·r), summed over the atoms. Here g is the reciprocal vector of length 1/d, r an atom's place, U its tensor of mean square displacements, and f its scattering strength. For X-rays f starts at the atomic number and falls with sin θ/λ, and for neutrons it's a fixed length, which doesn't grow with the atomic number. Both come from standard tables for neutral, natural atoms. The wavelength is set to λ = 1.5406 Å (copper Kα₁) throughout.

Polymorph F1 is an ensemble of orderings, and the values are those of ordering F1-1 (C2/m, 17 atoms) alone. It stands for 95% of the weight at 300 K, which is its own and that of any other orderings that weren't calculated and are assigned to it. It is periodic, so disorder among the sites isn't included.

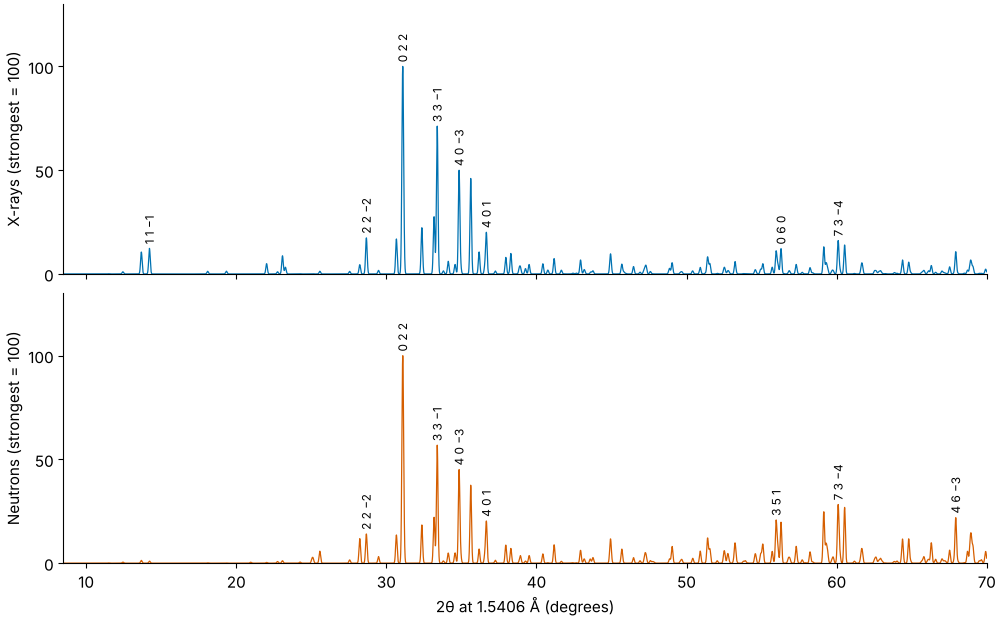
The calculated powder pattern of F1, for X-rays (top) and neutrons (bottom). Lines are given a full width of 0.12°, and some strong peaks are labelled, in the conventional cell of F1, by the reflection that adds the most at their top.

### Polymorph F1

DFT's static cell, in C2/m, has a = 14.139, b = 9.760 and c = 8.081 Å, with α = 90.0°, β = 118.7° and γ = 90.0°. The thermal strain comes from the learned potential's phonons in twelve strained cells. To first order it is the elastic compliance times Σ E·γ/V, where E is a mode's energy with its zero-point part, γ its Grüneisen tensor and V the volume. At 300 K that gives 0.34%, 0.39% and 0.28% along a, b and c. The cell then has a = 14.187, b = 9.798 and c = 8.104 Å, with α = 90.0°, β = 118.7° and γ = 90.0°, which is 1.0% larger in volume. The fractional coordinates are left as DFT's.

#### Thermal motion

An atom of mass m has U = Σ E·e·e*/(m·ω²), averaged over the mesh's wave vectors and summed over the branches, where E is a mode's energy with its zero-point part and e the atom's part of its eigenvector. These come from the learned potential's harmonic phonons, on a mesh of 10×10×10. A finite mesh misses a little of the longest waves' motion. At 300 K the distinct sites have the following, in Å², with B = 8π²U for the mean.

| Element and Wyckoff letter | x | y | z | Least U | Middle | Greatest | Mean U | B |
| --- | --- | --- | --- | --- | --- | --- | --- | --- |
| Zn b | 0.5000 | 0.0000 | 0.0000 | 0.0119 | 0.0156 | 0.0267 | 0.0181 | 1.43 |
| Y j | 0.2895 | 0.8114 | 0.7326 | 0.0071 | 0.0095 | 0.0112 | 0.0093 | 0.73 |
| Y j | 0.5550 | 0.1753 | 0.7379 | 0.0071 | 0.0102 | 0.0126 | 0.0099 | 0.78 |
| Y i | 0.0798 | 0.0000 | 0.3919 | 0.0073 | 0.0093 | 0.0099 | 0.0088 | 0.70 |
| Y i | 0.8096 | 0.0000 | 0.0140 | 0.0064 | 0.0081 | 0.0098 | 0.0081 | 0.64 |
| Sn g | 0.5000 | 0.6592 | 0.0000 | 0.0064 | 0.0079 | 0.0079 | 0.0074 | 0.59 |
| Sn i | 0.6759 | 0.0000 | 0.5566 | 0.0065 | 0.0095 | 0.0098 | 0.0086 | 0.68 |

| T (K) | Mean U of Zn | Mean U of Y | Mean U of Sn |
| --- | --- | --- | --- |
| 0 | 0.0030 | 0.0018 | 0.0014 |
| 100 | 0.0066 | 0.0035 | 0.0030 |
| 200 | 0.0122 | 0.0063 | 0.0054 |
| 300 | 0.0181 | 0.0092 | 0.0080 |
| 400 | 0.0240 | 0.0122 | 0.0106 |
| 600 | 0.0358 | 0.0182 | 0.0159 |
| 900 | 0.0537 | 0.0272 | 0.0238 |

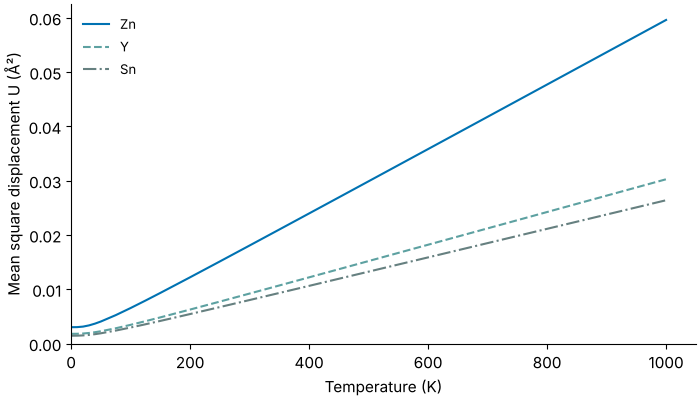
The harmonic mean square displacement along one direction in F1, averaged over directions and over each element's atoms. What remains at 0 K is zero-point motion.

#### The strongest X-ray line, worked through

For 3 3 −1, d = 2.6815 Å, so 2θ = 33.39° and sin θ/λ = 0.1865 per Å. Each element's sum is over its atoms in the calculated cell of 17, and holds their phases and thermal factors.

| Element | f (electrons) | Sum, real part | Imaginary part |
| --- | --- | --- | --- |
| Zn | 24.76 | −0.952 | 0.000 |
| Y | 31.23 | −6.354 | 0.000 |
| Sn | 41.10 | −3.861 | 0.000 |

Adding f times each sum gives |F| = 380.7 electrons. The line's strength is |F|² times the number of equivalent reflections, 4, times the Lorentz and polarisation factor (1 + cos²2θ)/(sin²θ·cos θ) = 21.5. Neutrons have the same form without the factor 1 + cos²2θ.

#### Lines

From 2θ = 3.1° to 70°, 163 distinct reflections reach 1% of the strongest for X-rays or for neutrons. These are the 150 strongest. Reflections that overlap are listed apart.

| h k l | d (Å) | 2θ (°) | Equivalents | X-ray F (electrons) | X-ray strength (strongest = 100) | Neutron F (fm) | Neutron strength (strongest = 100) |
| --- | --- | --- | --- | --- | --- | --- | --- |
| 0 0 1 | 7.1059 | 12.45 | 2 | 23.5 | 1.5 | 4.1 | 0.9 |
| 2 0 −1 | 6.4692 | 13.68 | 2 | 82.6 | 15.1 | 7.2 | 2.4 |
| 1 1 −1 | 6.2253 | 14.22 | 4 | 60.4 | 15.0 | 3.4 | 1.0 |
| 2 0 0 | 6.2197 | 14.23 | 2 | 36.6 | 2.7 | 4.3 | 0.8 |
| 0 2 0 | 4.8990 | 18.09 | 2 | 38.0 | 1.8 | 3.4 | 0.3 |
| 1 1 1 | 4.5853 | 19.34 | 4 | 29.4 | 1.9 | 1.9 | 0.2 |
| 0 2 1 | 4.0334 | 22.02 | 4 | 61.9 | 6.4 | 3.9 | 0.5 |
| 2 2 −1 | 3.9055 | 22.75 | 4 | 31.0 | 1.5 | 6.5 | 1.4 |
| 2 0 1 | 3.8515 | 23.07 | 2 | 106.1 | 8.5 | 9.4 | 1.4 |
| 2 2 0 | 3.8486 | 23.09 | 4 | 52.6 | 4.2 | 4.5 | 0.7 |
| 3 1 0 | 3.8186 | 23.28 | 4 | 55.7 | 4.6 | 1.3 | 0.1 |
| 0 0 2 | 3.5530 | 25.04 | 2 | 1.2 | 0.0 | 14.5 | 2.9 |
| 4 0 −1 | 3.5425 | 25.12 | 2 | 13.5 | 0.1 | 16.2 | 3.6 |
| 3 1 −2 | 3.4812 | 25.57 | 4 | 38.8 | 1.8 | 19.6 | 10.3 |
| 4 0 −2 | 3.2346 | 27.55 | 2 | 58.0 | 1.8 | 15.5 | 2.8 |
| 1 3 0 | 3.1590 | 28.23 | 4 | 80.5 | 6.4 | 30.9 | 21.2 |
| 2 2 −2 | 3.1127 | 28.66 | 4 | 121.8 | 14.2 | 26.9 | 15.6 |
| 4 0 0 | 3.1098 | 28.68 | 2 | 155.3 | 11.5 | 31.1 | 10.4 |
| 2 2 1 | 3.0278 | 29.48 | 4 | 51.9 | 2.4 | 16.2 | 5.4 |
| 1 1 2 | 2.9129 | 30.67 | 4 | 170.7 | 24.1 | 35.8 | 24.3 |
| 0 2 2 | 2.8762 | 31.07 | 4 | 285.7 | 65.8 | 66.6 | 81.8 |
| 3 1 1 | 2.8745 | 31.09 | 4 | 234.3 | 44.2 | 54.2 | 54.2 |
| 4 2 −1 | 2.8706 | 31.13 | 4 | 257.3 | 53.1 | 60.9 | 68.2 |
| 1 3 1 | 2.7640 | 32.36 | 4 | 207.8 | 31.9 | 43.9 | 32.9 |
| 4 2 −2 | 2.6993 | 33.16 | 4 | 89.6 | 5.6 | 12.8 | 2.7 |
| 5 1 −1 | 2.6979 | 33.18 | 4 | 221.1 | 34.2 | 47.6 | 37.0 |
| 2 0 −3 | 2.6840 | 33.36 | 2 | 85.0 | 2.5 | 16.1 | 2.1 |
| 3 3 −1 | 2.6815 | 33.39 | 4 | 380.7 | 100.0 | 78.7 | 100.0 |
| 5 1 −2 | 2.6500 | 33.80 | 4 | 56.2 | 2.1 | 11.0 | 1.9 |
| 4 2 0 | 2.6255 | 34.12 | 4 | 115.2 | 8.7 | 23.7 | 8.7 |
| 2 0 2 | 2.5942 | 34.55 | 2 | 58.9 | 1.1 | 14.1 | 1.5 |
| 3 1 −3 | 2.5915 | 34.58 | 4 | 94.1 | 5.7 | 22.5 | 7.6 |
| 4 0 −3 | 2.5727 | 34.84 | 2 | 474.5 | 70.8 | 103.2 | 79.5 |
| 3 3 0 | 2.5657 | 34.94 | 4 | 88.6 | 4.9 | 21.7 | 7.0 |
| 1 3 −2 | 2.5184 | 35.62 | 4 | 331.6 | 65.9 | 68.5 | 67.2 |
| 1 1 −3 | 2.4809 | 36.18 | 4 | 161.9 | 15.2 | 29.6 | 12.2 |
| 3 3 −2 | 2.4555 | 36.56 | 4 | 93.1 | 4.9 | 22.2 | 6.7 |
| 0 4 0 | 2.4495 | 36.66 | 2 | 135.5 | 5.2 | 31.4 | 6.7 |
| 4 0 1 | 2.4491 | 36.66 | 2 | 284.9 | 22.8 | 64.8 | 28.6 |
| 5 1 0 | 2.4114 | 37.26 | 4 | 60.9 | 2.0 | 13.7 | 2.5 |
| 0 0 3 | 2.3686 | 37.96 | 2 | 209.4 | 11.4 | 49.4 | 15.6 |
| 6 0 −2 | 2.3485 | 38.29 | 2 | 234.4 | 14.0 | 45.0 | 12.7 |
| 0 4 1 | 2.3158 | 38.86 | 4 | 84.6 | 3.5 | 10.1 | 1.3 |
| 6 0 −1 | 2.3114 | 38.93 | 2 | 122.3 | 3.7 | 31.2 | 5.9 |
| 2 2 2 | 2.2926 | 39.27 | 4 | 85.3 | 3.5 | 11.9 | 1.7 |
| 2 4 0 | 2.2791 | 39.51 | 4 | 113.9 | 6.2 | 20.5 | 5.0 |
| 4 2 −3 | 2.2778 | 39.53 | 4 | 27.9 | 0.4 | 12.0 | 1.7 |
| 1 3 2 | 2.2295 | 40.43 | 4 | 124.4 | 7.0 | 26.4 | 7.9 |
| 3 3 1 | 2.2121 | 40.76 | 4 | 77.4 | 2.7 | 5.7 | 0.4 |
| 4 2 1 | 2.1906 | 41.18 | 4 | 156.2 | 10.6 | 37.9 | 15.8 |
| 3 1 2 | 2.1664 | 41.66 | 4 | 78.1 | 2.6 | 12.1 | 1.6 |
| 5 3 −2 | 2.1048 | 42.94 | 4 | 156.1 | 9.6 | 32.9 | 11.1 |
| 2 4 −2 | 2.0933 | 43.18 | 4 | 82.5 | 2.7 | 18.0 | 3.3 |
| 3 3 −3 | 2.0751 | 43.58 | 4 | 21.3 | 0.2 | 18.5 | 3.4 |
| 2 4 1 | 2.0669 | 43.76 | 4 | 75.4 | 2.2 | 22.0 | 4.8 |
| 0 4 2 | 2.0167 | 44.91 | 4 | 123.7 | 5.5 | 32.4 | 9.9 |
| 5 1 1 | 2.0154 | 44.94 | 4 | 118.1 | 5.0 | 21.3 | 4.3 |
| 4 4 −1 | 2.0148 | 44.96 | 4 | 105.1 | 3.9 | 28.5 | 7.7 |
| 7 1 −2 | 1.9843 | 45.69 | 4 | 139.8 | 6.7 | 36.2 | 12.1 |
| 4 4 −2 | 1.9528 | 46.47 | 4 | 124.0 | 5.1 | 23.0 | 4.7 |
| 1 5 0 | 1.9357 | 46.90 | 4 | 61.5 | 1.2 | 15.3 | 2.1 |
| 4 4 0 | 1.9243 | 47.19 | 4 | 69.1 | 1.5 | 12.3 | 1.3 |
| 5 3 −3 | 1.9232 | 47.22 | 4 | 52.0 | 0.9 | 24.2 | 5.1 |
| 5 1 −4 | 1.9201 | 47.30 | 4 | 119.2 | 4.5 | 24.8 | 5.3 |
| 6 2 0 | 1.9093 | 47.59 | 4 | 73.2 | 1.7 | 16.0 | 2.2 |
| 6 0 −4 | 1.8621 | 48.87 | 2 | 146.2 | 3.2 | 29.2 | 3.5 |
| 1 1 −4 | 1.8562 | 49.04 | 4 | 162.5 | 7.7 | 42.0 | 14.4 |
| 3 3 2 | 1.8368 | 49.59 | 4 | 59.4 | 1.0 | 13.6 | 1.5 |
| 2 2 −4 | 1.8339 | 49.67 | 4 | 40.6 | 0.5 | 14.0 | 1.6 |
| 1 5 1 | 1.8332 | 49.69 | 4 | 57.2 | 0.9 | 13.5 | 1.4 |
| 2 4 −3 | 1.8093 | 50.40 | 4 | 74.3 | 1.5 | 13.3 | 1.4 |
| 3 5 −1 | 1.8085 | 50.42 | 4 | 48.4 | 0.6 | 19.2 | 2.9 |
| 4 2 2 | 1.7922 | 50.91 | 4 | 127.9 | 4.4 | 36.0 | 9.9 |
| 0 0 4 | 1.7765 | 51.39 | 2 | 288.4 | 11.0 | 73.1 | 20.1 |
| 6 0 1 | 1.7741 | 51.47 | 2 | 98.9 | 1.3 | 26.0 | 2.5 |
| 4 4 −3 | 1.7740 | 51.47 | 4 | 61.9 | 1.0 | 14.9 | 1.7 |
| 8 0 −2 | 1.7713 | 51.56 | 2 | 210.8 | 5.8 | 54.2 | 11.0 |
| 1 5 −2 | 1.7559 | 52.04 | 4 | 40.4 | 0.4 | 16.7 | 2.0 |
| 5 3 1 | 1.7421 | 52.49 | 4 | 97.2 | 2.4 | 28.8 | 6.1 |
| 6 2 −4 | 1.7406 | 52.53 | 4 | 100.6 | 2.5 | 28.1 | 5.7 |
| 3 5 −2 | 1.7342 | 52.74 | 4 | 84.9 | 1.8 | 32.6 | 7.7 |
| 4 4 1 | 1.7319 | 52.82 | 4 | 71.0 | 1.2 | 15.4 | 1.7 |
| 7 3 −2 | 1.7218 | 53.15 | 4 | 9.7 | 0.0 | 16.1 | 1.9 |
| 3 3 −4 | 1.7195 | 53.23 | 4 | 186.5 | 8.5 | 48.4 | 16.6 |
| 8 0 −1 | 1.6991 | 53.92 | 2 | 41.3 | 0.2 | 24.3 | 2.1 |
| 7 3 −1 | 1.6806 | 54.56 | 4 | 91.3 | 1.9 | 22.3 | 3.4 |
| 5 3 −4 | 1.6793 | 54.61 | 4 | 75.2 | 1.3 | 25.4 | 4.4 |
| 0 2 4 | 1.6701 | 54.93 | 4 | 117.7 | 3.1 | 32.7 | 7.2 |
| 6 2 1 | 1.6681 | 55.01 | 4 | 26.0 | 0.2 | 16.0 | 1.7 |
| 5 1 2 | 1.6667 | 55.06 | 4 | 49.9 | 0.6 | 18.3 | 2.2 |
| 7 3 −3 | 1.6663 | 55.07 | 4 | 91.4 | 1.9 | 25.9 | 4.5 |
| 8 2 −2 | 1.6657 | 55.09 | 4 | 144.6 | 4.7 | 37.5 | 9.5 |
| 1 5 2 | 1.6488 | 55.70 | 4 | 145.5 | 4.6 | 39.2 | 10.1 |
| 3 5 1 | 1.6417 | 55.96 | 4 | 266.6 | 15.4 | 73.9 | 35.9 |
| 8 2 −3 | 1.6387 | 56.08 | 4 | 168.3 | 6.1 | 46.2 | 14.0 |
| 0 6 0 | 1.6330 | 56.29 | 2 | 403.0 | 17.4 | 104.1 | 35.3 |
| 4 0 −5 | 1.6203 | 56.77 | 2 | 59.0 | 0.4 | 31.8 | 3.3 |
| 6 4 −3 | 1.6186 | 56.84 | 4 | 95.0 | 1.9 | 18.0 | 2.1 |
| 8 0 −4 | 1.6173 | 56.89 | 2 | 59.5 | 0.4 | 28.7 | 2.6 |
| 5 5 −1 | 1.6067 | 57.30 | 4 | 172.7 | 6.1 | 46.3 | 13.6 |
| 8 2 −1 | 1.6053 | 57.35 | 4 | 57.5 | 0.7 | 15.6 | 1.5 |
| 5 5 −2 | 1.5964 | 57.70 | 4 | 74.9 | 1.1 | 21.3 | 2.8 |
| 3 5 −3 | 1.5833 | 58.22 | 4 | 140.4 | 3.9 | 39.2 | 9.5 |
| 7 3 0 | 1.5610 | 59.14 | 4 | 312.0 | 18.7 | 85.5 | 44.1 |
| 4 0 3 | 1.5576 | 59.28 | 2 | 165.7 | 2.6 | 52.6 | 8.3 |
| 1 5 −3 | 1.5571 | 59.30 | 4 | 144.7 | 4.0 | 34.5 | 7.2 |
| 8 0 0 | 1.5549 | 59.39 | 2 | 178.3 | 3.0 | 55.4 | 9.2 |
| 9 1 −2 | 1.5481 | 59.68 | 4 | 100.8 | 1.9 | 19.5 | 2.3 |
| 9 1 −3 | 1.5460 | 59.77 | 4 | 102.4 | 2.0 | 28.4 | 4.8 |
| 5 5 0 | 1.5394 | 60.05 | 4 | 109.6 | 2.2 | 29.7 | 5.2 |
| 2 4 −4 | 1.5387 | 60.08 | 4 | 80.4 | 1.2 | 25.0 | 3.7 |
| 4 2 −5 | 1.5383 | 60.10 | 4 | 161.8 | 4.8 | 45.4 | 12.1 |
| 7 3 −4 | 1.5382 | 60.10 | 4 | 289.0 | 15.4 | 72.6 | 31.0 |
| 8 2 −4 | 1.5358 | 60.21 | 4 | 124.3 | 2.8 | 37.4 | 8.2 |
| 3 3 3 | 1.5284 | 60.53 | 4 | 331.5 | 20.0 | 90.9 | 48.1 |
| 6 0 2 | 1.5034 | 61.64 | 2 | 198.4 | 3.4 | 49.6 | 7.0 |
| 6 2 −5 | 1.5024 | 61.69 | 4 | 77.8 | 1.1 | 20.1 | 2.3 |
| 5 3 2 | 1.5019 | 61.71 | 4 | 149.7 | 3.9 | 31.1 | 5.5 |
| 2 2 −5 | 1.4844 | 62.52 | 4 | 103.2 | 1.8 | 22.4 | 2.8 |
| 6 4 −4 | 1.4824 | 62.62 | 4 | 79.5 | 1.1 | 25.6 | 3.6 |
| 1 1 −5 | 1.4783 | 62.81 | 4 | 96.7 | 1.6 | 20.5 | 2.3 |
| 9 1 −4 | 1.4759 | 62.92 | 4 | 113.0 | 2.1 | 26.6 | 3.9 |
| 1 3 4 | 1.4735 | 63.04 | 4 | 48.7 | 0.4 | 16.7 | 1.5 |
| 8 0 −5 | 1.4532 | 64.02 | 2 | 75.6 | 0.5 | 25.9 | 1.8 |
| 1 5 3 | 1.4468 | 64.34 | 4 | 85.8 | 1.2 | 24.5 | 3.2 |
| 4 6 0 | 1.4458 | 64.39 | 4 | 90.5 | 1.3 | 23.1 | 2.8 |
| 5 3 −5 | 1.4458 | 64.39 | 4 | 218.6 | 7.6 | 54.7 | 15.9 |
| 3 3 −5 | 1.4377 | 64.80 | 4 | 222.2 | 7.7 | 62.3 | 20.5 |
| 8 4 −2 | 1.4353 | 64.92 | 4 | 82.1 | 1.1 | 19.2 | 1.9 |
| 5 5 1 | 1.4197 | 65.72 | 4 | 81.9 | 1.0 | 17.4 | 1.6 |
| 8 4 −3 | 1.4179 | 65.81 | 4 | 117.4 | 2.1 | 31.9 | 5.2 |
| 9 3 −2 | 1.4134 | 66.05 | 4 | 58.7 | 0.5 | 18.9 | 1.8 |
| 9 3 −3 | 1.4118 | 66.13 | 4 | 115.3 | 2.0 | 22.7 | 2.6 |
| 7 5 −2 | 1.4086 | 66.30 | 4 | 196.1 | 5.7 | 58.6 | 17.5 |
| 10 0 −2 | 1.4032 | 66.59 | 2 | 123.9 | 1.1 | 36.1 | 3.3 |
| 5 1 3 | 1.3956 | 67.00 | 4 | 88.6 | 1.1 | 17.7 | 1.6 |
| 2 6 −3 | 1.3951 | 67.03 | 4 | 75.5 | 0.8 | 19.8 | 2.0 |
| 8 0 1 | 1.3862 | 67.52 | 2 | 250.9 | 4.5 | 65.6 | 10.7 |
| 7 3 −5 | 1.3805 | 67.83 | 4 | 67.6 | 0.6 | 21.0 | 2.2 |
| 1 7 −1 | 1.3791 | 67.91 | 4 | 105.7 | 1.6 | 23.4 | 2.7 |
| 4 6 −3 | 1.3787 | 67.93 | 4 | 312.1 | 13.8 | 85.6 | 36.1 |
| 10 0 −4 | 1.3763 | 68.07 | 2 | 79.2 | 0.4 | 25.0 | 1.5 |
| 0 2 5 | 1.3649 | 68.72 | 4 | 138.3 | 2.6 | 45.8 | 10.2 |
| 9 3 −1 | 1.3620 | 68.89 | 4 | 207.8 | 5.9 | 52.4 | 13.3 |
| 10 2 −3 | 1.3611 | 68.93 | 4 | 97.9 | 1.3 | 28.2 | 3.8 |
| 1 5 −4 | 1.3605 | 68.97 | 4 | 196.8 | 5.3 | 58.4 | 16.5 |
| 4 6 1 | 1.3587 | 69.08 | 4 | 181.7 | 4.5 | 51.9 | 13.0 |
| 10 2 −2 | 1.3490 | 69.64 | 4 | 49.1 | 0.3 | 23.1 | 2.5 |
| 0 6 3 | 1.3445 | 69.91 | 4 | 140.9 | 2.6 | 41.9 | 8.3 |
| 6 0 −6 | 1.3436 | 69.96 | 2 | 120.9 | 1.0 | 33.2 | 2.6 |

### Limits

As a test, six supercells were drawn from the harmonic phonons' own distribution of displacements, with zero-point motion. This is the rms force that the harmonic constants miss in them, as a share of the whole, at the first of 100, 300 and 600 K where it passes 40%. The test's supercell is smaller than the phonons', and has harmonic constants of its own. A large share need not shift an element's mean frequency much.

| T (K) | All atoms of F1 | Zn | Y | Sn |
| --- | --- | --- | --- | --- |
| 600 | 26% | 40% | 25% | 27% |

Texture, absorption, anomalous scattering and diffuse scattering are left out. Each ordering is periodic, so lines that come only from its order would be weaker, broader or absent in a disordered sample. For Zn in F1 40% of the rms force isn't harmonic at 600 K, so that element's motion is rough from there.

## Optical properties of Y12ZnSn4 in polymorph F1

Values are weighted means over 2 orderings of this polymorph, ordering F1-1 (C2/m) (95%) and ordering F1-3 (C2) (5%), which together stand for 100% of its weight at 300 K. Each one's share includes the orderings that it stands for, which have no DFT of their own.

### Ordering F1-1 (C2/m)

#### Set-up

The cell has 17 atoms, and these vectors in Å, which fix the axes x, y and z and all fractional coordinates: a₁ = (-3.8922, 0.0000, 7.0823); a₂ = (7.0696, -4.8798, 0.0115); a₃ = (7.0696, 4.8798, 0.0115). The ground state is that of r²SCAN+rVV10 in VASP, at 600 eV on a 5×5×5 mesh, with 200 valence electrons.

```
       N       E                     dE             d eps       ncg     rms          rms(c)
DAV:   1    -0.355699343014E+03   -0.35570E+03   -0.77772E+00 14760   0.224E+01    0.575E+00
DAV:   2    -0.355674177476E+03    0.25166E-01   -0.57660E-01 17472   0.130E+01    0.530E+00
DAV:   3    -0.355675248474E+03   -0.10710E-02   -0.10666E-01 18064   0.427E+00    0.277E+00
DAV:   4    -0.355680810863E+03   -0.55624E-02   -0.43679E-02 18096   0.166E+00    0.232E-01
DAV:   5    -0.355681028042E+03   -0.21718E-03   -0.10779E-02 17784   0.136E+00    0.233E-01
DAV:   6    -0.355681398208E+03   -0.37017E-03   -0.28688E-03 18096   0.432E-01    0.872E-02
DAV:   7    -0.355681435132E+03   -0.36925E-04   -0.99096E-04 18096   0.300E-01    0.375E-02
DAV:   8    -0.355681431957E+03    0.31754E-05   -0.33096E-04 11912   0.161E-01    0.109E-02
DAV:   9    -0.355681434040E+03   -0.20826E-05   -0.11938E-04  9192   0.102E-01    0.550E-03
DAV:  10    -0.355681439932E+03   -0.58925E-05   -0.47150E-05  8392   0.660E-02    0.378E-03
DAV:  11    -0.355681442179E+03   -0.22471E-05   -0.21801E-05  7704   0.560E-02
   1 F= -.35568144E+03 E0= -.35564531E+03  d E =-.722565E-01
```

Its density was then held while many empty bands were found on other meshes. ε₂ is the sum of the squared dipoles of all the vertical transitions at each energy, broadened by Gaussians of 0.2 eV, and ε₁ follows from it by the Kramers–Kronig relation. This treats electrons and holes as independent, so it has no excitons, no local fields and no transitions that need a phonon. These are the optical run's main settings.

```
ENCUT = 600
NBANDS = 247
ISMEAR = 0
SIGMA = 0.2
METAGGA = R2SCAN
LUSE_VDW = True
BPARAM = 11.95
CPARAM = 0.0093
ICHARG = 11
LOPTICS = True
OMEGAMAX = 120
NEDOS = 12001
CSHIFT = 0.01
```

#### Convergence

Bands cross the Fermi level, so there is no gap, and the free electrons screen light with a plasma energy ωp, which their velocities at the Fermi level set. The run has no spin. Magnetic order or a larger cell, which it doesn't allow, could open a gap. A run is complete up to its top band's lowest level, measured from the Fermi level, and VASP rounds the number of bands up to suit its processors.

On the 6×5×5 mesh VASP gives this tensor of ωp², in eV²:

```
 plasma frequency squared (from intraband transitions)
       1.384       0.000      -0.215
       0.000       1.137      -0.000
      -0.215      -0.000       2.028
```

On the 6×6×6 mesh VASP gives this tensor of ωp², in eV²:

```
 plasma frequency squared (from intraband transitions)
       1.385       0.000      -0.232
       0.000       1.304      -0.000
      -0.232      -0.000       1.947
```

On the 7×6×6 mesh VASP gives this tensor of ωp², in eV²:

```
 plasma frequency squared (from intraband transitions)
       1.411       0.000      -0.254
       0.000       1.332      -0.000
      -0.254      -0.000       2.013
```

| Mesh | Distinct points | Bands | Complete to (eV) | ωp² along x (eV²) | Along y | Along z |
| --- | --- | --- | --- | --- | --- | --- |
| 6×5×5 | 48 | 256 | 20.06 | 1.38 | 1.14 | 2.03 |
| 6×6×6 | 68 | 256 | 19.96 | 1.39 | 1.30 | 1.95 |
| 7×6×6 | 76 | 256 | 19.98 | 1.41 | 1.33 | 2.01 |

A metal's sums are rough, so the meshes are averaged. The free electrons add −ωp² / (ω (ω + iγ)) to the tensor, with an assumed damping γ of 0.1 eV. VASP's mean ωp² is 1.549 eV², whose root is 1.24 eV. That is rough, and its filling is smeared by 0.2 eV. The calculation of the carriers, which interpolates the bands to a far denser mesh, gave principal plasma energies of 1.124, 1.135 and 1.269 eV. Those are used from here on, along their own axes: 1.124 eV along (0.83, 0.00, 0.56), 1.135 eV along (0.00, 1.00, 0.00) and 1.269 eV along (-0.56, 0.00, 0.83).

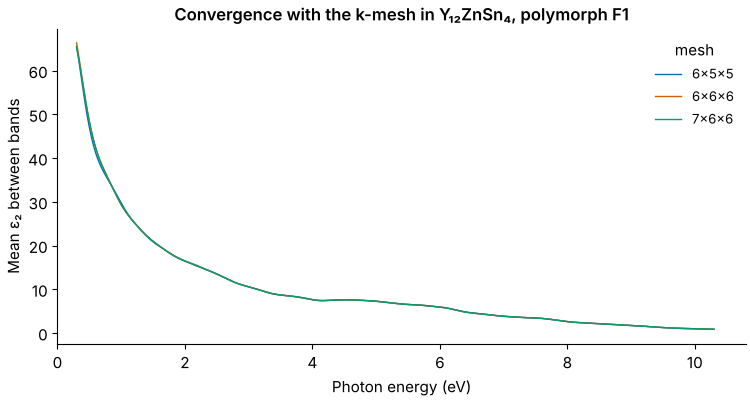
Ordering F1-1 (C2/m). The mean ε₂ of transitions between bands on each k-mesh, as calculated, with no shift and no further smoothing.

#### The spectrum

These are rows of VASP's imaginary part, every 0.1 eV and then every 0.5, on the 7×6×6 mesh, which has only the transitions between bands.

```
  frequency dependent IMAGINARY DIELECTRIC FUNCTION (independent particle, no local field effects) density-density
     E(ev)      X         Y         Z        XY        YZ        ZX
    0.100000   42.300887   53.744728   38.868836   -0.000000   -0.000000    2.708413
    0.200000   59.916954   80.225567   57.822878   -0.000000   -0.000000    4.540931
    0.300000   55.365437   81.262451   59.331386   -0.000000   -0.000000    4.509538
    0.400000   44.048541   71.999077   54.415283   -0.000000   -0.000000    2.632103
    0.500000   35.025176   62.197611   48.026945   -0.000000   -0.000000    0.250416
    0.600000   29.965930   55.468250   41.446280    0.000000   -0.000000   -1.296913
    0.700000   27.728581   51.403086   35.567184    0.000000   -0.000000   -1.610290
    0.800000   26.790073   47.559228   30.987095    0.000000   -0.000000   -1.050330
    0.900000   26.112674   42.488772   27.844685    0.000000   -0.000000   -0.230989
    1.000000   25.477225   37.043946   25.655745   -0.000000   -0.000000    0.304396
    1.100000   25.113064   32.553001   23.740118   -0.000000   -0.000000    0.367889
    1.200000   24.891423   28.949380   22.073478   -0.000000   -0.000000    0.211860
    1.300000   24.369613   25.599882   21.032599   -0.000000   -0.000000    0.130608
    1.400000   23.543366   22.535130   20.533800   -0.000000   -0.000000    0.210554
    1.500000   22.637027   20.110887   20.208778   -0.000000   -0.000000    0.469382
    1.600000   21.521914   18.342687   19.851871   -0.000000   -0.000000    0.869006
    1.700000   20.097587   17.042773   19.375745   -0.000000   -0.000000    1.205410
    1.800000   18.682290   16.168967   18.755799   -0.000000   -0.000000    1.259632
    1.900000   17.635009   15.688450   17.983893   -0.000000   -0.000000    1.031246
    2.000000   16.982239   15.351685   17.059998   -0.000000   -0.000000    0.683727
    2.100000   16.570616   14.873616   16.102264   -0.000000   -0.000000    0.385292
    2.200000   16.216781   14.273439   15.275904   -0.000000   -0.000000    0.238261
    2.300000   15.672490   13.798217   14.595092   -0.000000   -0.000000    0.245550
    2.400000   14.851961   13.532979   13.972279   -0.000000   -0.000000    0.330728
    2.500000   13.904602   13.311713   13.293111   -0.000000   -0.000000    0.417197
    2.600000   12.967077   12.944249   12.485359   -0.000000   -0.000000    0.478657
    2.700000   12.155794   12.374272   11.695699   -0.000000   -0.000000    0.473759
    2.800000   11.604159   11.652406   11.122371   -0.000000   -0.000000    0.375014
    2.900000   11.289745   10.885252   10.726656   -0.000000   -0.000000    0.250812
    3.000000   11.008711   10.247878   10.360175   -0.000000   -0.000000    0.165604
    3.100000   10.566831    9.848794    9.980352   -0.000000   -0.000000    0.125049
    3.200000    9.932939    9.565934    9.618596   -0.000000   -0.000000    0.117739
    3.300000    9.278538    9.214940    9.316315   -0.000000   -0.000000    0.110190
    3.400000    8.827919    8.799910    9.107817   -0.000000   -0.000000    0.090929
    3.500000    8.611415    8.464778    8.956692   -0.000000   -0.000000    0.093433
    3.600000    8.494517    8.287758    8.771782   -0.000000   -0.000000    0.098860
    3.700000    8.384117    8.186458    8.513047   -0.000000   -0.000000    0.038308
    3.800000    8.266121    7.993995    8.201474    0.000000   -0.000000   -0.076950
    3.900000    8.142407    7.639514    7.856685    0.000000   -0.000000   -0.174609
    4.000000    8.012665    7.236346    7.560970    0.000000   -0.000000   -0.233152
    4.100000    7.875365    6.964143    7.468611    0.000000   -0.000000   -0.258366
    4.200000    7.743656    6.911036    7.596048    0.000000   -0.000000   -0.242707
    4.300000    7.639569    7.040074    7.774681    0.000000   -0.000000   -0.211369
    4.400000    7.546620    7.238279    7.865464    0.000000   -0.000000   -0.206213
    4.500000    7.444480    7.395248    7.875388    0.000000   -0.000000   -0.207475
    4.600000    7.359838    7.480948    7.841710    0.000000   -0.000000   -0.174710
    4.700000    7.324169    7.524569    7.721817    0.000000   -0.000000   -0.126166
    4.800000    7.326862    7.535404    7.493408    0.000000   -0.000000   -0.111302
    4.900000    7.318160    7.509484    7.249075    0.000000   -0.000000   -0.167106
    5.000000    7.229587    7.458780    7.063059    0.000000   -0.000000   -0.291509
    5.100000    7.018696    7.371188    6.930053    0.000000   -0.000000   -0.431191
    5.200000    6.723367    7.201562    6.863226    0.000000   -0.000000   -0.539071
    5.300000    6.420725    6.948956    6.887691    0.000000   -0.000000   -0.626401
    5.400000    6.158038    6.705081    6.959318    0.000000   -0.000000   -0.725582
    5.500000    5.984044    6.557221    6.984005    0.000000   -0.000000   -0.824275
    5.600000    5.937323    6.481443    6.907262    0.000000   -0.000000   -0.873773
    5.700000    5.989921    6.372304    6.735279    0.000000   -0.000000   -0.868778
    5.800000    6.109219    6.138385    6.491961    0.000000   -0.000000   -0.857442
    5.900000    6.299001    5.793628    6.176291    0.000000   -0.000000   -0.868252
    6.000000    6.502666    5.446179    5.787556    0.000000   -0.000000   -0.883167
    6.100000    6.569597    5.162573    5.367263    0.000000   -0.000000   -0.866066
    6.200000    6.394242    4.899987    4.971677    0.000000   -0.000000   -0.779820
    6.300000    6.047193    4.602472    4.633866    0.000000   -0.000000   -0.611592
    6.400000    5.706533    4.297681    4.375358    0.000000   -0.000000   -0.402365
    6.500000    5.449723    4.067079    4.224432    0.000000   -0.000000   -0.211191
    6.600000    5.183269    3.954185    4.164384    0.000000   -0.000000   -0.055047
    6.700000    4.824193    3.908966    4.120154   -0.000000   -0.000000    0.073249
    6.800000    4.440510    3.838866    4.047014   -0.000000   -0.000000    0.167965
    6.900000    4.138793    3.719954    3.955828   -0.000000   -0.000000    0.232232
    7.000000    3.940233    3.603015    3.864893   -0.000000   -0.000000    0.280895
    7.100000    3.814764    3.515225    3.784699   -0.000000   -0.000000    0.308822
    7.200000    3.724084    3.444095    3.711094   -0.000000   -0.000000    0.296679
    7.300000    3.630715    3.393096    3.642746   -0.000000   -0.000000    0.246861
    7.400000    3.530587    3.361727    3.592937   -0.000000   -0.000000    0.191721
    7.500000    3.438232    3.314507    3.541210   -0.000000   -0.000000    0.155821
    7.600000    3.341089    3.220264    3.432988   -0.000000   -0.000000    0.133389
    7.700000    3.212639    3.081820    3.241565   -0.000000   -0.000000    0.118792
    7.800000    3.035330    2.921810    2.994991   -0.000000   -0.000000    0.117628
    7.900000    2.806358    2.764661    2.755450   -0.000000   -0.000000    0.126350
    8.000000    2.561326    2.625084    2.578261   -0.000000   -0.000000    0.135841
    8.100000    2.361149    2.516045    2.474195   -0.000000   -0.000000    0.144598
    8.200000    2.221154    2.443406    2.406180   -0.000000   -0.000000    0.154304
    8.300000    2.108984    2.385424    2.336732   -0.000000   -0.000000    0.161940
    8.400000    2.009881    2.320464    2.259788   -0.000000   -0.000000    0.165823
    8.500000    1.927770    2.248164    2.174313   -0.000000   -0.000000    0.170713
    8.600000    1.855991    2.165639    2.075983   -0.000000   -0.000000    0.179989
    8.700000    1.791038    2.069600    1.977320   -0.000000   -0.000000    0.189897
    8.800000    1.739900    1.966191    1.901124   -0.000000   -0.000000    0.192686
    8.900000    1.699975    1.856548    1.853921   -0.000000   -0.000000    0.186325
    9.000000    1.647907    1.740322    1.810812   -0.000000   -0.000000    0.175108
    9.100000    1.558714    1.627919    1.737015   -0.000000   -0.000000    0.156987
    9.200000    1.439815    1.529429    1.630581   -0.000000   -0.000000    0.129386
    9.300000    1.324213    1.440633    1.520443   -0.000000   -0.000000    0.102290
    9.400000    1.227619    1.348864    1.420993   -0.000000   -0.000000    0.084014
    9.500000    1.144304    1.249927    1.324829   -0.000000   -0.000000    0.067321
    9.600000    1.072527    1.155807    1.232682   -0.000000   -0.000000    0.044347
    9.700000    1.014662    1.086118    1.154952   -0.000000   -0.000000    0.022499
    9.800000    0.968680    1.047337    1.092002   -0.000000   -0.000000    0.014040
    9.900000    0.935584    1.021292    1.036565   -0.000000   -0.000000    0.017879
   10.000000    0.917845    0.982498    0.985857   -0.000000   -0.000000    0.023163
   10.100000    0.910238    0.925456    0.939225   -0.000000   -0.000000    0.023460
   10.200000    0.902963    0.863956    0.896584   -0.000000   -0.000000    0.018586
   10.300000    0.885734    0.809232    0.858158   -0.000000   -0.000000    0.012194
   10.500000    0.803696    0.728468    0.783998   -0.000000   -0.000000    0.010454
   11.000000    0.585687    0.576364    0.636061   -0.000000   -0.000000    0.047214
   11.500000    0.473687    0.498048    0.486232   -0.000000   -0.000000    0.048693
   12.000000    0.368614    0.427718    0.371880   -0.000000   -0.000000    0.036743
   12.500000    0.316601    0.351042    0.295114   -0.000000   -0.000000    0.028110
   13.000000    0.251000    0.275589    0.266909   -0.000000   -0.000000    0.023178
   13.500000    0.206692    0.213001    0.225011   -0.000000   -0.000000    0.006623
   14.000000    0.179855    0.175494    0.191961   -0.000000   -0.000000    0.005223
   14.500000    0.163696    0.164693    0.161282   -0.000000   -0.000000    0.011438
   15.000000    0.146141    0.141035    0.138859   -0.000000   -0.000000    0.007082
   15.500000    0.131113    0.128176    0.124441   -0.000000   -0.000000    0.001647
   16.000000    0.124534    0.125362    0.118488   -0.000000   -0.000000    0.002161
   16.500000    0.107977    0.109347    0.116496   -0.000000   -0.000000    0.001553
   17.000000    0.100237    0.099339    0.104407   -0.000000   -0.000000    0.002929
   17.500000    0.088667    0.087909    0.089930   -0.000000   -0.000000    0.003491
   18.000000    0.081937    0.079991    0.080384   -0.000000   -0.000000    0.003587
   18.500000    0.078493    0.074671    0.075557   -0.000000   -0.000000    0.002010
   19.000000    0.070927    0.072781    0.072841   -0.000000   -0.000000    0.004825
   19.500000    0.067019    0.073118    0.070139   -0.000000   -0.000000    0.003712
```

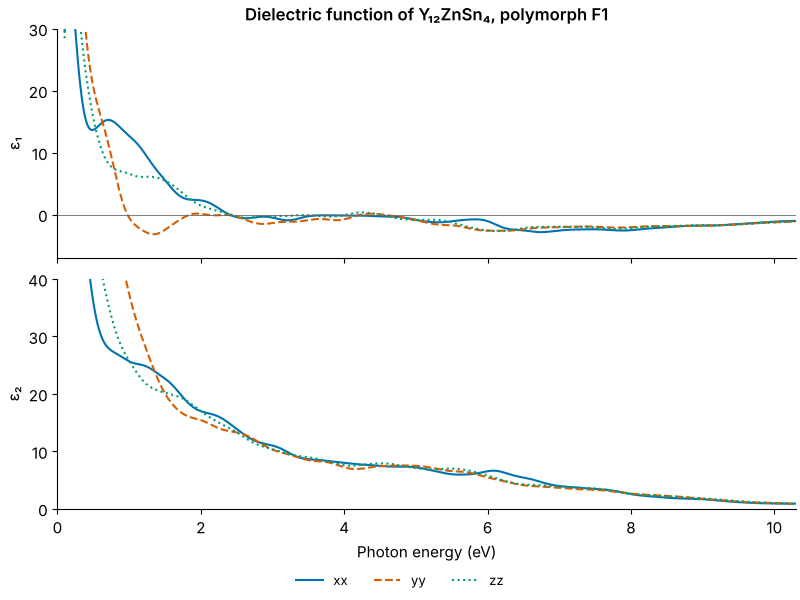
Ordering F1-1 (C2/m). The real (top) and imaginary (bottom) diagonal parts of the dielectric tensor from independent transitions in r²SCAN+rVV10, with the free electrons' term. It is drawn from 0.1 eV, with the scales cut.

The table gives the tensor that results, in the axes above, each value as a mean over 0.02 eV. The complex index is n + ik = √ε, the absorption coefficient is α = 4πk/λ, and the reflectance face on is |(√ε − 1)/(√ε + 1)|². In the table n, k and α are those of the mean of the tensor's diagonal, and R is the mean over its three principal polarisations.

| Energy (eV) | ε₁ xx | ε₁ yy | ε₁ zz | ε₁ xz | ε₂ xx | ε₂ yy | ε₂ zz | ε₂ xz | n | k | α (1/µm) | R (%) |
| --- | --- | --- | --- | --- | --- | --- | --- | --- | --- | --- | --- | --- |
| 0.2 | 36.61 | 66.88 | 43.27 | 5.43 | 74.35 | 93.74 | 74.97 | 1.30 | 8.472 | 4.781 | 9.69 | 69.9 |
| 0.3 | 22.92 | 44.48 | 32.54 | 1.60 | 60.56 | 84.88 | 65.57 | 3.06 | 7.454 | 4.718 | 14.35 | 68.1 |
| 0.4 | 15.09 | 28.81 | 22.52 | -1.10 | 46.34 | 72.61 | 56.77 | 2.14 | 6.510 | 4.499 | 18.24 | 65.8 |
| 0.5 | 13.66 | 20.58 | 15.58 | -1.88 | 35.99 | 62.09 | 48.94 | 0.17 | 5.846 | 4.192 | 21.24 | 63.3 |
| 0.6 | 14.60 | 16.03 | 11.01 | -1.13 | 30.42 | 55.22 | 42.03 | -1.27 | 5.415 | 3.929 | 23.90 | 61.2 |
| 0.7 | 15.26 | 11.87 | 8.41 | 0.14 | 28.11 | 51.13 | 36.08 | -1.62 | 5.102 | 3.767 | 26.72 | 59.8 |
| 0.8 | 14.84 | 6.93 | 7.31 | 1.07 | 27.16 | 47.47 | 31.38 | -1.07 | 4.813 | 3.671 | 29.76 | 58.8 |
| 0.9 | 13.78 | 2.36 | 6.93 | 1.27 | 26.40 | 42.70 | 28.08 | -0.24 | 4.527 | 3.578 | 32.64 | 57.9 |
| 1.0 | 12.69 | -0.50 | 6.56 | 0.94 | 25.66 | 37.40 | 25.76 | 0.26 | 4.273 | 3.465 | 35.12 | 57.0 |
| 1.1 | 11.59 | -1.85 | 6.18 | 0.59 | 25.24 | 32.80 | 23.81 | 0.30 | 4.068 | 3.353 | 37.38 | 56.1 |
| 1.2 | 10.14 | -2.64 | 6.07 | 0.51 | 24.97 | 29.07 | 22.20 | 0.18 | 3.895 | 3.262 | 39.68 | 55.3 |
| 1.3 | 8.46 | -3.14 | 6.09 | 0.59 | 24.39 | 25.70 | 21.17 | 0.14 | 3.732 | 3.182 | 41.93 | 54.5 |
| 1.4 | 6.94 | -3.08 | 5.90 | 0.73 | 23.54 | 22.59 | 20.59 | 0.22 | 3.587 | 3.100 | 43.99 | 53.8 |
| 1.5 | 5.54 | -2.47 | 5.46 | 0.86 | 22.65 | 20.06 | 20.20 | 0.45 | 3.465 | 3.027 | 46.01 | 52.9 |
| 1.6 | 4.15 | -1.66 | 4.79 | 0.83 | 21.57 | 18.25 | 19.86 | 0.84 | 3.352 | 2.968 | 48.13 | 52.1 |
| 1.7 | 3.05 | -0.89 | 3.91 | 0.50 | 20.16 | 17.00 | 19.45 | 1.21 | 3.240 | 2.912 | 50.17 | 51.3 |
| 1.8 | 2.50 | -0.25 | 2.94 | -0.02 | 18.72 | 16.21 | 18.82 | 1.29 | 3.141 | 2.852 | 52.03 | 50.4 |
| 1.9 | 2.36 | 0.11 | 2.08 | -0.45 | 17.62 | 15.77 | 17.96 | 1.05 | 3.058 | 2.799 | 53.90 | 49.7 |
| 2.0 | 2.28 | 0.12 | 1.45 | -0.61 | 16.98 | 15.42 | 17.01 | 0.66 | 2.983 | 2.760 | 55.95 | 49.2 |
| 2.1 | 1.97 | -0.06 | 1.03 | -0.51 | 16.63 | 14.90 | 16.12 | 0.35 | 2.907 | 2.732 | 58.16 | 48.9 |
| 2.2 | 1.37 | -0.13 | 0.70 | -0.33 | 16.28 | 14.29 | 15.35 | 0.24 | 2.825 | 2.709 | 60.40 | 48.6 |
| 2.3 | 0.61 | -0.09 | 0.38 | -0.20 | 15.69 | 13.79 | 14.66 | 0.27 | 2.741 | 2.685 | 62.59 | 48.3 |
| 2.4 | -0.02 | -0.10 | 0.05 | -0.17 | 14.84 | 13.51 | 14.01 | 0.33 | 2.655 | 2.659 | 64.69 | 48.0 |
| 2.5 | -0.43 | -0.33 | -0.29 | -0.18 | 13.89 | 13.30 | 13.30 | 0.39 | 2.564 | 2.632 | 66.68 | 47.7 |
| 2.6 | -0.60 | -0.75 | -0.51 | -0.24 | 12.97 | 12.96 | 12.48 | 0.46 | 2.469 | 2.592 | 68.30 | 47.3 |
| 2.7 | -0.55 | -1.18 | -0.50 | -0.36 | 12.17 | 12.39 | 11.70 | 0.49 | 2.384 | 2.535 | 69.37 | 46.6 |
| 2.8 | -0.40 | -1.46 | -0.37 | -0.50 | 11.61 | 11.67 | 11.12 | 0.41 | 2.318 | 2.474 | 70.20 | 45.9 |
| 2.9 | -0.35 | -1.52 | -0.28 | -0.55 | 11.29 | 10.91 | 10.71 | 0.26 | 2.267 | 2.419 | 71.11 | 45.2 |
| 3.0 | -0.50 | -1.38 | -0.25 | -0.51 | 11.00 | 10.29 | 10.35 | 0.14 | 2.221 | 2.375 | 72.23 | 44.6 |
| 3.1 | -0.76 | -1.23 | -0.26 | -0.43 | 10.57 | 9.88 | 9.99 | 0.11 | 2.171 | 2.337 | 73.43 | 44.1 |
| 3.2 | -0.93 | -1.17 | -0.23 | -0.41 | 9.94 | 9.54 | 9.63 | 0.13 | 2.116 | 2.293 | 74.36 | 43.5 |
| 3.3 | -0.83 | -1.15 | -0.16 | -0.43 | 9.28 | 9.17 | 9.33 | 0.12 | 2.070 | 2.236 | 74.79 | 42.6 |
| 3.4 | -0.54 | -1.07 | -0.09 | -0.44 | 8.83 | 8.78 | 9.12 | 0.09 | 2.044 | 2.179 | 75.08 | 41.7 |
| 3.5 | -0.28 | -0.91 | -0.11 | -0.43 | 8.62 | 8.46 | 8.97 | 0.09 | 2.032 | 2.136 | 75.77 | 41.0 |
| 3.6 | -0.15 | -0.75 | -0.20 | -0.48 | 8.52 | 8.29 | 8.77 | 0.10 | 2.021 | 2.110 | 76.99 | 40.5 |
| 3.7 | -0.13 | -0.73 | -0.30 | -0.56 | 8.41 | 8.20 | 8.50 | 0.04 | 1.999 | 2.093 | 78.51 | 40.3 |
| 3.8 | -0.13 | -0.85 | -0.33 | -0.58 | 8.28 | 8.01 | 8.19 | -0.08 | 1.967 | 2.075 | 79.91 | 40.1 |
| 3.9 | -0.15 | -0.93 | -0.28 | -0.54 | 8.14 | 7.64 | 7.87 | -0.18 | 1.930 | 2.043 | 80.74 | 39.6 |
| 4.0 | -0.17 | -0.78 | -0.10 | -0.47 | 8.00 | 7.22 | 7.59 | -0.23 | 1.905 | 1.995 | 80.89 | 38.8 |
| 4.1 | -0.18 | -0.46 | 0.15 | -0.40 | 7.85 | 6.95 | 7.49 | -0.26 | 1.907 | 1.949 | 80.98 | 37.8 |
| 4.2 | -0.18 | -0.12 | 0.33 | -0.34 | 7.73 | 6.93 | 7.58 | -0.25 | 1.926 | 1.924 | 81.90 | 37.2 |
| 4.3 | -0.20 | 0.09 | 0.32 | -0.31 | 7.64 | 7.07 | 7.74 | -0.22 | 1.944 | 1.925 | 83.92 | 37.2 |
| 4.4 | -0.25 | 0.12 | 0.18 | -0.30 | 7.56 | 7.26 | 7.85 | -0.21 | 1.946 | 1.942 | 86.59 | 37.5 |
| 4.5 | -0.30 | 0.03 | -0.03 | -0.29 | 7.46 | 7.40 | 7.90 | -0.20 | 1.935 | 1.960 | 89.40 | 37.9 |
| 4.6 | -0.33 | -0.11 | -0.29 | -0.28 | 7.36 | 7.47 | 7.87 | -0.17 | 1.914 | 1.976 | 92.15 | 38.3 |
| 4.7 | -0.35 | -0.27 | -0.56 | -0.31 | 7.32 | 7.50 | 7.72 | -0.12 | 1.888 | 1.990 | 94.78 | 38.6 |
| 4.8 | -0.44 | -0.44 | -0.74 | -0.40 | 7.33 | 7.53 | 7.48 | -0.12 | 1.860 | 2.001 | 97.35 | 39.0 |
| 4.9 | -0.63 | -0.66 | -0.82 | -0.50 | 7.32 | 7.52 | 7.26 | -0.18 | 1.830 | 2.013 | 99.96 | 39.4 |
| 5.0 | -0.87 | -0.91 | -0.87 | -0.55 | 7.21 | 7.48 | 7.08 | -0.29 | 1.793 | 2.023 | 102.54 | 39.8 |
| 5.1 | -1.07 | -1.17 | -0.88 | -0.55 | 7.00 | 7.37 | 6.93 | -0.42 | 1.751 | 2.027 | 104.77 | 40.2 |
| 5.2 | -1.20 | -1.43 | -0.86 | -0.51 | 6.73 | 7.19 | 6.86 | -0.52 | 1.712 | 2.023 | 106.62 | 40.3 |
| 5.3 | -1.26 | -1.62 | -0.87 | -0.47 | 6.45 | 6.94 | 6.88 | -0.63 | 1.677 | 2.015 | 108.26 | 40.5 |
| 5.4 | -1.22 | -1.70 | -1.01 | -0.40 | 6.19 | 6.70 | 6.96 | -0.74 | 1.648 | 2.007 | 109.84 | 40.5 |
| 5.5 | -1.09 | -1.75 | -1.27 | -0.27 | 6.00 | 6.56 | 6.99 | -0.84 | 1.626 | 2.004 | 111.69 | 40.5 |
| 5.6 | -0.95 | -1.87 | -1.59 | -0.12 | 5.94 | 6.50 | 6.91 | -0.88 | 1.604 | 2.010 | 114.11 | 40.7 |
| 5.7 | -0.85 | -2.11 | -1.90 | 0.00 | 5.96 | 6.38 | 6.74 | -0.86 | 1.572 | 2.023 | 116.86 | 41.2 |
| 5.8 | -0.78 | -2.37 | -2.18 | 0.09 | 6.07 | 6.14 | 6.48 | -0.85 | 1.533 | 2.032 | 119.45 | 41.8 |
| 5.9 | -0.82 | -2.54 | -2.42 | 0.18 | 6.28 | 5.79 | 6.16 | -0.86 | 1.492 | 2.038 | 121.87 | 42.5 |
| 6.0 | -1.07 | -2.61 | -2.60 | 0.30 | 6.53 | 5.45 | 5.79 | -0.88 | 1.448 | 2.046 | 124.45 | 43.3 |
| 6.1 | -1.55 | -2.62 | -2.68 | 0.46 | 6.62 | 5.16 | 5.38 | -0.88 | 1.392 | 2.055 | 127.03 | 44.2 |
| 6.2 | -2.05 | -2.63 | -2.66 | 0.66 | 6.41 | 4.89 | 4.99 | -0.79 | 1.324 | 2.049 | 128.78 | 44.9 |
| 6.3 | -2.35 | -2.61 | -2.55 | 0.82 | 6.03 | 4.59 | 4.64 | -0.62 | 1.258 | 2.022 | 129.09 | 45.1 |
| 6.4 | -2.47 | -2.52 | -2.38 | 0.89 | 5.68 | 4.31 | 4.37 | -0.40 | 1.209 | 1.980 | 128.43 | 44.9 |
| 6.5 | -2.57 | -2.38 | -2.19 | 0.87 | 5.44 | 4.09 | 4.22 | -0.20 | 1.180 | 1.942 | 127.96 | 44.5 |
| 6.6 | -2.73 | -2.24 | -2.06 | 0.81 | 5.18 | 3.96 | 4.16 | -0.04 | 1.156 | 1.917 | 128.26 | 44.3 |
| 6.7 | -2.84 | -2.14 | -2.01 | 0.73 | 4.82 | 3.89 | 4.12 | 0.08 | 1.127 | 1.897 | 128.83 | 44.4 |
| 6.8 | -2.82 | -2.10 | -2.00 | 0.64 | 4.45 | 3.82 | 4.04 | 0.17 | 1.095 | 1.873 | 129.07 | 44.5 |
| 6.9 | -2.72 | -2.07 | -1.99 | 0.55 | 4.15 | 3.73 | 3.95 | 0.22 | 1.069 | 1.844 | 128.98 | 44.4 |
| 7.0 | -2.59 | -2.05 | -1.97 | 0.47 | 3.95 | 3.63 | 3.87 | 0.27 | 1.050 | 1.818 | 128.97 | 44.2 |
| 7.1 | -2.49 | -2.02 | -1.97 | 0.37 | 3.82 | 3.53 | 3.80 | 0.30 | 1.035 | 1.797 | 129.29 | 44.0 |
| 7.2 | -2.43 | -1.98 | -1.97 | 0.27 | 3.72 | 3.45 | 3.72 | 0.30 | 1.019 | 1.780 | 129.89 | 43.9 |
| 7.3 | -2.41 | -1.94 | -1.98 | 0.19 | 3.62 | 3.38 | 3.65 | 0.26 | 1.005 | 1.766 | 130.68 | 43.8 |
| 7.4 | -2.39 | -1.93 | -2.00 | 0.14 | 3.52 | 3.35 | 3.59 | 0.20 | 0.991 | 1.758 | 131.87 | 43.9 |
| 7.5 | -2.38 | -1.97 | -2.08 | 0.14 | 3.43 | 3.30 | 3.54 | 0.15 | 0.973 | 1.759 | 133.69 | 44.3 |
| 7.6 | -2.42 | -2.03 | -2.20 | 0.15 | 3.35 | 3.21 | 3.43 | 0.12 | 0.944 | 1.763 | 135.81 | 45.2 |
| 7.7 | -2.50 | -2.08 | -2.30 | 0.16 | 3.22 | 3.08 | 3.24 | 0.11 | 0.902 | 1.762 | 137.55 | 46.3 |
| 7.8 | -2.57 | -2.10 | -2.34 | 0.17 | 3.04 | 2.94 | 3.00 | 0.12 | 0.854 | 1.750 | 138.38 | 47.5 |
| 7.9 | -2.59 | -2.10 | -2.28 | 0.16 | 2.80 | 2.78 | 2.76 | 0.13 | 0.805 | 1.724 | 138.05 | 48.3 |
| 8.0 | -2.53 | -2.05 | -2.17 | 0.15 | 2.55 | 2.63 | 2.58 | 0.14 | 0.767 | 1.686 | 136.67 | 48.6 |
| 8.1 | -2.42 | -1.98 | -2.06 | 0.15 | 2.36 | 2.51 | 2.47 | 0.14 | 0.744 | 1.645 | 135.04 | 48.3 |
| 8.2 | -2.31 | -1.91 | -1.99 | 0.14 | 2.23 | 2.44 | 2.41 | 0.16 | 0.731 | 1.614 | 134.13 | 47.9 |
| 8.3 | -2.22 | -1.89 | -1.95 | 0.12 | 2.12 | 2.39 | 2.34 | 0.17 | 0.717 | 1.592 | 133.91 | 47.8 |
| 8.4 | -2.13 | -1.88 | -1.92 | 0.10 | 2.01 | 2.32 | 2.25 | 0.17 | 0.699 | 1.571 | 133.75 | 48.0 |
| 8.5 | -2.05 | -1.88 | -1.89 | 0.09 | 1.92 | 2.25 | 2.16 | 0.17 | 0.681 | 1.549 | 133.48 | 48.1 |
| 8.6 | -1.96 | -1.88 | -1.85 | 0.08 | 1.85 | 2.16 | 2.08 | 0.17 | 0.664 | 1.529 | 133.26 | 48.2 |
| 8.7 | -1.88 | -1.88 | -1.81 | 0.07 | 1.78 | 2.07 | 1.99 | 0.18 | 0.646 | 1.509 | 133.05 | 48.4 |
| 8.8 | -1.82 | -1.88 | -1.77 | 0.04 | 1.74 | 1.97 | 1.92 | 0.19 | 0.629 | 1.490 | 132.86 | 48.5 |
| 8.9 | -1.79 | -1.86 | -1.73 | 0.01 | 1.71 | 1.86 | 1.85 | 0.19 | 0.613 | 1.473 | 132.86 | 48.8 |
| 9.0 | -1.78 | -1.84 | -1.71 | -0.02 | 1.65 | 1.74 | 1.80 | 0.18 | 0.593 | 1.459 | 133.07 | 49.3 |
| 9.1 | -1.79 | -1.79 | -1.71 | -0.05 | 1.56 | 1.63 | 1.73 | 0.16 | 0.568 | 1.444 | 133.21 | 50.1 |
| 9.2 | -1.77 | -1.74 | -1.71 | -0.07 | 1.44 | 1.53 | 1.64 | 0.13 | 0.539 | 1.425 | 132.87 | 51.1 |
| 9.3 | -1.71 | -1.70 | -1.69 | -0.07 | 1.32 | 1.44 | 1.53 | 0.10 | 0.510 | 1.399 | 131.90 | 51.9 |
| 9.4 | -1.63 | -1.65 | -1.65 | -0.06 | 1.22 | 1.34 | 1.42 | 0.08 | 0.484 | 1.370 | 130.49 | 52.6 |
| 9.5 | -1.55 | -1.59 | -1.59 | -0.06 | 1.14 | 1.25 | 1.32 | 0.07 | 0.462 | 1.337 | 128.76 | 53.0 |
| 9.6 | -1.47 | -1.52 | -1.52 | -0.06 | 1.07 | 1.16 | 1.23 | 0.05 | 0.443 | 1.303 | 126.75 | 53.2 |
| 9.7 | -1.38 | -1.43 | -1.45 | -0.05 | 1.01 | 1.09 | 1.16 | 0.03 | 0.429 | 1.267 | 124.60 | 53.0 |
| 9.8 | -1.30 | -1.35 | -1.39 | -0.03 | 0.97 | 1.05 | 1.10 | 0.02 | 0.421 | 1.234 | 122.58 | 52.5 |
| 9.9 | -1.22 | -1.29 | -1.33 | -0.02 | 0.93 | 1.02 | 1.04 | 0.02 | 0.415 | 1.205 | 120.89 | 52.0 |
| 10.0 | -1.14 | -1.26 | -1.27 | -0.01 | 0.92 | 0.98 | 0.99 | 0.02 | 0.409 | 1.180 | 119.55 | 51.5 |
| 10.1 | -1.09 | -1.22 | -1.21 | -0.01 | 0.92 | 0.93 | 0.94 | 0.02 | 0.401 | 1.156 | 118.38 | 51.3 |
| 10.2 | -1.06 | -1.18 | -1.15 | -0.01 | 0.91 | 0.87 | 0.89 | 0.01 | 0.392 | 1.134 | 117.19 | 51.3 |
| 10.5 | -0.99 | -1.00 | -1.00 | 0.01 | 0.80 | 0.72 | 0.78 | 0.02 | 0.363 | 1.061 | 112.88 | 51.4 |
| 11.0 | -0.79 | -0.73 | -0.79 | 0.02 | 0.59 | 0.58 | 0.64 | 0.05 | 0.322 | 0.934 | 104.11 | 50.9 |
| 11.5 | -0.56 | -0.54 | -0.60 | 0.00 | 0.47 | 0.50 | 0.49 | 0.05 | 0.300 | 0.810 | 94.45 | 49.0 |
| 12.0 | -0.38 | -0.37 | -0.40 | -0.02 | 0.37 | 0.43 | 0.37 | 0.04 | 0.285 | 0.682 | 82.94 | 46.3 |
| 12.5 | -0.21 | -0.23 | -0.20 | -0.01 | 0.32 | 0.35 | 0.29 | 0.03 | 0.295 | 0.547 | 69.31 | 40.5 |
| 13.0 | -0.08 | -0.11 | -0.06 | -0.02 | 0.25 | 0.27 | 0.27 | 0.02 | 0.309 | 0.427 | 56.27 | 34.7 |
| 13.5 | 0.07 | 0.03 | 0.06 | -0.02 | 0.21 | 0.21 | 0.22 | 0.01 | 0.369 | 0.292 | 39.92 | 24.7 |
| 14.0 | 0.19 | 0.16 | 0.17 | -0.01 | 0.18 | 0.18 | 0.19 | 0.00 | 0.462 | 0.198 | 28.10 | 15.1 |
| 14.5 | 0.30 | 0.27 | 0.28 | -0.01 | 0.16 | 0.17 | 0.16 | 0.01 | 0.551 | 0.148 | 21.77 | 9.2 |
| 15.0 | 0.38 | 0.36 | 0.37 | -0.01 | 0.15 | 0.14 | 0.14 | 0.01 | 0.619 | 0.115 | 17.48 | 6.0 |
| 15.5 | 0.47 | 0.45 | 0.46 | -0.01 | 0.13 | 0.13 | 0.12 | 0.00 | 0.684 | 0.093 | 14.66 | 3.8 |
| 16.0 | 0.54 | 0.52 | 0.55 | -0.01 | 0.12 | 0.13 | 0.12 | 0.00 | 0.737 | 0.083 | 13.51 | 2.5 |
| 16.5 | 0.61 | 0.59 | 0.61 | -0.01 | 0.11 | 0.11 | 0.12 | 0.00 | 0.780 | 0.071 | 11.91 | 1.7 |
| 17.0 | 0.67 | 0.66 | 0.67 | -0.01 | 0.10 | 0.10 | 0.10 | 0.00 | 0.820 | 0.062 | 10.67 | 1.1 |
| 17.5 | 0.74 | 0.73 | 0.73 | -0.01 | 0.09 | 0.09 | 0.09 | 0.00 | 0.858 | 0.052 | 9.18 | 0.7 |
| 18.0 | 0.81 | 0.79 | 0.80 | -0.01 | 0.08 | 0.08 | 0.08 | 0.00 | 0.895 | 0.045 | 8.26 | 0.4 |
| 18.5 | 0.87 | 0.85 | 0.87 | -0.01 | 0.08 | 0.08 | 0.08 | 0.00 | 0.930 | 0.041 | 7.71 | 0.2 |
| 19.0 | 0.93 | 0.92 | 0.93 | -0.01 | 0.07 | 0.07 | 0.07 | 0.00 | 0.962 | 0.038 | 7.22 | 0.1 |
| 19.5 | 0.99 | 0.97 | 0.99 | -0.01 | 0.07 | 0.07 | 0.07 | 0.00 | 0.993 | 0.035 | 6.95 | 0.0 |

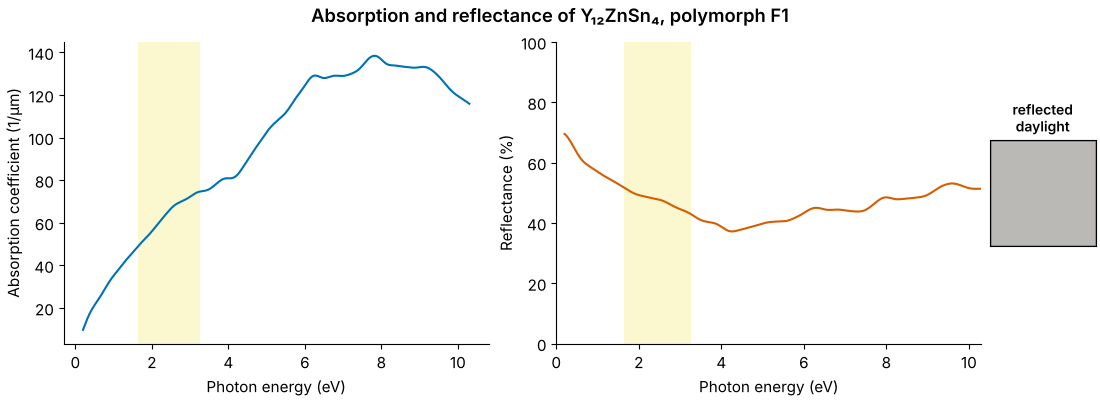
Ordering F1-1 (C2/m). The absorption coefficient of the mean permittivity (left), and the reflectance face on as a mean over polarisations, smoothed by 0.05 eV (middle). Yellow marks the visible range. The square is the colour of reflected daylight.

Reflected daylight has the CIELAB coordinates L* 75, a* 0, b* 2, which is light grey.

#### Energy loss and films

A fast electron loses energy in proportion to −Im(1/ε), which peaks at a plasmon, where ε₁ passes through zero. A peak at which ε₁ stays far from zero comes from transitions between bands, and the main plasmon can lie above the range shown. Local fields, which are left out, move such peaks.

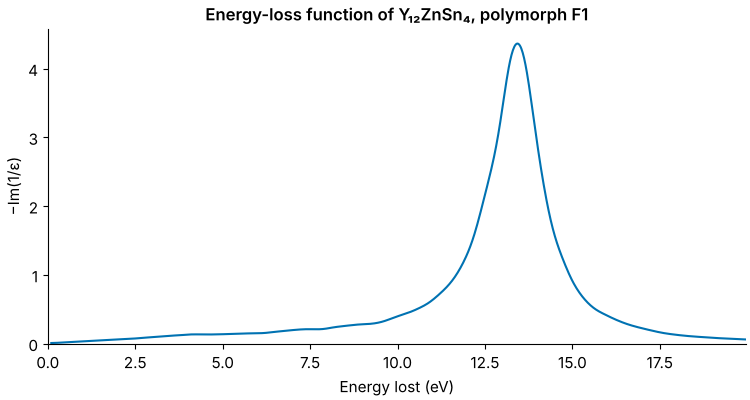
Ordering F1-1 (C2/m). The loss function of the mean permittivity, as fast electrons would see it at small angles, smoothed by 0.1 eV.

| Peak (eV) | −Im(1/ε) | ε₁ there | ε₂ there |
| --- | --- | --- | --- |
| 13.42 | 4.36 | 0.03 | 0.22 |

A free-standing film of thickness d passes the share |(1 − r²) e^(iδ) / (1 − r² e^(2iδ))|² of the light, with r = (√ε − 1)/(√ε + 1) and δ = 2π √ε d/λ. The table gives it in %, for the mean permittivity.

| Wavelength (nm) | 5 nm | 20 nm | 50 nm |
| --- | --- | --- | --- |
| 193 | 49.3 | 8.0 | 0.2 |
| 248 | 46.3 | 9.6 | 0.5 |
| 355 | 51.9 | 14.1 | 1.7 |
| 405 | 50.8 | 13.6 | 1.7 |
| 486 | 49.1 | 13.0 | 1.9 |
| 589 | 49.4 | 13.6 | 2.6 |
| 656 | 50.2 | 14.2 | 3.0 |
| 1064 | 52.1 | 15.6 | 4.2 |
| 1550 | 54.0 | 16.8 | 4.9 |
| 2500 | 58.0 | 19.5 | 6.0 |

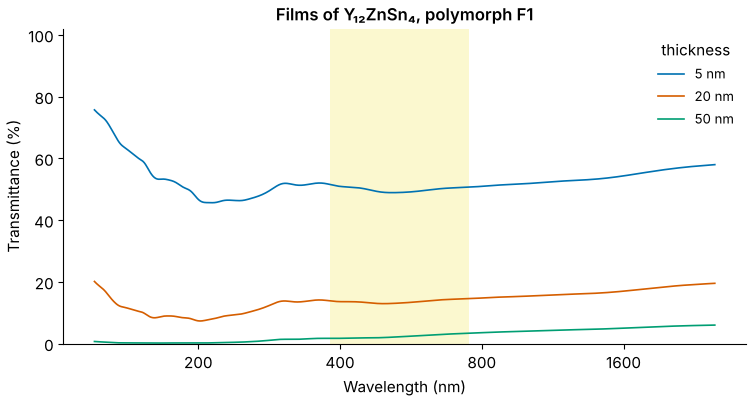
Ordering F1-1 (C2/m). The transmittance of free-standing films of fine grains. Yellow marks the visible range.

#### Error bars

Each value was found again on each mesh alone. Its error bar is their standard deviation. The meshes are close to each other, so that covers only part of the sampling's error, and not the smearing, the functional or the assumed damping. Every mesh has the carriers' plasma energies, whose own error is left out.

|  | Value | 6×5×5 | 6×6×6 | 7×6×6 | ± |
| --- | --- | --- | --- | --- | --- |
| Reflectance at 193 nm (%) | 44.8 | 44.7 | 44.8 | 44.8 | 0.1 |
| Reflectance at 450 nm (%) | 46.2 | 46.2 | 46.2 | 46.2 | 0.0 |
| Reflectance at 589 nm (%) | 48.9 | 48.9 | 48.9 | 48.9 | 0.0 |
| Reflectance at 1550 nm (%) | 58.8 | 58.7 | 58.9 | 58.8 | 0.1 |

### Ordering F1-3 (C2)

#### Set-up

The cell has 34 atoms, and these vectors in Å, which fix the axes x, y and z and all fractional coordinates: a₁ = (9.2091, 0.0084, 0.0084); a₂ = (-4.0811, 8.2562, -0.0082); a₃ = (-4.3890, -2.9977, 12.8357). The ground state is that of r²SCAN+rVV10 in VASP, at 600 eV on a 5×4×3 mesh, with 400 valence electrons.

```
       N       E                     dE             d eps       ncg     rms          rms(c)
DAV:   1    -0.711245913314E+03   -0.71125E+03   -0.95591E+00 24688   0.158E+01    0.517E+00
DAV:   2    -0.711227857340E+03    0.18056E-01   -0.21945E+00 28192   0.132E+01    0.529E+00
DAV:   3    -0.711183909231E+03    0.43948E-01   -0.66003E-01 28744   0.601E+00    0.456E+00
DAV:   4    -0.711202789318E+03   -0.18880E-01   -0.19273E-01 28768   0.275E+00    0.457E+00
DAV:   5    -0.711209488867E+03   -0.66995E-02   -0.65439E-02 28768   0.170E+00    0.438E+00
DAV:   6    -0.711220532084E+03   -0.11043E-01   -0.79085E-02 27032   0.273E+00    0.801E-01
DAV:   7    -0.711217929034E+03    0.26031E-02   -0.46833E-02 27816   0.183E+00    0.124E+00
DAV:   8    -0.711219049127E+03   -0.11201E-02   -0.13582E-02 28624   0.773E-01    0.867E-01
DAV:   9    -0.711219333209E+03   -0.28408E-03   -0.47657E-03 28768   0.411E-01    0.755E-01
DAV:  10    -0.711219327039E+03    0.61706E-05   -0.27972E-03 21704   0.434E-01    0.397E-01
DAV:  11    -0.711219419089E+03   -0.92050E-04   -0.26775E-03 26656   0.435E-01    0.185E-01
DAV:  12    -0.711219510764E+03   -0.91676E-04   -0.98046E-04 28400   0.218E-01    0.117E-01
DAV:  13    -0.711219548278E+03   -0.37514E-04   -0.41009E-04 14224   0.996E-02    0.961E-02
DAV:  14    -0.711219556455E+03   -0.81773E-05   -0.25892E-04 13440   0.969E-02    0.493E-02
DAV:  15    -0.711219557323E+03   -0.86772E-06   -0.14823E-04 11968   0.107E-01    0.160E-02
DAV:  16    -0.711219570163E+03   -0.12840E-04   -0.94672E-05 11800   0.592E-02    0.211E-02
DAV:  17    -0.711219574907E+03   -0.47442E-05   -0.57057E-05 11392   0.649E-02
   1 F= -.71121957E+03 E0= -.71115695E+03  d E =-.125257E+00
```

Its density was then held while many empty bands were found on other meshes. ε₂ is the sum of the squared dipoles of all the vertical transitions at each energy, broadened by Gaussians of 0.2 eV, and ε₁ follows from it by the Kramers–Kronig relation. This treats electrons and holes as independent, so it has no excitons, no local fields and no transitions that need a phonon. These are the optical run's main settings.

```
ENCUT = 600
NBANDS = 474
ISMEAR = 0
SIGMA = 0.2
METAGGA = R2SCAN
LUSE_VDW = True
BPARAM = 11.95
CPARAM = 0.0093
ICHARG = 11
LOPTICS = True
OMEGAMAX = 120
NEDOS = 12001
CSHIFT = 0.01
```

#### Convergence

Bands cross the Fermi level, so there is no gap, and the free electrons screen light with a plasma energy ωp, which their velocities at the Fermi level set. The run has no spin. Magnetic order or a larger cell, which it doesn't allow, could open a gap. A run is complete up to its top band's lowest level, measured from the Fermi level, and VASP rounds the number of bands up to suit its processors.

On the 3×3×2 mesh VASP gives this tensor of ωp², in eV²:

```
 plasma frequency squared (from intraband transitions)
       0.672      -0.137       0.043
      -0.137       0.614      -0.056
       0.043      -0.056       0.440
```

On the 4×3×2 mesh VASP gives this tensor of ωp², in eV²:

```
 plasma frequency squared (from intraband transitions)
       0.613      -0.048       0.028
      -0.048       0.734       0.015
       0.028       0.015       0.454
```

On the 4×4×2 mesh VASP gives this tensor of ωp², in eV²:

```
 plasma frequency squared (from intraband transitions)
       0.600      -0.024      -0.025
      -0.024       0.525      -0.052
      -0.025      -0.052       0.391
```

| Mesh | Distinct points | Bands | Complete to (eV) | ωp² along x (eV²) | Along y | Along z |
| --- | --- | --- | --- | --- | --- | --- |
| 3×3×2 | 10 | 480 | 18.49 | 0.67 | 0.61 | 0.44 |
| 4×3×2 | 14 | 480 | 18.47 | 0.61 | 0.73 | 0.45 |
| 4×4×2 | 20 | 480 | 18.49 | 0.60 | 0.53 | 0.39 |

A metal's sums are rough, so the meshes are averaged. The free electrons add −ωp² / (ω (ω + iγ)) to the tensor, with an assumed damping γ of 0.1 eV. VASP's mean ωp² is 0.560 eV², whose root is 0.75 eV.

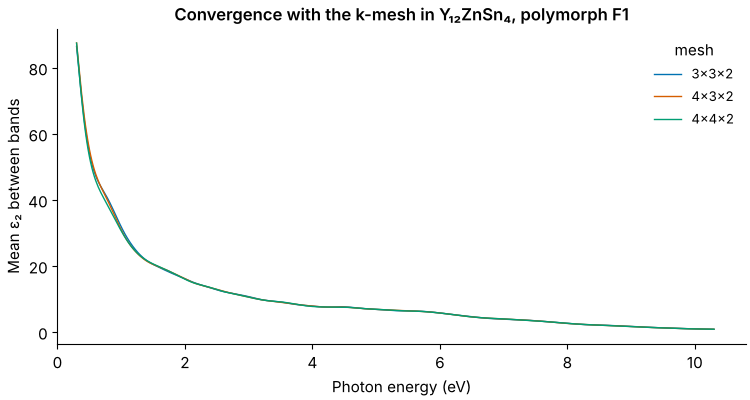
Ordering F1-3 (C2). The mean ε₂ of transitions between bands on each k-mesh, as calculated, with no shift and no further smoothing.

#### The spectrum

 These are rows of VASP's imaginary part, every 0.1 eV and then every 0.5, on the 4×4×2 mesh, which has only the transitions between bands.

```
  frequency dependent IMAGINARY DIELECTRIC FUNCTION (independent particle, no local field effects) density-density
     E(ev)      X         Y         Z
    0.100000   74.554135   83.566492   71.666787
    0.200000   99.070277  113.460196   93.372966
    0.300000   85.582589  100.009443   76.859786
    0.400000   66.662588   78.151206   55.553111
    0.500000   54.032148   62.986224   42.667597
    0.600000   46.381408   54.290792   36.908069
    0.700000   41.279960   48.825765   34.374702
    0.800000   37.269942   44.078783   32.375421
    0.900000   33.589091   39.108744   30.087227
    1.000000   29.978430   34.163869   27.825693
    1.100000   26.671361   29.813478   25.970571
    1.200000   24.068794   26.319775   24.529149
    1.300000   22.201498   23.552015   23.447368
    1.400000   20.834072   21.376939   22.767679
    1.500000   19.809582   19.802769   22.271674
    1.600000   19.014599   18.710243   21.547020
    1.700000   18.349188   17.844169   20.479502
    1.800000   17.684535   17.043043   19.209495
    1.900000   16.848174   16.255942   17.896148
    2.000000   15.847033   15.470531   16.714334
    2.100000   14.950594   14.747289   15.764480
    2.200000   14.387646   14.177338   15.002614
    2.300000   14.059679   13.739839   14.268994
    2.400000   13.690612   13.315512   13.420983
    2.500000   13.177495   12.849007   12.541528
    2.600000   12.634854   12.410619   11.826386
    2.700000   12.167128   12.055619   11.304694
    2.800000   11.722035   11.703553   10.909940
    2.900000   11.207567   11.231502   10.622406
    3.000000   10.685600   10.659161   10.376144
    3.100000   10.263170   10.125727   10.064860
    3.200000    9.943136    9.711700    9.693906
    3.300000    9.722909    9.420412    9.369220
    3.400000    9.576332    9.216225    9.170647
    3.500000    9.376698    9.011454    9.062443
    3.600000    9.037289    8.731392    8.917387
    3.700000    8.620084    8.374804    8.684280
    3.800000    8.242623    8.002414    8.424614
    3.900000    7.963810    7.690931    8.185155
    4.000000    7.796493    7.475323    7.978352
    4.100000    7.725212    7.351851    7.834033
    4.200000    7.688930    7.298505    7.774993
    4.300000    7.649881    7.277053    7.785270
    4.400000    7.613274    7.262774    7.815653
    4.500000    7.548656    7.237264    7.808368
    4.600000    7.412789    7.147109    7.741285
    4.700000    7.224134    6.983410    7.633243
    4.800000    7.034677    6.832595    7.504093
    4.900000    6.873686    6.754682    7.353234
    5.000000    6.738454    6.715362    7.207258
    5.100000    6.607010    6.646053    7.121007
    5.200000    6.461180    6.529999    7.066049
    5.300000    6.312716    6.425388    6.958368
    5.400000    6.215620    6.376045    6.811993
    5.500000    6.200291    6.350091    6.700119
    5.600000    6.186620    6.293612    6.632221
    5.700000    6.062236    6.181117    6.588968
    5.800000    5.824852    6.009257    6.576117
    5.900000    5.542133    5.771573    6.585982
    6.000000    5.256318    5.478999    6.576000
    6.100000    4.988268    5.186194    6.482621
    6.200000    4.746240    4.931875    6.253368
    6.300000    4.535536    4.699723    5.907069
    6.400000    4.375555    4.472645    5.537990
    6.500000    4.279170    4.263243    5.217168
    6.600000    4.236859    4.093019    4.929430
    6.700000    4.220546    3.981874    4.645096
    6.800000    4.197593    3.931487    4.386484
    6.900000    4.150792    3.906731    4.178675
    7.000000    4.076838    3.863669    4.006646
    7.100000    3.974556    3.791769    3.849778
    7.200000    3.849341    3.700749    3.706967
    7.300000    3.721485    3.594277    3.586748
    7.400000    3.605349    3.482815    3.472151
    7.500000    3.486901    3.383614    3.331927
    7.600000    3.340230    3.289176    3.175709
    7.700000    3.161248    3.166307    3.023651
    7.800000    2.970607    2.997873    2.861697
    7.900000    2.797268    2.812721    2.684048
    8.000000    2.662714    2.659539    2.513204
    8.100000    2.557114    2.549139    2.360554
    8.200000    2.455925    2.456511    2.219203
    8.300000    2.357922    2.369456    2.088645
    8.400000    2.277285    2.295569    1.971965
    8.500000    2.216009    2.240489    1.868166
    8.600000    2.159215    2.191988    1.775777
    8.700000    2.088511    2.123118    1.687405
    8.800000    1.997801    2.020805    1.597583
    8.900000    1.894560    1.894679    1.516390
    9.000000    1.788263    1.761072    1.455452
    9.100000    1.683232    1.633185    1.408397
    9.200000    1.579113    1.518708    1.360010
    9.300000    1.480178    1.422990    1.307854
    9.400000    1.396225    1.346856    1.256353
    9.500000    1.325254    1.279046    1.198826
    9.600000    1.253719    1.208517    1.130256
    9.700000    1.176531    1.137610    1.061975
    9.800000    1.102259    1.070541    1.005744
    9.900000    1.043849    1.007152    0.962871
   10.000000    1.002983    0.949964    0.930616
   10.100000    0.967170    0.901726    0.904038
   10.200000    0.928052    0.860588    0.876035
   10.300000    0.887675    0.824582    0.841699
   10.500000    0.811295    0.768084    0.770044
   11.000000    0.646581    0.623461    0.604807
   11.500000    0.513859    0.505594    0.444257
   12.000000    0.407464    0.421533    0.357488
   12.500000    0.327888    0.334209    0.291579
   13.000000    0.272156    0.268909    0.237760
   13.500000    0.222943    0.218257    0.208684
   14.000000    0.189388    0.179484    0.174197
   14.500000    0.160011    0.158193    0.160819
   15.000000    0.137741    0.132676    0.138760
   15.500000    0.125816    0.122217    0.126573
   16.000000    0.113977    0.113211    0.113318
   16.500000    0.107099    0.106613    0.106317
   17.000000    0.098087    0.096041    0.096044
   17.500000    0.086153    0.083083    0.082041
   18.000000    0.075790    0.075016    0.071204
```

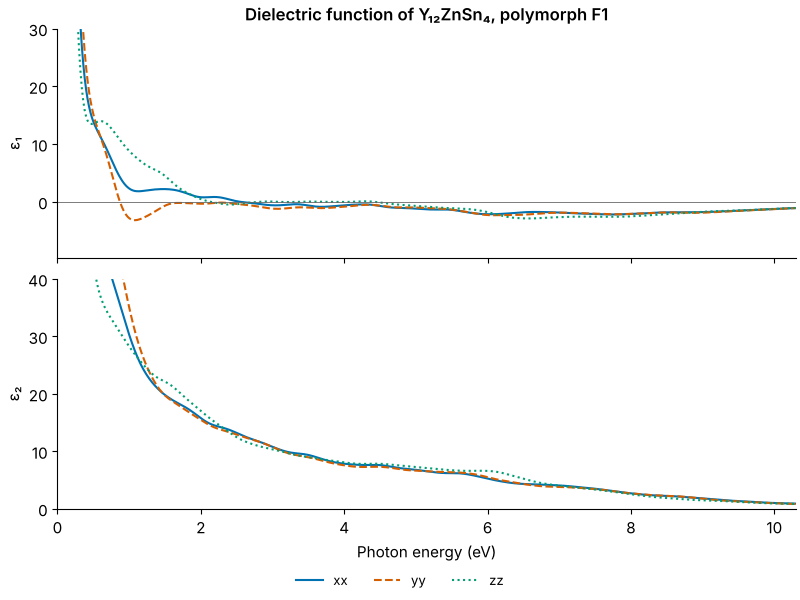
Ordering F1-3 (C2). The real (top) and imaginary (bottom) diagonal parts of the dielectric tensor from independent transitions in r²SCAN+rVV10, with the free electrons' term. It is drawn from 0.1 eV, with the scales cut.

The table gives the tensor that results, in the axes above, each value as a mean over 0.02 eV. The complex index is n + ik = √ε, the absorption coefficient is α = 4πk/λ, and the reflectance face on is |(√ε − 1)/(√ε + 1)|². In the table n, k and α are those of the mean of the tensor's diagonal, and R is the mean over its three principal polarisations.

| Energy (eV) | ε₁ xx | ε₁ yy | ε₁ zz | ε₂ xx | ε₂ yy | ε₂ zz | n | k | α (1/µm) | R (%) |
| --- | --- | --- | --- | --- | --- | --- | --- | --- | --- | --- |
| 0.2 | 71.07 | 85.42 | 62.90 | 103.56 | 114.93 | 97.59 | 10.035 | 5.250 | 10.64 | 73.1 |
| 0.3 | 35.24 | 43.75 | 26.79 | 87.74 | 101.39 | 77.92 | 8.093 | 5.499 | 16.72 | 71.3 |
| 0.4 | 19.43 | 23.25 | 14.75 | 68.33 | 81.06 | 55.91 | 6.716 | 5.095 | 20.65 | 68.4 |
| 0.5 | 13.91 | 15.22 | 13.55 | 55.20 | 66.19 | 42.97 | 5.951 | 4.603 | 23.33 | 65.4 |
| 0.6 | 11.28 | 11.26 | 13.97 | 47.49 | 57.31 | 36.98 | 5.521 | 4.280 | 26.03 | 63.4 |
| 0.7 | 8.76 | 7.43 | 13.41 | 42.62 | 51.86 | 34.12 | 5.189 | 4.130 | 29.30 | 62.2 |
| 0.8 | 6.00 | 2.91 | 11.93 | 38.50 | 46.92 | 32.11 | 4.834 | 4.052 | 32.86 | 61.4 |
| 0.9 | 3.69 | -0.91 | 10.26 | 34.34 | 41.08 | 30.16 | 4.461 | 3.944 | 35.98 | 60.6 |
| 1.0 | 2.31 | -2.83 | 8.82 | 30.32 | 35.08 | 28.27 | 4.130 | 3.780 | 38.31 | 59.4 |
| 1.1 | 1.83 | -3.17 | 7.65 | 26.87 | 30.04 | 26.57 | 3.874 | 3.592 | 40.05 | 57.9 |
| 1.2 | 1.89 | -2.77 | 6.66 | 24.23 | 26.21 | 25.05 | 3.686 | 3.414 | 41.53 | 56.4 |
| 1.3 | 2.06 | -2.13 | 5.92 | 22.33 | 23.34 | 23.72 | 3.547 | 3.261 | 42.96 | 55.0 |
| 1.4 | 2.17 | -1.38 | 5.32 | 20.90 | 21.19 | 22.78 | 3.446 | 3.137 | 44.52 | 53.7 |
| 1.5 | 2.20 | -0.68 | 4.49 | 19.81 | 19.72 | 22.13 | 3.365 | 3.054 | 46.43 | 52.8 |
| 1.6 | 2.11 | -0.28 | 3.38 | 18.96 | 18.75 | 21.35 | 3.279 | 3.002 | 48.68 | 52.1 |
| 1.7 | 1.87 | -0.20 | 2.36 | 18.25 | 17.91 | 20.28 | 3.179 | 2.960 | 51.00 | 51.6 |
| 1.8 | 1.47 | -0.23 | 1.60 | 17.56 | 17.07 | 19.15 | 3.074 | 2.916 | 53.20 | 51.1 |
| 1.9 | 1.03 | -0.29 | 0.99 | 16.71 | 16.26 | 18.08 | 2.967 | 2.868 | 55.23 | 50.5 |
| 2.0 | 0.79 | -0.34 | 0.47 | 15.77 | 15.47 | 17.03 | 2.864 | 2.810 | 56.95 | 49.8 |
| 2.1 | 0.79 | -0.31 | 0.10 | 14.97 | 14.71 | 16.00 | 2.777 | 2.742 | 58.36 | 49.0 |
| 2.2 | 0.83 | -0.19 | -0.16 | 14.47 | 14.11 | 15.05 | 2.711 | 2.682 | 59.80 | 48.3 |
| 2.3 | 0.69 | -0.14 | -0.37 | 14.13 | 13.69 | 14.17 | 2.651 | 2.640 | 61.53 | 47.8 |
| 2.4 | 0.39 | -0.24 | -0.48 | 13.73 | 13.32 | 13.27 | 2.582 | 2.603 | 63.32 | 47.3 |
| 2.5 | 0.10 | -0.38 | -0.43 | 13.20 | 12.90 | 12.45 | 2.511 | 2.558 | 64.82 | 46.8 |
| 2.6 | -0.08 | -0.50 | -0.26 | 12.65 | 12.49 | 11.81 | 2.453 | 2.510 | 66.14 | 46.2 |
| 2.7 | -0.20 | -0.64 | -0.13 | 12.17 | 12.11 | 11.33 | 2.403 | 2.469 | 67.58 | 45.6 |
| 2.8 | -0.35 | -0.83 | -0.03 | 11.74 | 11.72 | 10.94 | 2.353 | 2.437 | 69.16 | 45.2 |
| 2.9 | -0.51 | -1.04 | 0.05 | 11.28 | 11.28 | 10.62 | 2.299 | 2.405 | 70.70 | 44.8 |
| 3.0 | -0.61 | -1.19 | 0.04 | 10.78 | 10.75 | 10.36 | 2.243 | 2.369 | 72.05 | 44.4 |
| 3.1 | -0.60 | -1.22 | -0.02 | 10.30 | 10.21 | 10.06 | 2.190 | 2.326 | 73.08 | 43.8 |
| 3.2 | -0.52 | -1.13 | -0.05 | 9.92 | 9.74 | 9.73 | 2.150 | 2.278 | 73.88 | 43.1 |
| 3.3 | -0.43 | -1.01 | -0.02 | 9.69 | 9.41 | 9.42 | 2.125 | 2.237 | 74.81 | 42.5 |
| 3.4 | -0.47 | -0.96 | 0.03 | 9.56 | 9.20 | 9.17 | 2.104 | 2.213 | 76.25 | 42.1 |
| 3.5 | -0.65 | -1.01 | 0.04 | 9.36 | 8.98 | 8.99 | 2.072 | 2.199 | 77.99 | 42.0 |
| 3.6 | -0.82 | -1.08 | 0.01 | 9.02 | 8.68 | 8.80 | 2.028 | 2.178 | 79.47 | 41.7 |
| 3.7 | -0.87 | -1.10 | -0.01 | 8.62 | 8.35 | 8.59 | 1.986 | 2.145 | 80.45 | 41.3 |
| 3.8 | -0.81 | -1.04 | -0.01 | 8.27 | 8.03 | 8.41 | 1.954 | 2.107 | 81.16 | 40.7 |
| 3.9 | -0.70 | -0.95 | -0.02 | 8.01 | 7.77 | 8.25 | 1.933 | 2.072 | 81.91 | 40.1 |
| 4.0 | -0.60 | -0.85 | -0.03 | 7.84 | 7.56 | 8.08 | 1.916 | 2.042 | 82.78 | 39.6 |
| 4.1 | -0.52 | -0.74 | 0.00 | 7.72 | 7.38 | 7.92 | 1.905 | 2.014 | 83.67 | 39.1 |
| 4.2 | -0.47 | -0.62 | 0.06 | 7.64 | 7.28 | 7.82 | 1.903 | 1.992 | 84.78 | 38.6 |
| 4.3 | -0.46 | -0.53 | 0.08 | 7.62 | 7.27 | 7.81 | 1.907 | 1.984 | 86.49 | 38.5 |
| 4.4 | -0.54 | -0.55 | 0.02 | 7.64 | 7.30 | 7.83 | 1.903 | 1.994 | 88.95 | 38.7 |
| 4.5 | -0.72 | -0.67 | -0.13 | 7.59 | 7.30 | 7.82 | 1.882 | 2.012 | 91.76 | 39.1 |
| 4.6 | -0.92 | -0.83 | -0.30 | 7.43 | 7.21 | 7.74 | 1.845 | 2.021 | 94.24 | 39.4 |
| 4.7 | -1.03 | -0.96 | -0.43 | 7.21 | 7.02 | 7.61 | 1.806 | 2.016 | 96.03 | 39.5 |
| 4.8 | -1.07 | -0.99 | -0.53 | 7.03 | 6.83 | 7.48 | 1.775 | 2.004 | 97.48 | 39.4 |
| 4.9 | -1.11 | -0.98 | -0.63 | 6.90 | 6.71 | 7.36 | 1.752 | 1.995 | 99.05 | 39.4 |
| 5.0 | -1.20 | -1.00 | -0.72 | 6.78 | 6.63 | 7.23 | 1.729 | 1.990 | 100.84 | 39.4 |
| 5.1 | -1.28 | -1.05 | -0.79 | 6.62 | 6.56 | 7.13 | 1.704 | 1.986 | 102.66 | 39.5 |
| 5.2 | -1.34 | -1.10 | -0.89 | 6.45 | 6.48 | 7.03 | 1.679 | 1.982 | 104.44 | 39.6 |
| 5.3 | -1.35 | -1.15 | -0.99 | 6.29 | 6.42 | 6.92 | 1.656 | 1.976 | 106.14 | 39.6 |
| 5.4 | -1.34 | -1.23 | -1.06 | 6.21 | 6.39 | 6.80 | 1.638 | 1.973 | 108.00 | 39.7 |
| 5.5 | -1.40 | -1.36 | -1.12 | 6.20 | 6.36 | 6.70 | 1.622 | 1.980 | 110.36 | 39.9 |
| 5.6 | -1.57 | -1.53 | -1.17 | 6.17 | 6.31 | 6.63 | 1.597 | 1.994 | 113.17 | 40.4 |
| 5.7 | -1.79 | -1.74 | -1.24 | 6.03 | 6.20 | 6.60 | 1.563 | 2.008 | 116.03 | 41.1 |
| 5.8 | -1.98 | -1.96 | -1.35 | 5.81 | 6.04 | 6.60 | 1.522 | 2.020 | 118.73 | 41.8 |
| 5.9 | -2.10 | -2.17 | -1.53 | 5.54 | 5.80 | 6.62 | 1.476 | 2.027 | 121.24 | 42.5 |
| 6.0 | -2.16 | -2.30 | -1.79 | 5.25 | 5.49 | 6.59 | 1.424 | 2.028 | 123.31 | 43.2 |
| 6.1 | -2.15 | -2.33 | -2.11 | 4.98 | 5.18 | 6.47 | 1.372 | 2.020 | 124.87 | 43.6 |
| 6.2 | -2.09 | -2.31 | -2.43 | 4.74 | 4.93 | 6.24 | 1.322 | 2.006 | 126.08 | 43.9 |
| 6.3 | -2.01 | -2.30 | -2.67 | 4.55 | 4.72 | 5.91 | 1.273 | 1.987 | 126.90 | 44.1 |
| 6.4 | -1.91 | -2.29 | -2.81 | 4.40 | 4.51 | 5.55 | 1.229 | 1.961 | 127.23 | 44.1 |
| 6.5 | -1.82 | -2.24 | -2.88 | 4.31 | 4.30 | 5.21 | 1.192 | 1.932 | 127.31 | 44.0 |
| 6.6 | -1.77 | -2.16 | -2.89 | 4.27 | 4.12 | 4.89 | 1.162 | 1.904 | 127.34 | 43.8 |
| 6.7 | -1.76 | -2.07 | -2.85 | 4.23 | 3.98 | 4.59 | 1.137 | 1.876 | 127.40 | 43.6 |
| 6.8 | -1.78 | -1.98 | -2.78 | 4.18 | 3.89 | 4.36 | 1.118 | 1.852 | 127.62 | 43.4 |
| 6.9 | -1.82 | -1.91 | -2.71 | 4.12 | 3.83 | 4.17 | 1.102 | 1.833 | 128.22 | 43.3 |
| 7.0 | -1.86 | -1.89 | -2.66 | 4.05 | 3.79 | 4.01 | 1.085 | 1.821 | 129.20 | 43.3 |
| 7.1 | -1.93 | -1.90 | -2.62 | 3.97 | 3.75 | 3.86 | 1.065 | 1.812 | 130.41 | 43.5 |
| 7.2 | -1.99 | -1.93 | -2.59 | 3.86 | 3.70 | 3.74 | 1.042 | 1.805 | 131.71 | 43.9 |
| 7.3 | -2.04 | -1.98 | -2.58 | 3.73 | 3.62 | 3.62 | 1.017 | 1.798 | 133.01 | 44.3 |
| 7.4 | -2.08 | -2.02 | -2.58 | 3.61 | 3.52 | 3.49 | 0.989 | 1.791 | 134.29 | 44.8 |
| 7.5 | -2.13 | -2.06 | -2.59 | 3.48 | 3.42 | 3.35 | 0.958 | 1.783 | 135.56 | 45.4 |
| 7.6 | -2.18 | -2.12 | -2.60 | 3.33 | 3.30 | 3.20 | 0.923 | 1.775 | 136.70 | 46.1 |
| 7.7 | -2.20 | -2.16 | -2.60 | 3.16 | 3.15 | 3.04 | 0.884 | 1.762 | 137.48 | 46.8 |
| 7.8 | -2.19 | -2.17 | -2.60 | 2.98 | 2.98 | 2.87 | 0.845 | 1.742 | 137.72 | 47.5 |
| 7.9 | -2.16 | -2.14 | -2.58 | 2.82 | 2.81 | 2.68 | 0.808 | 1.716 | 137.38 | 48.0 |
| 8.0 | -2.11 | -2.09 | -2.52 | 2.68 | 2.68 | 2.51 | 0.777 | 1.687 | 136.75 | 48.2 |
| 8.1 | -2.06 | -2.04 | -2.46 | 2.55 | 2.57 | 2.35 | 0.751 | 1.658 | 136.13 | 48.4 |
| 8.2 | -2.00 | -2.00 | -2.38 | 2.43 | 2.46 | 2.20 | 0.726 | 1.629 | 135.37 | 48.5 |
| 8.3 | -1.92 | -1.94 | -2.30 | 2.34 | 2.36 | 2.07 | 0.706 | 1.598 | 134.39 | 48.4 |
| 8.4 | -1.86 | -1.88 | -2.21 | 2.28 | 2.29 | 1.95 | 0.693 | 1.570 | 133.63 | 48.1 |
| 8.5 | -1.83 | -1.85 | -2.12 | 2.23 | 2.25 | 1.86 | 0.682 | 1.549 | 133.48 | 48.0 |
| 8.6 | -1.83 | -1.85 | -2.05 | 2.17 | 2.20 | 1.78 | 0.667 | 1.535 | 133.82 | 48.3 |
| 8.7 | -1.83 | -1.88 | -1.98 | 2.09 | 2.13 | 1.68 | 0.646 | 1.522 | 134.20 | 48.8 |
| 8.8 | -1.83 | -1.90 | -1.91 | 1.99 | 2.02 | 1.59 | 0.621 | 1.505 | 134.21 | 49.5 |
| 8.9 | -1.82 | -1.91 | -1.82 | 1.89 | 1.90 | 1.51 | 0.595 | 1.483 | 133.82 | 50.0 |
| 9.0 | -1.79 | -1.89 | -1.74 | 1.78 | 1.76 | 1.46 | 0.571 | 1.460 | 133.16 | 50.4 |
| 9.1 | -1.76 | -1.84 | -1.67 | 1.68 | 1.62 | 1.42 | 0.549 | 1.434 | 132.29 | 50.8 |
| 9.2 | -1.71 | -1.77 | -1.63 | 1.57 | 1.51 | 1.38 | 0.528 | 1.407 | 131.22 | 51.1 |
| 9.3 | -1.65 | -1.69 | -1.59 | 1.48 | 1.42 | 1.33 | 0.510 | 1.380 | 130.08 | 51.3 |
| 9.4 | -1.60 | -1.62 | -1.55 | 1.40 | 1.34 | 1.27 | 0.494 | 1.354 | 129.04 | 51.4 |
| 9.5 | -1.55 | -1.57 | -1.51 | 1.33 | 1.28 | 1.20 | 0.477 | 1.330 | 128.06 | 51.7 |
| 9.6 | -1.50 | -1.51 | -1.46 | 1.26 | 1.20 | 1.13 | 0.459 | 1.304 | 126.89 | 52.1 |
| 9.7 | -1.45 | -1.45 | -1.40 | 1.18 | 1.14 | 1.06 | 0.441 | 1.276 | 125.40 | 52.4 |
| 9.8 | -1.38 | -1.40 | -1.33 | 1.11 | 1.08 | 1.00 | 0.427 | 1.246 | 123.72 | 52.4 |
| 9.9 | -1.31 | -1.34 | -1.26 | 1.05 | 1.02 | 0.96 | 0.415 | 1.215 | 121.96 | 52.3 |
| 10.0 | -1.25 | -1.28 | -1.20 | 1.00 | 0.96 | 0.93 | 0.405 | 1.186 | 120.23 | 52.1 |
| 10.1 | -1.19 | -1.22 | -1.15 | 0.96 | 0.91 | 0.90 | 0.398 | 1.159 | 118.64 | 51.7 |
| 10.2 | -1.13 | -1.15 | -1.11 | 0.92 | 0.86 | 0.87 | 0.391 | 1.134 | 117.20 | 51.4 |
| 10.5 | -1.01 | -0.99 | -0.98 | 0.82 | 0.76 | 0.77 | 0.369 | 1.062 | 113.07 | 50.9 |
| 11.0 | -0.79 | -0.77 | -0.81 | 0.64 | 0.62 | 0.60 | 0.328 | 0.947 | 105.60 | 50.7 |
| 11.5 | -0.58 | -0.56 | -0.58 | 0.52 | 0.51 | 0.44 | 0.299 | 0.815 | 94.97 | 49.2 |
| 12.0 | -0.42 | -0.42 | -0.39 | 0.41 | 0.43 | 0.36 | 0.285 | 0.699 | 85.04 | 46.8 |
| 12.5 | -0.25 | -0.26 | -0.23 | 0.33 | 0.33 | 0.29 | 0.279 | 0.568 | 72.02 | 43.1 |
| 13.0 | -0.10 | -0.11 | -0.08 | 0.27 | 0.27 | 0.24 | 0.299 | 0.429 | 56.52 | 36.1 |
| 13.5 | 0.03 | 0.02 | 0.07 | 0.23 | 0.22 | 0.21 | 0.360 | 0.303 | 41.42 | 25.8 |
| 14.0 | 0.15 | 0.14 | 0.17 | 0.19 | 0.18 | 0.18 | 0.442 | 0.207 | 29.38 | 16.7 |
| 14.5 | 0.25 | 0.25 | 0.28 | 0.16 | 0.16 | 0.16 | 0.532 | 0.148 | 21.82 | 10.2 |
| 15.0 | 0.35 | 0.35 | 0.37 | 0.14 | 0.13 | 0.14 | 0.607 | 0.112 | 17.07 | 6.4 |
| 15.5 | 0.44 | 0.44 | 0.45 | 0.13 | 0.12 | 0.13 | 0.672 | 0.093 | 14.65 | 4.2 |
| 16.0 | 0.52 | 0.52 | 0.53 | 0.12 | 0.11 | 0.11 | 0.726 | 0.079 | 12.73 | 2.7 |
| 16.5 | 0.59 | 0.58 | 0.60 | 0.11 | 0.11 | 0.11 | 0.771 | 0.069 | 11.51 | 1.8 |
| 17.0 | 0.65 | 0.65 | 0.66 | 0.10 | 0.10 | 0.10 | 0.811 | 0.059 | 10.23 | 1.2 |
| 17.5 | 0.71 | 0.71 | 0.72 | 0.09 | 0.08 | 0.08 | 0.847 | 0.050 | 8.85 | 0.8 |
| 18.0 | 0.78 | 0.77 | 0.79 | 0.08 | 0.07 | 0.07 | 0.884 | 0.042 | 7.63 | 0.4 |

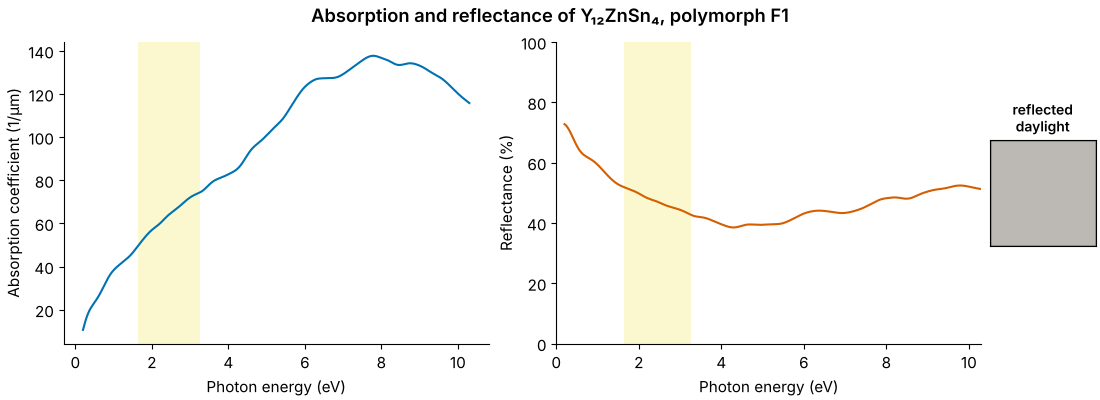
Ordering F1-3 (C2). The absorption coefficient of the mean permittivity (left), and the reflectance face on as a mean over polarisations, smoothed by 0.05 eV (middle). Yellow marks the visible range. The square is the colour of reflected daylight.

Reflected daylight has the CIELAB coordinates L* 75, a* 1, b* 3, which is light grey.

#### Energy loss and films

A fast electron loses energy in proportion to −Im(1/ε), which peaks at a plasmon, where ε₁ passes through zero. A peak at which ε₁ stays far from zero comes from transitions between bands, and the main plasmon can lie above the range shown. Local fields, which are left out, move such peaks.

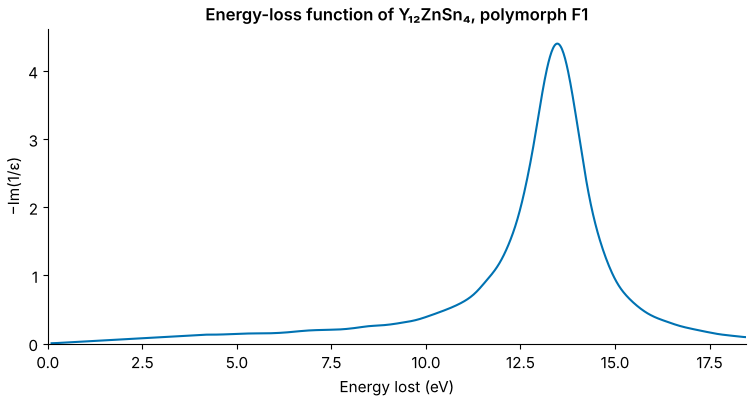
Ordering F1-3 (C2). The loss function of the mean permittivity, as fast electrons would see it at small angles, smoothed by 0.1 eV.

| Peak (eV) | −Im(1/ε) | ε₁ there | ε₂ there |
| --- | --- | --- | --- |
| 13.48 | 4.40 | 0.03 | 0.22 |

A free-standing film of thickness d passes the share |(1 − r²) e^(iδ) / (1 − r² e^(2iδ))|² of the light, with r = (√ε − 1)/(√ε + 1) and δ = 2π √ε d/λ. The table gives it in %, for the mean permittivity.

| Wavelength (nm) | 5 nm | 20 nm | 50 nm |
| --- | --- | --- | --- |
| 193 | 49.2 | 8.1 | 0.2 |
| 248 | 47.8 | 10.3 | 0.6 |
| 355 | 50.5 | 13.2 | 1.5 |
| 405 | 50.7 | 13.5 | 1.7 |
| 486 | 50.5 | 13.8 | 2.2 |
| 589 | 50.6 | 14.2 | 2.7 |
| 656 | 50.3 | 14.1 | 2.8 |
| 1064 | 52.2 | 15.5 | 3.9 |
| 1550 | 51.2 | 14.9 | 4.1 |
| 2500 | 54.9 | 17.3 | 5.1 |

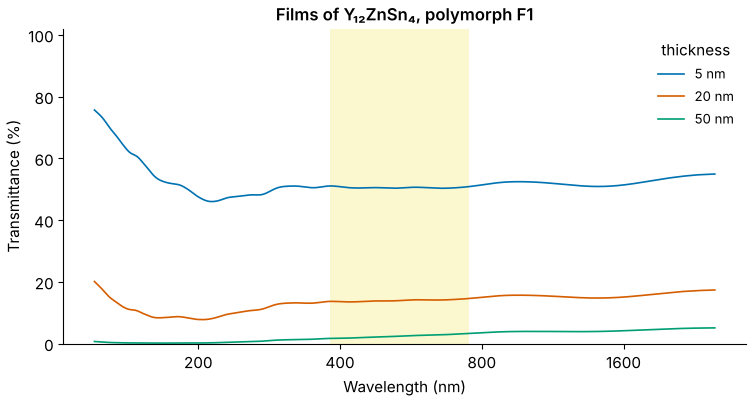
Ordering F1-3 (C2). The transmittance of free-standing films of fine grains. Yellow marks the visible range.

#### Error bars

Each value was found again on each mesh alone. Its error bar is their standard deviation. The meshes are close to each other, and all have the same count along a₃, so that covers only part of the sampling's error, and not the smearing, the functional or the assumed damping.

|  | Value | 3×3×2 | 4×3×2 | 4×4×2 | ± |
| --- | --- | --- | --- | --- | --- |
| Plasma energy of the free electrons, as a root mean square (eV) | 0.75 | 0.76 | 0.77 | 0.71 | 0.03 |
| Least principal plasma energy (eV) | 0.65 | 0.65 | 0.67 | 0.61 | 0.03 |
| Greatest principal plasma energy (eV) | 0.84 | 0.89 | 0.87 | 0.78 | 0.06 |
| Reflectance at 193 nm (%) | 44.1 | 44.1 | 44.1 | 44.0 | 0.1 |
| Reflectance at 450 nm (%) | 45.4 | 45.3 | 45.5 | 45.3 | 0.1 |
| Reflectance at 589 nm (%) | 49.0 | 49.1 | 49.1 | 48.8 | 0.2 |
| Reflectance at 1550 nm (%) | 61.5 | 61.7 | 61.7 | 61.0 | 0.4 |

### Means over the orderings

The weights are scaled to add to one: 0.954 and 0.046. The spread is the weighted standard deviation, and the error bar is the weighted mean of the orderings' own.

|  | F1-1 (C2/m) | F1-3 (C2) | Weighted mean | Spread |
| --- | --- | --- | --- | --- |
| Plasma energy of the free electrons, as a root mean square (eV) | 1.18 | 0.75 | 1.16 | 0.09 |
| Least principal plasma energy (eV) | 1.12 | 0.65 | 1.10 | 0.10 |
| Greatest principal plasma energy (eV) | 1.27 | 0.84 | 1.25 | 0.09 |
| Reflectance at 193 nm (%) | 44.8 | 44.1 | 44.7 ± 0.1 | 0.1 |
| Reflectance at 450 nm (%) | 46.2 | 45.4 | 46.2 ± 0.1 | 0.2 |
| Reflectance at 589 nm (%) | 48.9 | 49.0 | 48.9 ± 0.1 | 0.0 |
| Reflectance at 1550 nm (%) | 58.8 | 61.5 | 58.9 ± 0.2 | 0.6 |

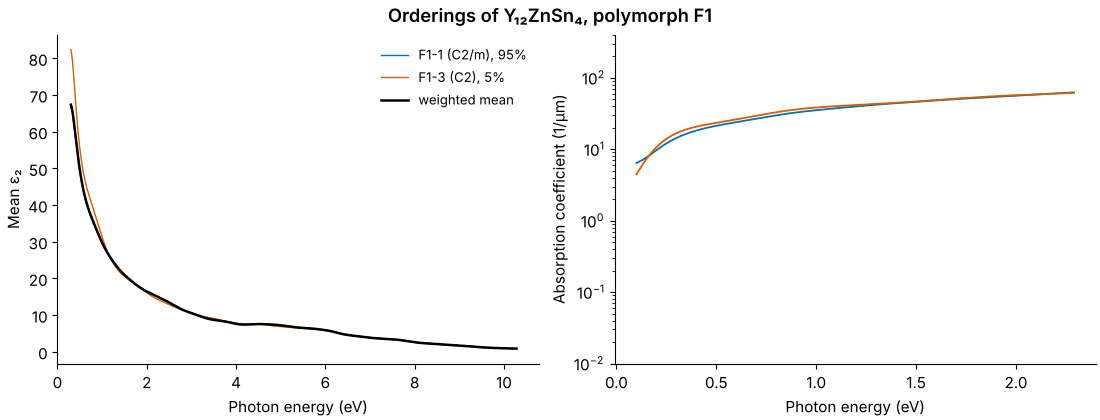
The mean ε₂ of each ordering, with the weight that it stands for at 300 K, and their weighted mean, smoothed by 0.05 eV (left), and each one's absorption near its edge (right). Any shift is each ordering's own.

### Limits

The means and the spread mix two methods: the principal plasma energies are BoltzTraP2's in F1-1 (C2/m) (1.124, 1.135 and 1.269 eV, from a separate interpolation of the bands), and VASP's rougher ones in F1-3 (C2).

The filling is smeared by 0.2 eV, which lowers the plasma energy of a band not much wider than that. The error bars don't cover it.

Along an axis with only two k-points symmetry can cancel the velocity, so VASP's plasma energy along it is probably too low, and a value near zero isn't a result.

n, k, α, the loss function and the films use the plain mean of ε, which is rough wherever ε₁ has unlike signs along the axes.



Further known sources of error: the limited number of empty bands.

## Fermi surface and conduction of Y12ZnSn4 (F1)

The bands are VASP's, in r²SCAN, with a Hubbard U where the polymorph has one.

The values are those of state F1-1, which stands for 95% of the polymorph at 300 K. The other orderings are left out.

The cell, in Å, is the one relaxed in r²SCAN+rVV10, with 17 atoms. Tensors are in its Cartesian frame.

```
   -3.8922     0.0000     7.0823
    7.0696    -4.8798     0.0115
    7.0696     4.8798     0.0115
```

The density was found in r²SCAN without spin polarisation or U, in VASP, with plane waves to 500 eV on a 5×4×4 mesh. The levels were then calculated on a 10×10×10 mesh, at 282 distinct points, and BoltzTraP2's Fourier series carried them to a 75×63×63 one. These are the levels of the 8 bands that come nearest to the Fermi level, in eV from VASP's value of it, at the 120 points where one is nearest.

| k | Band 97 | Band 98 | Band 99 | Band 100 | Band 101 | Band 102 | Band 103 | Band 104 |
| --- | --- | --- | --- | --- | --- | --- | --- | --- |
| (0.2, 0.3, 0.1) | −0.440 | −0.341 | −0.165 | −0.001 | 0.046 | 0.287 | 0.403 | 0.553 |
| (0.5, 0.5, 0.1) | −0.378 | −0.319 | −0.166 | −0.157 | −0.001 | 0.195 | 0.487 | 0.536 |
| (0.5, −0.3, 0.1) | −0.438 | −0.295 | −0.244 | −0.161 | 0.001 | 0.120 | 0.508 | 0.639 |
| (−0.3, 0.2, 0.2) | −0.407 | −0.325 | −0.188 | −0.165 | 0.001 | 0.265 | 0.271 | 0.501 |
| (0.2, 0.3, 0.2) | −0.398 | −0.342 | −0.189 | 0.001 | 0.103 | 0.229 | 0.486 | 0.543 |
| (0.4, 0.3, 0.3) | −0.489 | −0.283 | −0.196 | −0.100 | −0.001 | 0.300 | 0.350 | 0.608 |
| (0.1, −0.3, 0.3) | −0.447 | −0.271 | −0.081 | −0.001 | 0.246 | 0.432 | 0.501 | 0.655 |
| (0.3, 0.5, 0) | −0.353 | −0.330 | −0.146 | −0.002 | 0.031 | 0.234 | 0.494 | 0.641 |
| (0, 0.1, 0.1) | −0.376 | −0.346 | −0.110 | −0.069 | −0.002 | 0.244 | 0.456 | 0.540 |
| (−0.4, 0.4, 0.3) | −0.411 | −0.334 | −0.203 | −0.080 | −0.002 | 0.307 | 0.380 | 0.476 |
| (0, −0.3, 0.3) | −0.462 | −0.270 | −0.043 | −0.002 | 0.318 | 0.393 | 0.520 | 0.662 |
| (0.2, −0.3, 0.3) | −0.373 | −0.294 | −0.143 | 0.002 | 0.145 | 0.357 | 0.537 | 0.632 |
| (0.3, −0.3, 0.3) | −0.357 | −0.292 | −0.211 | 0.002 | 0.070 | 0.230 | 0.533 | 0.604 |
| (0.4, −0.4, 0.4) | −0.426 | −0.318 | −0.211 | −0.002 | 0.067 | 0.279 | 0.324 | 0.520 |
| (0.4, 0.3, 0) | −0.419 | −0.330 | −0.173 | −0.136 | −0.003 | 0.158 | 0.443 | 0.580 |
| (0, 0.5, 0.1) | −0.368 | −0.298 | −0.102 | 0.003 | 0.128 | 0.360 | 0.477 | 0.627 |
| (0.4, 0.3, 0.2) | −0.462 | −0.316 | −0.213 | −0.083 | 0.003 | 0.229 | 0.405 | 0.582 |
| (−0.2, 0.5, 0.2) | −0.325 | −0.282 | −0.230 | 0.003 | 0.137 | 0.262 | 0.419 | 0.609 |
| (0.4, −0.2, 0.2) | −0.395 | −0.296 | −0.221 | −0.098 | −0.003 | 0.080 | 0.562 | 0.647 |
| (0.5, −0.4, 0.4) | −0.451 | −0.373 | −0.226 | 0.003 | 0.039 | 0.287 | 0.321 | 0.496 |
| (−0.1, 0.1, 0) | −0.362 | −0.238 | −0.147 | −0.111 | −0.004 | 0.245 | 0.420 | 0.497 |
| (0, 0.5, 0) | −0.353 | −0.271 | −0.091 | 0.004 | 0.120 | 0.349 | 0.498 | 0.643 |
| (0.1, 0.1, 0.1) | −0.435 | −0.348 | −0.123 | −0.004 | 0.080 | 0.089 | 0.437 | 0.539 |
| (0, −0.1, 0.1) | −0.363 | −0.232 | −0.096 | −0.072 | −0.004 | 0.297 | 0.520 | 0.538 |
| (−0.3, 0.5, 0.2) | −0.330 | −0.272 | −0.255 | −0.004 | 0.089 | 0.227 | 0.380 | 0.541 |
| (0.5, 0.4, 0.3) | −0.451 | −0.288 | −0.195 | −0.126 | −0.005 | 0.272 | 0.344 | 0.523 |
| (0, −0.4, 0.1) | −0.393 | −0.272 | −0.068 | −0.006 | 0.186 | 0.385 | 0.531 | 0.645 |
| (−0.4, 0.4, 0.2) | −0.377 | −0.366 | −0.221 | −0.086 | −0.006 | 0.258 | 0.342 | 0.458 |
| (−0.1, 0.2, 0) | −0.351 | −0.232 | −0.132 | −0.052 | −0.007 | 0.258 | 0.492 | 0.564 |
| (0, 0.4, 0) | −0.371 | −0.257 | −0.121 | 0.007 | 0.147 | 0.310 | 0.521 | 0.622 |
| (0.4, 0.2, 0.2) | −0.438 | −0.373 | −0.260 | −0.015 | −0.007 | 0.188 | 0.432 | 0.649 |
| (0, −0.4, 0.2) | −0.452 | −0.281 | −0.056 | −0.007 | 0.229 | 0.389 | 0.507 | 0.655 |
| (−0.1, −0.3, 0.2) | −0.392 | −0.247 | −0.093 | −0.007 | 0.208 | 0.450 | 0.555 | 0.615 |
| (−0.4, 0.1, 0.1) | −0.440 | −0.368 | −0.267 | −0.132 | −0.008 | 0.244 | 0.348 | 0.415 |
| (−0.4, 0.4, 0.1) | −0.407 | −0.320 | −0.190 | −0.086 | 0.008 | 0.223 | 0.393 | 0.443 |
| (−0.2, −0.3, 0.2) | −0.322 | −0.271 | −0.153 | 0.008 | 0.095 | 0.312 | 0.598 | 0.651 |
| (−0.1, 0.3, 0) | −0.365 | −0.242 | −0.152 | 0.009 | 0.124 | 0.248 | 0.552 | 0.668 |
| (0.1, 0.5, 0) | −0.384 | −0.290 | −0.089 | 0.009 | 0.145 | 0.313 | 0.541 | 0.617 |
| (0.5, 0.2, 0.1) | −0.444 | −0.358 | −0.282 | −0.083 | −0.009 | 0.166 | 0.388 | 0.518 |
| (0.4, 0.3, 0.1) | −0.446 | −0.331 | −0.199 | −0.098 | 0.009 | 0.168 | 0.450 | 0.525 |
| (−0.1, −0.4, 0.1) | −0.335 | −0.264 | −0.116 | 0.009 | 0.117 | 0.370 | 0.533 | 0.604 |
| (0.1, 0.2, 0.2) | −0.460 | −0.378 | −0.163 | −0.009 | 0.083 | 0.206 | 0.450 | 0.595 |
| (−0.3, −0.2, 0.1) | −0.391 | −0.295 | −0.162 | −0.060 | 0.010 | 0.153 | 0.442 | 0.570 |
| (0.1, 0, 0) | −0.381 | −0.311 | −0.108 | −0.096 | 0.011 | 0.181 | 0.432 | 0.461 |
| (0.1, 0.2, 0.1) | −0.464 | −0.340 | −0.143 | −0.011 | 0.080 | 0.163 | 0.444 | 0.587 |
| (0.2, 0.2, 0.1) | −0.446 | −0.358 | −0.165 | −0.011 | 0.036 | 0.244 | 0.396 | 0.570 |
| (−0.3, 0.3, 0.1) | −0.360 | −0.310 | −0.235 | −0.099 | 0.011 | 0.218 | 0.386 | 0.462 |
| (0.4, −0.4, 0.1) | −0.394 | −0.284 | −0.176 | −0.129 | 0.011 | 0.159 | 0.527 | 0.632 |
| (0.4, −0.3, 0.1) | −0.429 | −0.306 | −0.195 | −0.111 | 0.011 | 0.104 | 0.515 | 0.598 |
| (0, 0.3, 0) | −0.409 | −0.235 | −0.140 | −0.012 | 0.188 | 0.196 | 0.556 | 0.601 |
| (0, 0.4, 0.1) | −0.411 | −0.289 | −0.169 | −0.012 | 0.125 | 0.282 | 0.494 | 0.578 |
| (0.1, −0.4, 0.1) | −0.441 | −0.270 | −0.073 | −0.012 | 0.259 | 0.342 | 0.576 | 0.651 |
| (−0.4, −0.4, 0.3) | −0.388 | −0.343 | −0.230 | −0.012 | 0.053 | 0.233 | 0.349 | 0.526 |
| (−0.2, −0.4, 0.3) | −0.399 | −0.310 | −0.162 | −0.012 | 0.133 | 0.347 | 0.395 | 0.615 |
| (−0.2, 0.3, 0) | −0.340 | −0.256 | −0.187 | −0.013 | 0.092 | 0.225 | 0.486 | 0.593 |
| (0.4, 0.4, 0.1) | −0.391 | −0.257 | −0.223 | −0.129 | −0.013 | 0.225 | 0.457 | 0.534 |
| (0.4, 0.4, 0) | −0.401 | −0.287 | −0.200 | −0.130 | −0.014 | 0.204 | 0.463 | 0.652 |
| (0.3, 0.2, 0.1) | −0.414 | −0.381 | −0.209 | −0.014 | 0.049 | 0.166 | 0.487 | 0.542 |
| (−0.1, 0.4, 0.1) | −0.376 | −0.250 | −0.202 | 0.014 | 0.176 | 0.201 | 0.523 | 0.592 |
| (0.4, 0.4, 0.2) | −0.457 | −0.246 | −0.199 | −0.135 | 0.014 | 0.248 | 0.390 | 0.540 |
| (−0.1, 0.5, 0.2) | −0.395 | −0.323 | −0.174 | −0.014 | 0.133 | 0.340 | 0.445 | 0.599 |
| (−0.3, −0.3, 0.2) | −0.314 | −0.295 | −0.211 | −0.014 | 0.045 | 0.160 | 0.587 | 0.652 |
| (−0.3, −0.4, 0.3) | −0.367 | −0.274 | −0.223 | 0.014 | 0.085 | 0.267 | 0.368 | 0.552 |
| (0.2, 0.3, 0) | −0.392 | −0.286 | −0.117 | −0.029 | 0.015 | 0.279 | 0.444 | 0.556 |
| (−0.4, −0.3, 0.1) | −0.377 | −0.308 | −0.177 | −0.168 | 0.015 | 0.119 | 0.520 | 0.675 |
| (0.5, 0.2, 0) | −0.437 | −0.376 | −0.241 | −0.081 | 0.016 | 0.095 | 0.418 | 0.485 |
| (−0.3, 0.4, 0.1) | −0.341 | −0.286 | −0.225 | −0.016 | 0.059 | 0.205 | 0.429 | 0.495 |
| (−0.3, −0.4, 0.1) | −0.333 | −0.320 | −0.178 | −0.016 | 0.083 | 0.144 | 0.533 | 0.615 |
| (−0.2, 0.4, 0) | −0.354 | −0.277 | −0.160 | 0.017 | 0.180 | 0.233 | 0.537 | 0.630 |
| (−0.3, 0.1, 0) | −0.401 | −0.371 | −0.184 | −0.160 | −0.018 | 0.268 | 0.357 | 0.384 |
| (0.2, 0.5, 0) | −0.385 | −0.309 | −0.119 | 0.018 | 0.150 | 0.240 | 0.552 | 0.650 |
| (−0.4, −0.2, 0.1) | −0.440 | −0.354 | −0.198 | −0.077 | 0.018 | 0.085 | 0.434 | 0.591 |
| (0.2, 0.3, 0.3) | −0.363 | −0.354 | −0.197 | −0.018 | 0.187 | 0.226 | 0.491 | 0.563 |
| (0.4, −0.2, 0.1) | −0.439 | −0.326 | −0.215 | −0.050 | −0.019 | 0.089 | 0.429 | 0.533 |
| (0.3, −0.1, 0.1) | −0.446 | −0.341 | −0.185 | −0.114 | 0.019 | 0.234 | 0.337 | 0.487 |
| (0.5, −0.1, 0.1) | −0.460 | −0.371 | −0.275 | −0.063 | 0.019 | 0.094 | 0.390 | 0.538 |
| (0.2, 0.2, 0) | −0.488 | −0.294 | −0.144 | −0.047 | 0.021 | 0.265 | 0.375 | 0.555 |
| (0.2, 0.4, 0) | −0.373 | −0.296 | −0.091 | −0.021 | 0.082 | 0.236 | 0.549 | 0.600 |
| (0, −0.3, 0.2) | −0.440 | −0.247 | −0.051 | −0.021 | 0.318 | 0.464 | 0.544 | 0.634 |
| (−0.3, 0.2, 0) | −0.392 | −0.339 | −0.212 | −0.127 | −0.022 | 0.241 | 0.372 | 0.421 |
| (−0.1, 0.1, 0.1) | −0.361 | −0.322 | −0.141 | −0.118 | 0.022 | 0.252 | 0.431 | 0.485 |
| (0, −0.3, 0.1) | −0.412 | −0.247 | −0.088 | −0.022 | 0.252 | 0.351 | 0.576 | 0.658 |
| (−0.1, −0.4, 0.2) | −0.376 | −0.294 | −0.120 | 0.022 | 0.146 | 0.416 | 0.475 | 0.626 |
| (0.5, 0.5, 0.3) | −0.438 | −0.351 | −0.218 | −0.039 | 0.023 | 0.274 | 0.307 | 0.510 |
| (0.2, 0.1, 0) | −0.463 | −0.305 | −0.143 | −0.077 | 0.024 | 0.182 | 0.406 | 0.500 |
| (0.4, 0.2, 0) | −0.438 | −0.400 | −0.223 | −0.059 | 0.024 | 0.117 | 0.426 | 0.540 |
| (0.1, 0.3, 0.1) | −0.450 | −0.333 | −0.158 | −0.024 | 0.081 | 0.272 | 0.436 | 0.592 |
| (0.4, 0.5, 0.1) | −0.381 | −0.260 | −0.174 | −0.126 | −0.024 | 0.225 | 0.497 | 0.594 |
| (0.3, −0.2, 0.1) | −0.369 | −0.304 | −0.182 | −0.107 | 0.024 | 0.175 | 0.465 | 0.493 |
| (0.5, −0.2, 0.1) | −0.446 | −0.358 | −0.219 | −0.082 | −0.024 | 0.096 | 0.425 | 0.579 |
| (0.1, 0.3, 0.2) | −0.406 | −0.383 | −0.183 | −0.024 | 0.109 | 0.262 | 0.456 | 0.592 |
| (0.3, −0.4, 0.4) | −0.426 | −0.253 | −0.179 | −0.025 | 0.126 | 0.295 | 0.339 | 0.565 |
| (0.5, 0, 0) | −0.493 | −0.398 | −0.328 | −0.066 | 0.026 | 0.122 | 0.480 | 0.492 |
| (−0.2, 0.1, 0) | −0.389 | −0.220 | −0.176 | −0.141 | 0.026 | 0.143 | 0.375 | 0.499 |
| (−0.3, 0.4, 0) | −0.338 | −0.308 | −0.169 | −0.026 | 0.083 | 0.205 | 0.478 | 0.570 |
| (0.3, 0.3, 0.2) | −0.431 | −0.323 | −0.202 | −0.026 | 0.083 | 0.208 | 0.472 | 0.574 |
| (0.4, 0.4, 0.3) | −0.475 | −0.248 | −0.161 | −0.128 | 0.026 | 0.286 | 0.340 | 0.575 |
| (0.2, 0.2, 0.2) | −0.391 | −0.365 | −0.185 | 0.027 | 0.043 | 0.208 | 0.490 | 0.550 |
| (0.3, 0.2, 0.2) | −0.399 | −0.364 | −0.218 | 0.027 | 0.033 | 0.177 | 0.498 | 0.609 |
| (0.4, 0.5, 0.2) | −0.388 | −0.249 | −0.205 | −0.116 | 0.027 | 0.244 | 0.420 | 0.555 |
| (−0.3, 0.5, 0.4) | −0.428 | −0.313 | −0.152 | −0.027 | 0.120 | 0.337 | 0.359 | 0.557 |
| (−0.1, −0.4, 0.3) | −0.446 | −0.358 | −0.099 | −0.028 | 0.172 | 0.385 | 0.433 | 0.679 |
| (−0.4, 0.2, 0) | −0.435 | −0.341 | −0.234 | −0.104 | −0.029 | 0.194 | 0.377 | 0.408 |
| (−0.1, 0.4, 0) | −0.412 | −0.267 | −0.132 | 0.029 | 0.214 | 0.255 | 0.584 | 0.604 |
| (−0.3, 0.5, 0.1) | −0.345 | −0.299 | −0.204 | 0.029 | 0.085 | 0.185 | 0.479 | 0.544 |
| (0.1, −0.3, 0.1) | −0.392 | −0.250 | −0.098 | −0.029 | 0.296 | 0.311 | 0.582 | 0.673 |
| (0.5, 0.3, 0) | −0.417 | −0.334 | −0.188 | −0.136 | −0.030 | 0.147 | 0.430 | 0.511 |
| (0, 0.5, 0.2) | −0.428 | −0.353 | −0.115 | −0.030 | 0.151 | 0.383 | 0.425 | 0.620 |
| (0.3, −0.2, 0.2) | −0.321 | −0.292 | −0.163 | −0.062 | 0.030 | 0.134 | 0.575 | 0.625 |
| (0.5, −0.2, 0.2) | −0.456 | −0.297 | −0.248 | −0.137 | −0.030 | 0.106 | 0.554 | 0.661 |
| (−0.4, 0.5, 0.3) | −0.380 | −0.373 | −0.219 | −0.030 | 0.034 | 0.288 | 0.336 | 0.500 |
| (−0.2, −0.3, 0.1) | −0.320 | −0.242 | −0.122 | −0.031 | 0.036 | 0.269 | 0.553 | 0.592 |
| (−0.3, 0.3, 0.2) | −0.360 | −0.329 | −0.210 | −0.130 | 0.031 | 0.247 | 0.365 | 0.504 |
| (0.1, 0.4, 0.2) | −0.432 | −0.368 | −0.162 | −0.031 | 0.140 | 0.333 | 0.411 | 0.610 |
| (−0.4, 0.3, 0.3) | −0.420 | −0.305 | −0.194 | −0.136 | −0.031 | 0.281 | 0.377 | 0.474 |
| (0, −0.4, 0.3) | −0.458 | −0.354 | −0.053 | −0.031 | 0.248 | 0.320 | 0.491 | 0.688 |
| (0.4, −0.4, 0.3) | −0.420 | −0.296 | −0.218 | −0.031 | 0.058 | 0.230 | 0.372 | 0.554 |
| (0.3, 0.5, 0.5) | −0.468 | −0.291 | −0.133 | −0.031 | 0.173 | 0.290 | 0.368 | 0.578 |
| (0.1, 0.4, 0.1) | −0.409 | −0.328 | −0.124 | −0.032 | 0.103 | 0.342 | 0.429 | 0.614 |
| (−0.3, −0.4, 0.2) | −0.316 | −0.300 | −0.243 | 0.032 | 0.080 | 0.191 | 0.476 | 0.569 |

For the density VASP printed:

```
       N       E                     dE             d eps       ncg     rms          rms(c)
DAV:   1    -0.360355066767E+03   -0.36036E+03   -0.53615E+00 11456   0.165E+01    0.344E+00
DAV:   2    -0.360327866634E+03    0.27200E-01   -0.61328E-01 12096   0.116E+01    0.346E+00
DAV:   3    -0.360337218438E+03   -0.93518E-02   -0.16921E-01 12960   0.328E+00    0.310E+00
DAV:   4    -0.360343950281E+03   -0.67318E-02   -0.54739E-02 12776   0.211E+00    0.265E-01
DAV:   5    -0.360344538907E+03   -0.58863E-03   -0.10449E-02 12816   0.101E+00    0.119E-01
DAV:   6    -0.360344617562E+03   -0.78655E-04   -0.18214E-03  9016   0.397E-01    0.106E-01
DAV:   7    -0.360344657092E+03   -0.39530E-04   -0.76979E-04  9552   0.196E-01    0.322E-02
DAV:   8    -0.360344657572E+03   -0.47977E-06   -0.12655E-04  5976   0.165E-01    0.195E-02
DAV:   9    -0.360344649109E+03    0.84624E-05   -0.71644E-05  5696   0.866E-02    0.543E-03
DAV:  10    -0.360344646778E+03    0.23313E-05   -0.31897E-05  5400   0.118E-01
   1 F= -.36034465E+03 E0= -.36030781E+03  d E =-.736637E-01
```

### The Fermi surface

Counting the electrons on the fine mesh at 300 K puts the Fermi level −1 meV from VASP's. The sheets are:

| Band | Share of the zone filled | States per eV and cell | Speed (10⁶ m/s) | Width (eV) |
| --- | --- | --- | --- | --- |
| 99 | 0.991 | 0.630 | 0.096 | 0.29 |
| 100 | 0.828 | 7.67 | 0.12 | 0.24 |
| 101 | 0.178 | 6.19 | 0.15 | 0.44 |

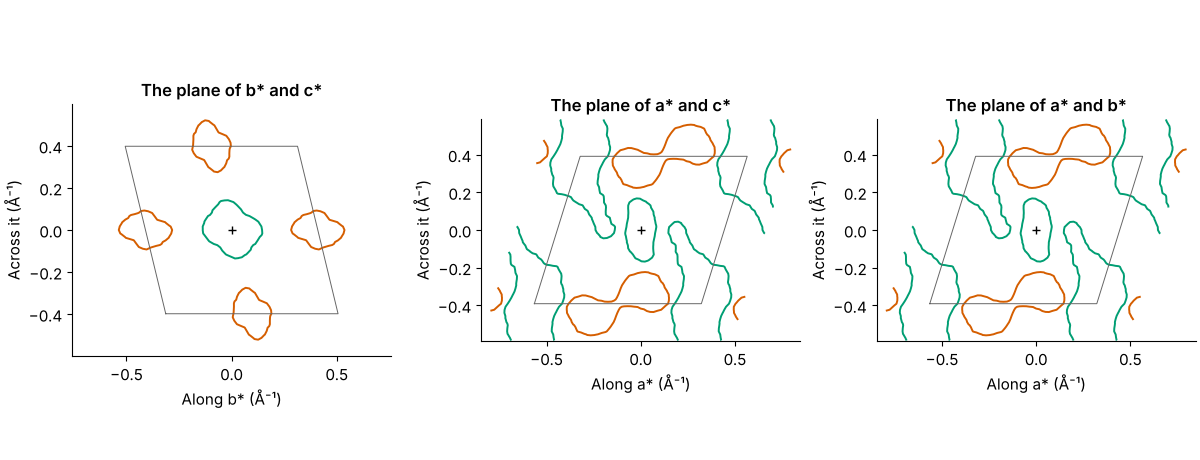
The Fermi surface of Y12ZnSn4 (F1), cut by three planes through Γ, which the cross marks. The grey outline is one cell of the reciprocal lattice, whose a*, b* and c* lie along the Cartesian directions (0.00, 0.00, 1.00), (0.54, −0.79, 0.30) and (0.54, 0.79, 0.30). Colours tell the bands apart.

### Conduction

With one time τ between collisions, σ/τ = e² ∑ vv (−∂f/∂E) over a unit volume. At 300 K, in 10¹⁹ S/(m s), it is:

```
    2.808     0.000    -0.330
    0.000     2.630     0.000
   -0.330     0.000     3.067
```

Each principal value gives a plasma energy ħ√(σ/τε₀). With one free path λ instead, σ/λ is the same sum with each term over its speed. In 10¹⁴ S/m² it is:

```
    1.947     0.000    -0.158
    0.000     1.817     0.000
   -0.158     0.000     1.979
```

3 bands cross the Fermi level, with 0.86 states per eV and atom and a root mean square speed of 0.13×10⁶ m/s. The unscreened plasma energies along the principal axes are 1.1, 1.1 and 1.3 eV. The product of the resistivity and the free path is 52×10⁻¹⁶ Ω m², the inverse of the mean σ/λ, which is for grains side by side.

| T (K) | Fermi level (meV) | States per eV and atom | σ/τ (S/(m s)) | σ/τ on the coarser mesh | S (μV/K) | S on the coarser mesh |
| --- | --- | --- | --- | --- | --- | --- |
| 300 | −1 | 0.861 | 2.84×10¹⁹ | 2.24×10¹⁹ | +1.8 | −0.8 |
| 600 | +8 | 0.837 | 2.87×10¹⁹ | 2.18×10¹⁹ | −11.9 | −14.8 |
| 900 | +16 | 0.824 | 2.92×10¹⁹ | 2.14×10¹⁹ | −17.8 | −19.6 |

### Limits

With the bands that adjoin them, those at the Fermi level span at least 1.8 eV. A large cell folds its bands, so one band's width doesn't show that the electrons are localised. Two bands touch within 0.1 eV of the Fermi level. The Fourier series rounds that crossing, which tends to make the density of states too high and the speeds too low. A mesh twice as coarse, on the same density, changes the mean σ/τ by 21%, and a Fourier series smooths the places where bands cross. Spin–orbit coupling is left out. The time between collisions wasn't calculated, since that needs the coupling to phonons, so no resistivity is predicted. One time for all carriers often gives a metal's Seebeck coefficient the wrong sign.

## Electron–phonon coupling and superconductivity of Y12ZnSn4 in polymorph F1

Structure: F1-1 (C2/m), 17 atoms, which stands for 95% of the polymorph's weight at 300 K; these results are for that ordering alone

Phonons scatter a metal's electrons between states at the Fermi level, and the strength λ of that scattering sets their extra mass and whether they pair. It is λ = N Σ ⟨|∂H/∂q|²⟩/ω², summed over the modes of a supercell, where N is its density of states for one spin, q is a mode's mass-weighted amplitude, and the mean is over pairs of states at the Fermi level.

The modes are sorted by frequency into groups. A group's modes are displaced together, each by A/ω with a random sign, so that the mean square change ΔH of the Hamiltonian is A² times the group's sum, apart from cross terms that average out over patterns of signs. A is set so that no atom moves by more than 0.04 Å. VASP calculates each arrangement forward and reversed. Its Hamiltonian is rebuilt among the states at rest within 2 eV of the Fermi level, from its levels and the overlaps of the smooth orbitals, and ΔH is half the difference of the two.

Gaussians stand for the Fermi surface, and their width is their standard deviation. S is the weighted sum of |ΔH|² over pairs of different states, and P their weight. Pairs that lie too close in wave vector for the supercell to tell apart have the rest of the weight, n² − P, where n is the mesh's own density of states. They take D, the variance of the states' own shifts. So the mean square is [S + (n² − P) D]/n², or S/P where P exceeds n².

The modes are those of the learned potential PET-MAD. The same runs correct their stiffness: r is DFT's restoring work on a group, −Σ F·u over the atoms' forces and displacements, over the potential's, which is A² for each mode. A group's coupling is then λ = N × mean square/(A² r), and its frequency is the potential's times √r.

### The density of states

The electron density of the primitive cell of 17 atoms was converged on a mesh of 4×4×4, in r²SCAN+rVV10:

```
ENCUT = 500
EDIFF = 1.6999999999999998e-06
NBANDS = 116
ISMEAR = 0
SIGMA = 0.15
METAGGA = R2SCAN
LUSE_VDW = True
BPARAM = 11.95
CPARAM = 0.0093
ISYM = -1
```

```
       N       E                     dE             d eps       ncg     rms          rms(c)
DAV:   1    -0.355717099784E+03   -0.35572E+03   -0.53162E+00 13530   0.162E+01    0.433E+00
DAV:   2    -0.355689551199E+03    0.27549E-01   -0.69651E-01 14055   0.956E+00    0.389E+00
DAV:   3    -0.355698512700E+03   -0.89615E-02   -0.12238E-01 15075   0.233E+00    0.294E+00
DAV:   4    -0.355706997986E+03   -0.84853E-02   -0.78203E-02 14805   0.206E+00    0.613E-01
DAV:   5    -0.355704856460E+03    0.21415E-02   -0.14853E-02 13230   0.135E+00    0.232E-01
DAV:   6    -0.355705048850E+03   -0.19239E-03   -0.44581E-03 15105   0.541E-01    0.731E-02
DAV:   7    -0.355705039226E+03    0.96238E-05   -0.38667E-04 12105   0.231E-01    0.392E-02
DAV:   8    -0.355705034108E+03    0.51184E-05   -0.13552E-04 11760   0.630E-02    0.187E-02
DAV:   9    -0.355705023310E+03    0.10798E-04   -0.17400E-05  9840   0.368E-02    0.109E-02
DAV:  10    -0.355705017995E+03    0.53150E-05   -0.36034E-06  7965   0.220E-02    0.388E-03
DAV:  11    -0.355705011046E+03    0.69490E-05   -0.23832E-06  7560   0.214E-02    0.228E-03
DAV:  12    -0.355705009977E+03    0.10691E-05   -0.64997E-07  5340   0.183E-02
   1 F= -.35570501E+03 E0= -.35562449E+03  d E =-.161041E+00
 E-fermi :   3.9898
```

With that density and the kinetic-energy density held, the levels were found again on a mesh of 7×7×7, where the electrons fill them to 3.9897 eV. That mesh gives:

| Gaussians' width (eV) | States per eV, spin and cell at the Fermi level |
| --- | --- |
| 0.05 | 6.9831 |
| 0.1 | 7.0514 |
| 0.15 | 7.0233 |
| 0.2 | 7.0428 |
| 0.3 | 7.2031 |

With Gaussians of 0.1 eV, from −1 to +1 eV about the Fermi level in steps of 0.05 eV, it is:

```
5.614 5.840 6.152 6.554 7.008 7.423 7.739 7.995 8.295 8.674 9.050 9.283 9.279 9.054 8.723 8.446 8.309 8.241 8.063 7.652 7.051 6.441 5.985 5.721 5.571 5.464 5.420 5.537 5.896 6.473 7.144 7.785 8.361 8.882 9.278 9.404 9.190 8.740 8.253 7.920 7.876
```

λ and the Sommerfeld coefficient take the density of states at 0.05 eV, 0.822 per eV and atom, the narrowest width that agrees within a tenth with the 0.861 of the carriers' calculation, which interpolates the bands and smears them as at 300 K. Their difference is taken as its error, which that choice keeps under a tenth.

### The main supercell, of 68 atoms

Its vectors are 12.67, 12.67 and 14.14 Å long. The potential's phonons, in THz, are:

```
1.29 1.29 1.46 1.49 1.49 1.61 1.61 1.61 1.62 1.64 1.67 1.72 1.72 1.72 1.75 1.77
1.79 1.79 1.80 1.91 1.91 1.91 1.92 1.99 2.04 2.04 2.07 2.07 2.07 2.08 2.08 2.17
2.21 2.25 2.25 2.34 2.34 2.42 2.42 2.45 2.49 2.49 2.52 2.52 2.53 2.53 2.57 2.57
2.61 2.61 2.62 2.63 2.63 2.64 2.68 2.75 2.76 2.77 2.77 2.78 2.83 2.85 2.85 2.85
2.88 2.88 2.89 2.89 2.94 2.98 2.98 2.98 2.98 3.00 3.01 3.01 3.08 3.09 3.09 3.11
3.11 3.15 3.15 3.15 3.18 3.27 3.27 3.27 3.27 3.28 3.28 3.29 3.32 3.34 3.38 3.40
3.43 3.43 3.47 3.47 3.47 3.52 3.52 3.52 3.53 3.54 3.54 3.58 3.60 3.61 3.63 3.63
3.68 3.68 3.69 3.70 3.70 3.70 3.75 3.75 3.76 3.77 3.77 3.78 3.80 3.81 3.83 3.84
3.84 3.91 3.93 3.94 3.94 3.94 3.94 3.95 4.00 4.04 4.04 4.05 4.05 4.07 4.07 4.09
4.14 4.15 4.15 4.16 4.16 4.17 4.24 4.25 4.25 4.30 4.32 4.35 4.35 4.38 4.44 4.44
4.47 4.52 4.54 4.55 4.55 4.55 4.55 4.57 4.63 4.66 4.66 4.81 4.83 4.84 4.85 4.88
4.88 5.09 5.10 5.10 5.16 5.16 5.17 5.17 5.20 5.20 5.24 5.25 5.28 5.28 5.28 5.31
5.31 5.37 5.48 5.49 5.49 5.53 5.53 5.57 5.57
```

| Group | Modes | From (THz) | To (THz) | Geometric mean (THz) | Share on Zn | Share on Y | Share on Sn |
| --- | --- | --- | --- | --- | --- | --- | --- |
| 1 | 24 | 1.29 | 1.99 | 1.68 | 0.12 | 0.61 | 0.27 |
| 2 | 31 | 2.04 | 2.68 | 2.38 | 0.07 | 0.63 | 0.30 |
| 3 | 41 | 2.75 | 3.40 | 3.05 | 0.07 | 0.68 | 0.26 |
| 4 | 61 | 3.43 | 4.35 | 3.85 | 0.06 | 0.77 | 0.17 |
| 5 | 44 | 4.38 | 5.57 | 4.98 | 0.01 | 0.76 | 0.23 |

At rest, on a 2×2×2 mesh of 4 distinct wave vectors, VASP gave the lines below. Each batch of displaced runs had its own run at rest, so n and P can differ in their last digits from those shown.

```
       N       E                     dE             d eps       ncg     rms          rms(c)
DAV:   1    -0.142266508252E+04   -0.14227E+04   -0.20366E+01  6315   0.161E+01    0.751E+00
DAV:   2    -0.142275253332E+04   -0.87451E-01   -0.33182E+00  7065   0.135E+01    0.785E+00
DAV:   3    -0.142271525192E+04    0.37281E-01   -0.10770E+00  7140   0.527E+00    0.699E+00
DAV:   4    -0.142274705322E+04   -0.31801E-01   -0.29513E-01  7410   0.254E+00    0.631E+00
DAV:   5    -0.142277404842E+04   -0.26995E-01   -0.33692E-01  7440   0.235E+00    0.121E+00
DAV:   6    -0.142277369489E+04    0.35352E-03   -0.67403E-02  7395   0.175E+00    0.483E-01
DAV:   7    -0.142277558578E+04   -0.18909E-02   -0.21745E-02  7440   0.575E-01    0.295E-01
DAV:   8    -0.142277623478E+04   -0.64899E-03   -0.10042E-02  7440   0.454E-01    0.176E-01
DAV:   9    -0.142277666598E+04   -0.43120E-03   -0.47944E-03  7440   0.257E-01    0.113E-01
DAV:  10    -0.142277687825E+04   -0.21226E-03   -0.24714E-03  7350   0.192E-01    0.672E-02
DAV:  11    -0.142277695920E+04   -0.80960E-04   -0.13372E-03  4905   0.109E-01    0.282E-02
DAV:  12    -0.142277702144E+04   -0.62231E-04   -0.74215E-04  4155   0.937E-02    0.715E-03
DAV:  13    -0.142277706516E+04   -0.43725E-04   -0.44228E-04  4020   0.641E-02    0.706E-03
DAV:  14    -0.142277708776E+04   -0.22602E-04   -0.25575E-04  3525   0.599E-02    0.614E-03
DAV:  15    -0.142277710039E+04   -0.12631E-04   -0.15362E-04  3165   0.419E-02    0.349E-03
DAV:  16    -0.142277710971E+04   -0.93189E-05   -0.93840E-05  3165   0.427E-02    0.158E-03
DAV:  17    -0.142277711676E+04   -0.70481E-05   -0.57086E-05  2940   0.291E-02    0.179E-03
DAV:  18    -0.142277712065E+04   -0.38895E-05   -0.35968E-05  2940   0.333E-02
   1 F= -.14227771E+04 E0= -.14224535E+04  d E =-.647302E+00
 E-fermi :   3.9936
```

The root mean square force is 0.010 eV/Å. The levels within 0.45 eV of the Fermi level, measured from it, are:

```
(0.25, −0.25, −0.25): −0.445 −0.420 −0.411 −0.410 −0.387 −0.381 −0.246 −0.227 −0.215 −0.146 −0.144 −0.124 −0.084 −0.058 −0.047 −0.031 0.015 0.096 0.106 0.154 0.204 0.237 0.298 0.359 0.403 0.405
(0.25, −0.25, 0.25): −0.445 −0.420 −0.411 −0.410 −0.387 −0.381 −0.246 −0.227 −0.215 −0.146 −0.144 −0.124 −0.084 −0.058 −0.047 −0.031 0.015 0.096 0.106 0.154 0.204 0.237 0.298 0.359 0.403 0.405
(0.25, 0.25, −0.25): −0.432 −0.370 −0.357 −0.357 −0.326 −0.322 −0.295 −0.295 −0.206 −0.191 −0.191 −0.170 −0.161 −0.089 −0.007 0.015 0.015 0.049 0.049 0.174 0.176 0.176 0.204 0.279 0.285 0.431
(0.25, 0.25, 0.25): −0.443 −0.400 −0.379 −0.379 −0.349 −0.297 −0.297 −0.196 −0.152 −0.128 −0.128 −0.092 −0.092 −0.092 −0.061 0.049 0.109 0.149 0.149 0.186 0.237 0.237 0.319 0.412 0.440
```

With Gaussians of 0.15 eV this mesh has n = 28.8020 states per eV and spin, and its pairs of different states have the weight P = 775.8585 per eV².

As an example of the elements, these are the sizes in meV of pattern 1's ΔH among the levels nearest the Fermi level at (0.25, 0.25, −0.25), which lie at −0.089, −0.007, 0.015, 0.015, 0.049 and 0.049 eV:

```
Group 1
   0.00    1.65    0.34    1.00    1.14    0.49
   1.65    0.05    1.35    1.76    1.13    0.31
   0.34    1.35    0.09    0.69    0.60    1.87
   1.00    1.76    0.69    0.17    1.63    1.64
   1.14    1.13    0.60    1.63    0.32    1.41
   0.49    0.31    1.87    1.64    1.41    0.40
Group 2
   3.90    1.01    0.49    0.56    0.76    0.31
   1.01    0.45    4.50    3.31    2.26    0.78
   0.49    4.50    2.35    0.75    0.90    1.07
   0.56    3.31    0.75    1.11    4.46    0.21
   0.76    2.26    0.90    4.46    2.67    1.42
   0.31    0.78    1.07    0.21    1.42    4.41
Group 3
   2.48    2.21    1.84    3.99    3.60    1.70
   2.21    0.03    2.65    5.01    1.29    3.49
   1.84    2.65    5.61    1.32    2.09    1.89
   3.99    5.01    1.32    0.62    2.07    5.50
   3.60    1.29    2.09    2.07    2.24    2.22
   1.70    3.49    1.89    5.50    2.22    1.47
Group 4
   0.26    1.15    3.48    0.92    2.93    0.86
   1.15    2.31    0.97    3.26    3.54    0.39
   3.48    0.97    3.03    1.84    3.04    3.28
   0.92    3.26    1.84    4.45    0.86    4.85
   2.93    3.54    3.04    0.86    4.17    3.70
   0.86    0.39    3.28    4.85    3.70    3.20
Group 5
   2.62    2.19    3.22    1.14    3.89    3.13
   2.19    1.20    1.63    2.44    8.07    0.63
   3.22    1.63    3.71    2.26    4.24    0.85
   1.14    2.44    2.26    1.17    0.25    0.69
   3.89    8.07    4.24    0.25    0.47    1.32
   3.13    0.63    0.85    0.69    1.32    1.65
```

Pattern 1. VASP's last line for each group, forward and then reversed:

```
   1 F= -.14227719E+04 E0= -.14224482E+04  d E =-.647398E+00
   1 F= -.14227720E+04 E0= -.14224483E+04  d E =-.647419E+00
   1 F= -.14227534E+04 E0= -.14224300E+04  d E =-.646935E+00
   1 F= -.14227565E+04 E0= -.14224325E+04  d E =-.647958E+00
   1 F= -.14227296E+04 E0= -.14224057E+04  d E =-.647762E+00
   1 F= -.14227313E+04 E0= -.14224078E+04  d E =-.646888E+00
   1 F= -.14227001E+04 E0= -.14223769E+04  d E =-.646266E+00
   1 F= -.14227025E+04 E0= -.14223780E+04  d E =-.648891E+00
   1 F= -.14226730E+04 E0= -.14223483E+04  d E =-.649232E+00
   1 F= -.14226701E+04 E0= -.14223471E+04  d E =-.645945E+00
```

| Group | A² (meV) | DFT's work (meV) | S (meV²/eV²) | D (meV²) | Mean square (meV²) | Its λ |
| --- | --- | --- | --- | --- | --- | --- |
| 1 | 0.3791 | 10.64 | 783.255 | 0.107 | 0.951 | 0.0607 |
| 2 | 1.3113 | 46.02 | 2967.609 | 2.702 | 3.752 | 0.0711 |
| 3 | 2.1483 | 94.47 | 4935.871 | 6.179 | 6.350 | 0.0772 |
| 4 | 2.3156 | 152.33 | 5074.140 | 11.362 | 6.851 | 0.0770 |
| 5 | 4.5765 | 212.22 | 6054.622 | 3.593 | 7.531 | 0.0437 |

Pattern 2. VASP's last line for each group, forward and then reversed:

```
   1 F= -.14227625E+04 E0= -.14224387E+04  d E =-.647661E+00
   1 F= -.14227623E+04 E0= -.14224386E+04  d E =-.647352E+00
   1 F= -.14227460E+04 E0= -.14224221E+04  d E =-.647908E+00
   1 F= -.14227456E+04 E0= -.14224219E+04  d E =-.647225E+00
   1 F= -.14227303E+04 E0= -.14224070E+04  d E =-.646690E+00
   1 F= -.14227340E+04 E0= -.14224101E+04  d E =-.647650E+00
   1 F= -.14227014E+04 E0= -.14223781E+04  d E =-.646605E+00
   1 F= -.14227020E+04 E0= -.14223775E+04  d E =-.649056E+00
   1 F= -.14226880E+04 E0= -.14223656E+04  d E =-.644662E+00
   1 F= -.14226884E+04 E0= -.14223632E+04  d E =-.650346E+00
```

| Group | A² (meV) | DFT's work (meV) | S (meV²/eV²) | D (meV²) | Mean square (meV²) | Its λ |
| --- | --- | --- | --- | --- | --- | --- |
| 1 | 1.0596 | 30.01 | 2328.247 | 0.385 | 2.832 | 0.0646 |
| 2 | 1.8371 | 64.67 | 4174.925 | 6.413 | 5.448 | 0.0737 |
| 3 | 2.0551 | 90.13 | 4559.408 | 7.306 | 5.968 | 0.0759 |
| 4 | 2.3072 | 152.33 | 5881.396 | 6.348 | 7.501 | 0.0846 |
| 5 | 3.8594 | 178.46 | 5715.465 | 5.222 | 7.227 | 0.0497 |

Pattern 3. VASP's last line for each group, forward and then reversed:

```
   1 F= -.14227692E+04 E0= -.14224455E+04  d E =-.647414E+00
   1 F= -.14227693E+04 E0= -.14224456E+04  d E =-.647433E+00
   1 F= -.14227491E+04 E0= -.14224257E+04  d E =-.646708E+00
   1 F= -.14227520E+04 E0= -.14224281E+04  d E =-.647750E+00
   1 F= -.14227385E+04 E0= -.14224149E+04  d E =-.647175E+00
   1 F= -.14227369E+04 E0= -.14224130E+04  d E =-.647834E+00
   1 F= -.14227141E+04 E0= -.14223907E+04  d E =-.646715E+00
   1 F= -.14227145E+04 E0= -.14223905E+04  d E =-.648060E+00
   1 F= -.14226514E+04 E0= -.14223249E+04  d E =-.652923E+00
   1 F= -.14226435E+04 E0= -.14223225E+04  d E =-.641939E+00
```

| Group | A² (meV) | DFT's work (meV) | S (meV²/eV²) | D (meV²) | Mean square (meV²) | Its λ |
| --- | --- | --- | --- | --- | --- | --- |
| 1 | 0.5910 | 15.84 | 1117.612 | 0.746 | 1.395 | 0.0571 |
| 2 | 1.5849 | 54.27 | 3694.665 | 3.605 | 4.687 | 0.0735 |
| 3 | 1.7950 | 78.33 | 3961.093 | 5.079 | 5.104 | 0.0743 |
| 4 | 1.9483 | 125.81 | 5079.791 | 9.698 | 6.750 | 0.0902 |
| 5 | 5.6275 | 260.41 | 7683.756 | 5.720 | 9.633 | 0.0454 |

Here N = 4 × 6.9831 = 27.9323 per eV, which is kept at every width. Averaged over the patterns:

| Group | r | Frequency times √r (THz) | λ at 0.05 eV | λ at 0.1 eV | λ at 0.15 eV | λ at 0.2 eV | λ at 0.3 eV |
| --- | --- | --- | --- | --- | --- | --- | --- |
| 1 | 1.156 | 1.80 | 0.0691 | 0.0618 | 0.0608 | 0.0612 | 0.0641 |
| 2 | 1.124 | 2.52 | 0.0856 | 0.0770 | 0.0728 | 0.0699 | 0.0665 |
| 3 | 1.069 | 3.15 | 0.0999 | 0.0799 | 0.0758 | 0.0742 | 0.0715 |
| 4 | 1.073 | 3.99 | 0.0852 | 0.0849 | 0.0839 | 0.0829 | 0.0800 |
| 5 | 1.052 | 5.11 | 0.0495 | 0.0472 | 0.0463 | 0.0462 | 0.0457 |
| Sum |  |  | 0.3893 | 0.3508 | 0.3396 | 0.3344 | 0.3278 |

### The small supercell, of 34 atoms

Its vectors are 9.18, 9.18 and 13.93 Å long. The potential's phonons, in THz, are:

```
1.08 1.18 1.67 1.70 1.72 1.75 1.76 1.80 1.83 1.86 1.94 1.96 2.07 2.12 2.21 2.30
2.34 2.41 2.42 2.52 2.52 2.54 2.55 2.57 2.68 2.71 2.75 2.78 2.79 2.85 2.89 2.90
2.94 3.01 3.02 3.08 3.09 3.10 3.15 3.18 3.22 3.27 3.27 3.33 3.33 3.34 3.38 3.40
3.49 3.52 3.56 3.57 3.69 3.70 3.70 3.74 3.76 3.77 3.77 3.78 3.78 3.93 3.94 3.95
3.95 3.98 4.00 4.05 4.07 4.15 4.17 4.17 4.21 4.24 4.25 4.32 4.39 4.42 4.44 4.47
4.52 4.53 4.63 4.65 4.83 4.85 4.99 5.04 5.07 5.16 5.16 5.20 5.21 5.24 5.33 5.37
5.42 5.57 5.63
```

| Group | Modes | From (THz) | To (THz) | Geometric mean (THz) | Share on Zn | Share on Y | Share on Sn |
| --- | --- | --- | --- | --- | --- | --- | --- |
| 1 | 10 | 1.08 | 1.86 | 1.61 | 0.16 | 0.59 | 0.26 |
| 2 | 14 | 1.94 | 2.57 | 2.31 | 0.04 | 0.66 | 0.30 |
| 3 | 24 | 2.68 | 3.40 | 3.05 | 0.08 | 0.65 | 0.26 |
| 4 | 29 | 3.49 | 4.39 | 3.91 | 0.05 | 0.79 | 0.16 |
| 5 | 22 | 4.42 | 5.63 | 4.97 | 0.01 | 0.74 | 0.24 |

At rest, on a 3×4×2 mesh of 12 distinct wave vectors, VASP gave the lines below. Each batch of displaced runs had its own run at rest, so n and P can differ in their last digits from those shown.

```
       N       E                     dE             d eps       ncg     rms          rms(c)
DAV:   1    -0.711612285064E+03   -0.71161E+03   -0.13056E+01 10785   0.190E+01    0.516E+00
DAV:   2    -0.711536359189E+03    0.75926E-01   -0.42447E+00 10965   0.180E+01    0.665E+00
DAV:   3    -0.711400660123E+03    0.13570E+00   -0.12847E+00 11295   0.491E+00    0.502E+00
DAV:   4    -0.711420892327E+03   -0.20232E-01   -0.12808E-01 11520   0.197E+00    0.543E+00
DAV:   5    -0.711417790242E+03    0.31021E-02   -0.52166E-02 11205   0.173E+00    0.653E+00
DAV:   6    -0.711474930365E+03   -0.57140E-01   -0.29308E-01 10620   0.676E+00    0.442E+00
DAV:   7    -0.711477474932E+03   -0.25446E-02   -0.21025E-01 11040   0.224E+00    0.100E+01
DAV:   8    -0.711438546893E+03    0.38928E-01   -0.63198E-02 10860   0.172E+00    0.727E+00
DAV:   9    -0.711436717006E+03    0.18299E-02   -0.11552E-02 11475   0.682E-01    0.631E+00
DAV:  10    -0.711428987243E+03    0.77298E-02   -0.12772E-02 11115   0.781E-01    0.448E+00
DAV:  11    -0.711420392173E+03    0.85951E-02   -0.41061E-02 11100   0.141E+00    0.177E+00
DAV:  12    -0.711421960485E+03   -0.15683E-02   -0.11111E-02 11505   0.793E-01    0.105E+00
DAV:  13    -0.711422262484E+03   -0.30200E-03   -0.19368E-03 11340   0.283E-01    0.105E+00
DAV:  14    -0.711422275831E+03   -0.13347E-04   -0.34405E-04 11520   0.126E-01    0.105E+00
DAV:  15    -0.711422099070E+03    0.17676E-03   -0.22104E-04  9300   0.144E-01    0.943E-01
DAV:  16    -0.711421970859E+03    0.12821E-03   -0.11350E-03 10185   0.355E-01    0.604E-01
DAV:  17    -0.711422422888E+03   -0.45203E-03   -0.18110E-03 11085   0.519E-01    0.371E-01
DAV:  18    -0.711422457572E+03   -0.34684E-04   -0.47864E-04 11430   0.121E-01    0.413E-01
DAV:  19    -0.711422504966E+03   -0.47394E-04   -0.73314E-05  7680   0.778E-02    0.419E-01
DAV:  20    -0.711422517022E+03   -0.12056E-04   -0.21683E-05  6420   0.407E-02    0.391E-01
DAV:  21    -0.711422789770E+03   -0.27275E-03   -0.24301E-04 10965   0.164E-01    0.509E-01
DAV:  22    -0.711422818332E+03   -0.28562E-04   -0.10585E-04 10335   0.541E-02    0.525E-01
DAV:  23    -0.711422818644E+03   -0.31197E-06   -0.46353E-06  4725   0.263E-02
   1 F= -.71142282E+03 E0= -.71126749E+03  d E =-.310661E+00
 E-fermi :   3.9907
```

The root mean square force is 0.013 eV/Å. The levels within 0.45 eV of the Fermi level, measured from it, are:

```
(0, 0.125, −0.25): −0.399 −0.354 −0.344 −0.300 −0.227 −0.175 −0.126 −0.106 −0.018 0.077 0.201 0.269 0.368
(0, 0.125, 0.25): −0.423 −0.373 −0.358 −0.227 −0.196 −0.171 −0.134 −0.040 0.004 0.049 0.211 0.325 0.345 0.396
(0, 0.375, −0.25): −0.435 −0.415 −0.409 −0.322 −0.279 −0.197 −0.169 −0.085 −0.018 0.028 0.131 0.173 0.275 0.430
(0, 0.375, 0.25): −0.385 −0.362 −0.274 −0.251 −0.248 −0.113 −0.077 −0.073 0.055 0.135 0.176 0.322
(0.333, −0.375, −0.25): −0.379 −0.374 −0.222 −0.104 −0.065 −0.048 −0.027 0.094 0.257 0.277 0.410
(0.333, −0.375, 0.25): −0.429 −0.429 −0.320 −0.318 −0.171 −0.140 −0.074 −0.063 0.043 0.158 0.176 0.241
(0.333, −0.125, −0.25): −0.426 −0.423 −0.354 −0.259 −0.252 −0.158 −0.080 −0.037 0.055 0.107 0.249 0.432
(0.333, −0.125, 0.25): −0.385 −0.352 −0.329 −0.308 −0.171 −0.156 −0.054 0.047 0.078 0.103 0.207 0.213
(0.333, 0.125, −0.25): −0.442 −0.304 −0.290 −0.213 −0.170 −0.133 −0.045 −0.026 0.118 0.180 0.248 0.313
(0.333, 0.125, 0.25): −0.419 −0.412 −0.329 −0.292 −0.212 −0.184 −0.144 −0.072 −0.020 0.133 0.218 0.329 0.360 0.389 0.406
(0.333, 0.375, −0.25): −0.417 −0.388 −0.380 −0.293 −0.219 −0.071 −0.071 −0.034 0.172 0.184 0.244 0.374
(0.333, 0.375, 0.25): −0.428 −0.333 −0.202 −0.145 −0.113 −0.099 0.065 0.198 0.264 0.303 0.357
```

With Gaussians of 0.15 eV this mesh has n = 13.9125 states per eV and spin, and its pairs of different states have the weight P = 168.6512 per eV².

As an example of the elements, these are the sizes in meV of pattern 1's ΔH among the levels nearest the Fermi level at (0.333, −0.125, 0.25), which lie at −0.171, −0.156, −0.054, 0.047, 0.078 and 0.103 eV:

```
Group 1
   0.45    2.74    2.91    4.41    1.09    0.45
   2.74    1.71    2.20    2.04    0.33    2.94
   2.91    2.20    0.53    1.45    0.98    0.30
   4.41    2.04    1.45    0.40    2.20    2.06
   1.09    0.33    0.98    2.20    0.20    3.50
   0.45    2.94    0.30    2.06    3.50    1.70
Group 2
   1.17    7.16    3.09    0.89    0.83    0.70
   7.16    3.64    1.33    2.85    1.98    3.14
   3.09    1.33    0.36    1.99    2.03    2.86
   0.89    2.85    1.99    1.23    2.20    1.04
   0.83    1.98    2.03    2.20    0.45    4.08
   0.70    3.14    2.86    1.04    4.08    5.79
Group 3
   7.06    3.63    2.24    3.03    1.83    3.89
   3.63    6.21    6.81    2.42    7.74    2.58
   2.24    6.81    8.53    4.22    1.29    1.66
   3.03    2.42    4.22    1.80    4.73    2.24
   1.83    7.74    1.29    4.73    3.65    5.36
   3.89    2.58    1.66    2.24    5.36    5.37
Group 4
   0.97    3.54    1.81    4.48    4.19    4.14
   3.54    3.13    2.80    3.18    1.23    1.48
   1.81    2.80    1.60    5.80    2.01    2.46
   4.48    3.18    5.80    4.69    0.86    1.65
   4.19    1.23    2.01    0.86    2.50    5.43
   4.14    1.48    2.46    1.65    5.43    3.49
Group 5
   0.48    0.57    0.46    4.58    4.72    1.88
   0.57    0.36    4.59    2.43    1.16    2.90
   0.46    4.59    4.94    5.15    0.61    2.48
   4.58    2.43    5.15    6.04    3.47    2.94
   4.72    1.16    0.61    3.47    1.55    5.36
   1.88    2.90    2.48    2.94    5.36    0.29
```

Pattern 1. VASP's last line for each group, forward and then reversed:

```
   1 F= -.71141721E+03 E0= -.71126185E+03  d E =-.310730E+00
   1 F= -.71141734E+03 E0= -.71126188E+03  d E =-.310922E+00
   1 F= -.71140753E+03 E0= -.71125213E+03  d E =-.310806E+00
   1 F= -.71140966E+03 E0= -.71125439E+03  d E =-.310546E+00
   1 F= -.71138509E+03 E0= -.71123009E+03  d E =-.309993E+00
   1 F= -.71138473E+03 E0= -.71122881E+03  d E =-.311828E+00
   1 F= -.71139275E+03 E0= -.71123730E+03  d E =-.310907E+00
   1 F= -.71139357E+03 E0= -.71123822E+03  d E =-.310695E+00
   1 F= -.71138723E+03 E0= -.71123166E+03  d E =-.311136E+00
   1 F= -.71138295E+03 E0= -.71122781E+03  d E =-.310282E+00
```

| Group | A² (meV) | DFT's work (meV) | S (meV²/eV²) | D (meV²) | Mean square (meV²) | Its λ |
| --- | --- | --- | --- | --- | --- | --- |
| 1 | 0.8435 | 9.95 | 817.843 | 0.989 | 4.353 | 0.0584 |
| 2 | 1.8724 | 27.57 | 1723.923 | 7.618 | 9.887 | 0.0683 |
| 3 | 2.8240 | 75.21 | 2645.689 | 17.310 | 15.900 | 0.0721 |
| 4 | 1.9374 | 58.69 | 2488.376 | 9.044 | 14.022 | 0.0961 |
| 5 | 3.2178 | 74.77 | 1916.825 | 10.688 | 11.280 | 0.0463 |

Pattern 2. VASP's last line for each group, forward and then reversed:

```
   1 F= -.71141719E+03 E0= -.71126174E+03  d E =-.310885E+00
   1 F= -.71141717E+03 E0= -.71126184E+03  d E =-.310662E+00
   1 F= -.71140289E+03 E0= -.71124754E+03  d E =-.310705E+00
   1 F= -.71140381E+03 E0= -.71124818E+03  d E =-.311264E+00
   1 F= -.71137845E+03 E0= -.71122328E+03  d E =-.310352E+00
   1 F= -.71138427E+03 E0= -.71122862E+03  d E =-.311316E+00
   1 F= -.71138627E+03 E0= -.71123100E+03  d E =-.310552E+00
   1 F= -.71138449E+03 E0= -.71122871E+03  d E =-.311564E+00
   1 F= -.71135804E+03 E0= -.71120265E+03  d E =-.310777E+00
   1 F= -.71135958E+03 E0= -.71120405E+03  d E =-.311053E+00
```

| Group | A² (meV) | DFT's work (meV) | S (meV²/eV²) | D (meV²) | Mean square (meV²) | Its λ |
| --- | --- | --- | --- | --- | --- | --- |
| 1 | 0.8854 | 10.19 | 873.530 | 0.993 | 4.642 | 0.0594 |
| 2 | 2.5652 | 38.43 | 2170.788 | 10.311 | 12.545 | 0.0633 |
| 3 | 3.1910 | 82.42 | 3304.943 | 14.260 | 18.914 | 0.0759 |
| 4 | 2.3840 | 74.07 | 2432.964 | 13.045 | 14.251 | 0.0794 |
| 5 | 5.4656 | 126.33 | 3074.218 | 10.700 | 17.261 | 0.0417 |

Pattern 3. VASP's last line for each group, forward and then reversed:

```
   1 F= -.71141401E+03 E0= -.71125860E+03  d E =-.310831E+00
   1 F= -.71141420E+03 E0= -.71125865E+03  d E =-.311095E+00
   1 F= -.71141286E+03 E0= -.71125733E+03  d E =-.311074E+00
   1 F= -.71141193E+03 E0= -.71125658E+03  d E =-.310690E+00
   1 F= -.71138577E+03 E0= -.71123046E+03  d E =-.310634E+00
   1 F= -.71138595E+03 E0= -.71123033E+03  d E =-.311235E+00
   1 F= -.71136774E+03 E0= -.71121065E+03  d E =-.314180E+00
   1 F= -.71136631E+03 E0= -.71121280E+03  d E =-.307018E+00
   1 F= -.71132377E+03 E0= -.71116932E+03  d E =-.308914E+00
   1 F= -.71132559E+03 E0= -.71116930E+03  d E =-.312584E+00
```

| Group | A² (meV) | DFT's work (meV) | S (meV²/eV²) | D (meV²) | Mean square (meV²) | Its λ |
| --- | --- | --- | --- | --- | --- | --- |
| 1 | 1.2186 | 16.70 | 1264.985 | 1.563 | 6.738 | 0.0626 |
| 2 | 1.2903 | 20.14 | 970.043 | 6.860 | 5.896 | 0.0591 |
| 3 | 2.8109 | 73.25 | 2743.692 | 12.097 | 15.735 | 0.0717 |
| 4 | 3.6826 | 110.85 | 4115.682 | 24.798 | 24.460 | 0.0882 |
| 5 | 8.3267 | 194.89 | 4054.838 | 17.702 | 23.232 | 0.0369 |

Here N = 2 × 6.9831 = 13.9661 per eV, which is kept at every width. Averaged over the patterns:

| Group | r | Frequency times √r (THz) | λ at 0.05 eV | λ at 0.1 eV | λ at 0.15 eV | λ at 0.2 eV | λ at 0.3 eV |
| --- | --- | --- | --- | --- | --- | --- | --- |
| 1 | 1.233 | 1.79 | 0.0431 | 0.0549 | 0.0601 | 0.0628 | 0.0659 |
| 2 | 1.079 | 2.40 | 0.0529 | 0.0603 | 0.0636 | 0.0644 | 0.0648 |
| 3 | 1.091 | 3.19 | 0.0812 | 0.0752 | 0.0732 | 0.0715 | 0.0688 |
| 4 | 1.051 | 4.01 | 0.0879 | 0.0892 | 0.0879 | 0.0870 | 0.0840 |
| 5 | 1.057 | 5.11 | 0.0449 | 0.0424 | 0.0416 | 0.0414 | 0.0411 |
| Sum |  |  | 0.3100 | 0.3220 | 0.3265 | 0.3271 | 0.3246 |

### The coupling and the temperature

| Gaussians' width (eV) | States per eV and atom at the Fermi level | λ in 68 atoms, at a fixed density of states | λ in 34 atoms, at a fixed density of states |
| --- | --- | --- | --- |
| 0.05 | 0.8215 | 0.389 | 0.310 |
| 0.1 | 0.8296 | 0.351 | 0.322 |
| 0.15 | 0.8263 | 0.340 | 0.327 |
| 0.2 | 0.8286 | 0.334 | 0.327 |
| 0.3 | 0.8474 | 0.328 | 0.325 |

The main supercell's patterns give 0.330, 0.349 and 0.340 at 0.15 eV, and their mean is λ = 0.340. Each group's standard deviation over the patterns, as a share of its mean and pooled over the supercells, is 0.05, 0.05, 0.03, 0.09 and 0.09. Times its part of λ and over √3, these give 0.0018, 0.0022, 0.0012, 0.0042 and 0.0025, which in quadrature are the sampling error. The other errors are the difference from the smaller supercell, the average's largest change over the widths at which its mesh keeps half its density of states, and the density of states' error, given above:

| Sampling | Difference from the smaller cell, its sampling included | Gaussians' width in the average | In the density of states | In quadrature |
| --- | --- | --- | --- | --- |
| 0.006 | 0.013 | 0.050 | 0.016 | 0.054 |

At 47.99 K for each THz the groups' frequencies are 87, 121, 151, 191 and 245 K. Weighted by their parts of λ, their logarithmic mean is ω_log = 148 K and their root mean square is ω₂ = 164 K.

Allen and Dynes's formula is Tc = f₁ f₂ (ω_log/1.2) exp[−1.04 (1 + λ)/(λ − μ* (1 + 0.62 λ))], with f₁ = [1 + (λ/(2.46 (1 + 3.8 μ*)))^(3/2)]^(1/3) and f₂ = 1 + (ω₂/ω_log − 1) λ²/(λ² + (1.82 (1 + 6.3 μ*) ω₂/ω_log)²). It is zero where the denominator isn't positive. For μ* = 0.1 the denominator is 0.219, f₁ = 1.010 and f₂ = 1.001. In K, at λ and at the two ends of its bar:

| Coulomb repulsion μ*, a setting | At λ = 0.34 | At λ = 0.29 | At λ = 0.39 |
| --- | --- | --- | --- |
| 0 | 2.1 | 1.2 | 3.2 |
| 0.1 | 0.21 | 0.04 | 0.57 |
| 0.13 | 0.06 | under 0.01 | 0.24 |
| 0.16 | under 0.01 | under 0.01 | 0.07 |

The electrons' heat capacity is γT, with γ = (π²k²/3) × 0.8215 per eV and atom × (1 + λ) = 2.594 mJ/K² for a mole of atoms.

The density's relative error, 0.048, moves both factors, and λ's other errors come to 0.052, so γ's bar is 1.936 × √(0.052² + [0.048 × (1 + 2λ)]²) = 0.185 mJ/K². The smaller supercell has ω_log = 147 K.

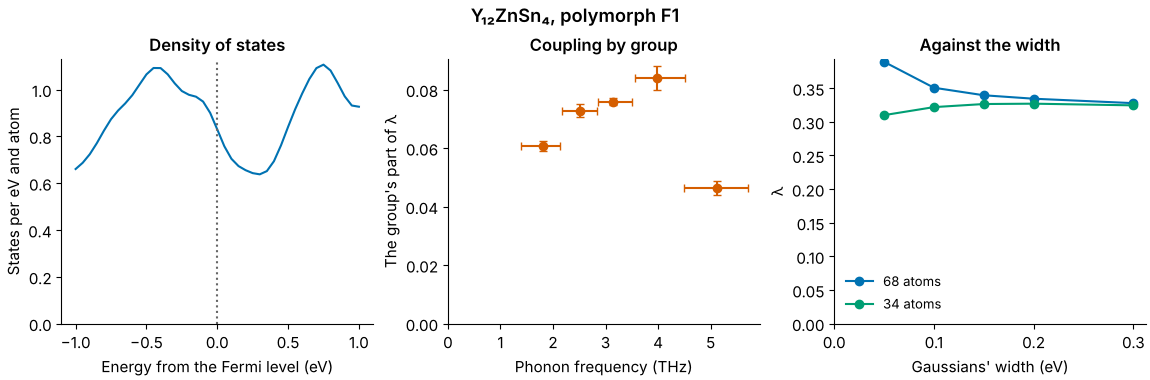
The density of states of both spins, with Gaussians of 0.1 eV (left). Each group of phonons' part of the coupling λ in the main supercell, with its range of frequencies and its sampling error (middle). The whole of λ against the width of the Gaussians that stand for the Fermi surface, at a fixed density of states (right).

### Limits

The main supercell holds 4 of the phonons' wave vectors, and the smaller one 2. In the smaller one, pairs of different states have 87% of the weight, against 94% in the main one, and the states' own shifts stand in for the rest.

The Coulomb repulsion μ* wasn't calculated, so the temperature is given for several settings, and always with the same mean phonon.

Every mode takes its group's mean correction to the stiffness, though the coupling itself softens the modes that couple most. Using the mean therefore tends to underestimate λ, which no bar covers.

The theory is isotropic and harmonic. Spin polarisation, spin fluctuations and spin–orbit coupling are left out, and no bar covers those or the functional's error.

### Wall time and hardware

Phonons by finite displacements in PET-MAD, supercells of 68 and 34 atoms: 36 s of wall time on 16 virtual x86-64 CPUs (AMD EPYC), loading included

## Molecular dynamics of Y12ZnSn4, polymorph F1

Classical molecular dynamics in a learned interatomic potential, by velocity Verlet with stochastic rescaling of the velocities and of the cell, which sample the constant-temperature, constant-pressure ensemble. It asks whether the structure survives heat, where it melts, and how its atoms move. The nuclei are classical, which overstates the heat capacity and the expansion of light or stiffly bound atoms near room temperature, and understates their motion. The potential has no explicit electrons. The runs last tens of picoseconds in small boxes, so surviving them shows that nothing happens quickly, and says nothing of slow decomposition.

Polymorph F1 has several orderings. Only F1-1 was run, and it stands for orderings that have 95% of the weight at 300 K. No run is long enough for the orderings to come to equilibrium, so each keeps the one that it began with unless atoms are seen to move.

### The box

Relaxed again in the learned potential, the cell has 17 atoms, with a = 8.077, b = 8.540 and c = 8.540 Å, α = 69.1°, β = 113.3° and γ = 113.3°. Its volume is 28.371 Å³ per atom, 1.4% less than in r²SCAN+rVV10. This is the smallest cell with its shortest edges, and all directions below refer to it.

| Atom | Element | x | y | z |
| --- | --- | --- | --- | --- |
| 1 | Zn | 0.5000 | 0.5000 | 0.5000 |
| 2 | Y | 0.2332 | 0.4809 | 0.0996 |
| 3 | Y | 0.7668 | 0.9004 | 0.5191 |
| 4 | Y | 0.2386 | 0.3789 | 0.7325 |
| 5 | Y | 0.7614 | 0.6211 | 0.2675 |
| 6 | Y | 0.8932 | 0.0810 | 0.0810 |
| 7 | Y | 0.2386 | 0.7325 | 0.3789 |
| 8 | Y | 0.2332 | 0.0996 | 0.4809 |
| 9 | Y | 0.7668 | 0.5191 | 0.9004 |
| 10 | Y | 0.5142 | 0.8084 | 0.8084 |
| 11 | Y | 0.7614 | 0.2675 | 0.6211 |
| 12 | Y | 0.1068 | 0.9190 | 0.9190 |
| 13 | Y | 0.4858 | 0.1916 | 0.1916 |
| 14 | Sn | 0.5000 | 0.8440 | 0.1560 |
| 15 | Sn | 0.0563 | 0.6754 | 0.6754 |
| 16 | Sn | 0.9437 | 0.3246 | 0.3246 |
| 17 | Sn | 0.5000 | 0.1560 | 0.8440 |

It was repeated 3×2×2 times, which gives 204 atoms and a box 15.2 Å wide at its narrowest. The time step was 3 fs, set by the lightest atom.

### Heating until it flows

Three independent runs began at 100 K and were heated at 20 K/ps at zero pressure, with the cell free to change size and shape. The first run's table has every element. Each row is a mean over 2 ps. An element's order is the projection of its 20 strongest Bragg amplitudes on those of the crystal at rest, Re Σ F(hkl) F₀(hkl)* / Σ |F₀(hkl)|². Vibration lowers it gently, and melting takes it to 0. Its move is the mean squared shift, in Å², of its atoms' mean positions since two rows before. The order counts as lost from where its mean over the atoms stays under 0.25, which sliding layers or turning groups can bring about too. The box flows from where every element's move stays over 1.5 Å².

| T (K) | Enthalpy (meV/atom) | V (Å³/atom) | Zn order | Y order | Sn order | Mean order | Zn move | Y move | Sn move |
| --- | --- | --- | --- | --- | --- | --- | --- | --- | --- |
| 120 | 0.0 | 28.522 | 0.99 | 0.99 | 0.99 | 0.99 | 0.00 | 0.00 | 0.00 |
| 160 | 8.8 | 28.539 | 0.99 | 0.99 | 0.99 | 0.99 | 0.00 | 0.00 | 0.00 |
| 199 | 19.9 | 28.514 | 0.99 | 0.98 | 0.99 | 0.98 | 0.00 | 0.00 | 0.00 |
| 239 | 29.3 | 28.648 | 0.99 | 0.98 | 0.99 | 0.98 | 0.00 | 0.00 | 0.00 |
| 279 | 42.1 | 28.560 | 0.98 | 0.97 | 0.98 | 0.98 | 0.00 | 0.00 | 0.00 |
| 319 | 51.1 | 28.579 | 0.99 | 0.97 | 0.98 | 0.97 | 0.00 | 0.00 | 0.00 |
| 358 | 60.5 | 28.711 | 0.98 | 0.97 | 0.98 | 0.97 | 0.00 | 0.00 | 0.00 |
| 398 | 72.1 | 28.675 | 0.98 | 0.96 | 0.98 | 0.97 | 0.00 | 0.00 | 0.00 |
| 438 | 77.8 | 28.719 | 0.98 | 0.96 | 0.98 | 0.97 | 0.00 | 0.00 | 0.00 |
| 478 | 86.7 | 28.835 | 0.98 | 0.96 | 0.98 | 0.96 | 0.00 | 0.00 | 0.00 |
| 518 | 103.4 | 28.939 | 0.97 | 0.95 | 0.97 | 0.96 | 0.00 | 0.00 | 0.00 |
| 557 | 110.2 | 28.745 | 0.97 | 0.94 | 0.97 | 0.95 | 0.00 | 0.00 | 0.00 |
| 597 | 129.9 | 28.936 | 0.96 | 0.94 | 0.96 | 0.94 | 0.00 | 0.00 | 0.00 |
| 637 | 136.5 | 28.884 | 0.97 | 0.94 | 0.97 | 0.94 | 0.01 | 0.00 | 0.00 |
| 677 | 141.2 | 28.950 | 0.97 | 0.93 | 0.96 | 0.94 | 0.00 | 0.00 | 0.00 |
| 716 | 152.8 | 28.993 | 0.96 | 0.93 | 0.96 | 0.94 | 0.00 | 0.00 | 0.00 |
| 756 | 175.6 | 29.193 | 0.96 | 0.92 | 0.96 | 0.93 | 0.00 | 0.00 | 0.00 |
| 796 | 175.7 | 29.114 | 0.96 | 0.92 | 0.96 | 0.93 | 0.01 | 0.00 | 0.00 |
| 836 | 180.0 | 29.127 | 0.96 | 0.92 | 0.95 | 0.93 | 0.00 | 0.00 | 0.00 |
| 876 | 199.0 | 29.268 | 0.96 | 0.92 | 0.95 | 0.93 | 0.01 | 0.00 | 0.00 |
| 915 | 209.5 | 29.191 | 0.95 | 0.91 | 0.95 | 0.92 | 0.01 | 0.00 | 0.00 |
| 955 | 226.7 | 29.273 | 0.95 | 0.91 | 0.95 | 0.92 | 0.00 | 0.00 | 0.00 |
| 995 | 232.7 | 29.414 | 0.94 | 0.90 | 0.94 | 0.91 | 0.01 | 0.00 | 0.00 |
| 1035 | 253.5 | 29.201 | 0.94 | 0.89 | 0.92 | 0.90 | 0.01 | 0.00 | 0.00 |
| 1074 | 264.6 | 29.693 | 0.93 | 0.88 | 0.93 | 0.89 | 0.01 | 0.00 | 0.00 |
| 1114 | 279.6 | 29.690 | 0.93 | 0.87 | 0.93 | 0.89 | 0.01 | 0.00 | 0.00 |
| 1154 | 272.2 | 29.543 | 0.94 | 0.88 | 0.93 | 0.90 | 0.02 | 0.01 | 0.00 |
| 1194 | 291.3 | 29.471 | 0.93 | 0.88 | 0.93 | 0.89 | 0.01 | 0.00 | 0.00 |
| 1234 | 303.1 | 29.578 | 0.94 | 0.87 | 0.92 | 0.89 | 0.01 | 0.01 | 0.00 |
| 1273 | 303.4 | 29.698 | 0.93 | 0.87 | 0.92 | 0.88 | 0.01 | 0.00 | 0.00 |
| 1313 | 319.1 | 29.573 | 0.92 | 0.85 | 0.92 | 0.87 | 0.02 | 0.01 | 0.01 |
| 1353 | 342.2 | 29.554 | 0.93 | 0.86 | 0.91 | 0.87 | 0.02 | 0.01 | 0.00 |
| 1393 | 364.2 | 29.953 | 0.91 | 0.83 | 0.90 | 0.85 | 0.03 | 0.01 | 0.01 |
| 1433 | 365.7 | 30.045 | 0.90 | 0.83 | 0.91 | 0.86 | 0.03 | 0.01 | 0.00 |
| 1472 | 367.8 | 30.058 | 0.91 | 0.84 | 0.91 | 0.86 | 0.02 | 0.01 | 0.01 |
| 1512 | 380.0 | 29.858 | 0.90 | 0.83 | 0.90 | 0.85 | 0.03 | 0.01 | 0.01 |
| 1552 | 402.6 | 30.208 | 0.91 | 0.81 | 0.88 | 0.83 | 0.02 | 0.02 | 0.01 |
| 1592 | 401.8 | 30.191 | 0.90 | 0.82 | 0.89 | 0.84 | 0.02 | 0.01 | 0.01 |
| 1631 | 423.8 | 30.342 | 0.89 | 0.80 | 0.89 | 0.83 | 0.04 | 0.02 | 0.01 |
| 1671 | 433.5 | 30.382 | 0.91 | 0.80 | 0.88 | 0.83 | 0.04 | 0.02 | 0.01 |
| 1711 | 439.6 | 30.157 | 0.90 | 0.80 | 0.88 | 0.83 | 0.04 | 0.01 | 0.01 |
| 1751 | 464.9 | 30.426 | 0.88 | 0.79 | 0.87 | 0.82 | 0.03 | 0.01 | 0.01 |
| 1791 | 486.3 | 30.403 | 0.87 | 0.78 | 0.86 | 0.80 | 0.04 | 0.02 | 0.01 |
| 1830 | 470.9 | 30.252 | 0.89 | 0.78 | 0.86 | 0.81 | 0.04 | 0.01 | 0.01 |
| 1870 | 476.9 | 30.564 | 0.88 | 0.79 | 0.88 | 0.82 | 0.04 | 0.02 | 0.01 |
| 1910 | 521.3 | 30.675 | 0.88 | 0.76 | 0.85 | 0.79 | 0.05 | 0.02 | 0.01 |
| 1950 | 535.9 | 30.750 | 0.85 | 0.75 | 0.86 | 0.78 | 0.06 | 0.02 | 0.01 |
| 1989 | 508.3 | 30.629 | 0.89 | 0.78 | 0.86 | 0.80 | 0.04 | 0.02 | 0.02 |
| 2029 | 524.1 | 30.831 | 0.85 | 0.73 | 0.83 | 0.76 | 0.07 | 0.03 | 0.02 |
| 2069 | 546.1 | 30.962 | 0.87 | 0.73 | 0.83 | 0.77 | 0.05 | 0.03 | 0.02 |
| 2109 | 598.8 | 31.084 | 0.87 | 0.71 | 0.81 | 0.74 | 0.05 | 0.03 | 0.03 |
| 2149 | 631.8 | 31.250 | 0.80 | 0.67 | 0.80 | 0.71 | 0.15 | 0.06 | 0.04 |
| 2188 | 623.0 | 31.297 | 0.82 | 0.67 | 0.78 | 0.70 | 0.11 | 0.07 | 0.08 |
| 2228 | 696.9 | 31.870 | 0.59 | 0.57 | 0.74 | 0.61 | 2.00 | 0.18 | 0.10 |
| 2268 | 754.2 | 32.547 | 0.34 | 0.29 | 0.42 | 0.33 | 10.94 | 1.41 | 1.81 |
| 2308 | 772.1 | 32.355 | 0.15 | 0.05 | 0.11 | 0.07 | 13.38 | 5.00 | 5.00 |
| 2347 | 806.8 | 32.383 | 0.08 | -0.01 | 0.02 | 0.00 | 10.66 | 6.29 | 8.04 |
| 2387 | 841.3 | 32.426 | 0.04 | -0.02 | -0.01 | -0.01 | 7.97 | 7.26 | 9.42 |
| 2427 | 856.3 | 33.058 | 0.01 | 0.00 | 0.00 | 0.00 | 16.26 | 9.51 | 9.34 |
| 2467 | 844.3 | 32.391 | -0.05 | -0.02 | 0.00 | -0.02 | 28.08 | 9.62 | 8.13 |

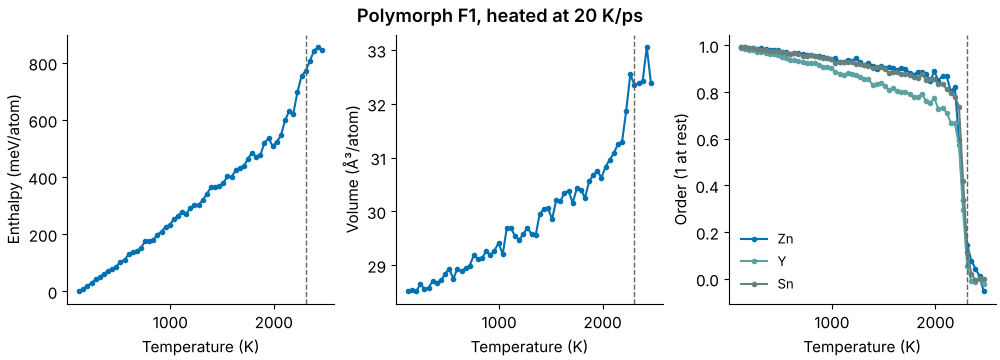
The enthalpy (from the first point), volume and each element's order as polymorph F1 is heated at 20 K/ps in the learned potential. The dashed line, at 2308 K, is where the order's mean over the atoms falls under 0.25 for good.

Heated at 20 K/ps, the crystal lost its order at about 2308 K and flowed from there. A perfect crystal with no surface superheats at this rate, so it would melt below where it flowed.

Another run, with the order's mean over the atoms, and the least move among the elements:

| T (K) | Enthalpy (meV/atom) | V (Å³/atom) | Mean order | Move |
| --- | --- | --- | --- | --- |
| 120 | 0.0 | 28.444 | 0.99 | 0.00 |
| 160 | 8.9 | 28.501 | 0.99 | 0.00 |
| 199 | 19.4 | 28.549 | 0.98 | 0.00 |
| 239 | 29.8 | 28.571 | 0.98 | 0.00 |
| 279 | 40.6 | 28.623 | 0.98 | 0.00 |
| 319 | 53.0 | 28.590 | 0.97 | 0.00 |
| 358 | 65.9 | 28.777 | 0.97 | 0.00 |
| 398 | 71.0 | 28.826 | 0.97 | 0.00 |
| 438 | 86.4 | 28.755 | 0.96 | 0.00 |
| 478 | 98.6 | 28.825 | 0.96 | 0.00 |
| 518 | 105.3 | 28.791 | 0.96 | 0.00 |
| 557 | 118.5 | 29.045 | 0.95 | 0.00 |
| 597 | 131.4 | 29.011 | 0.95 | 0.00 |
| 637 | 135.4 | 28.949 | 0.95 | 0.00 |
| 677 | 142.1 | 28.981 | 0.94 | 0.00 |
| 716 | 153.4 | 28.957 | 0.94 | 0.00 |
| 756 | 163.8 | 29.237 | 0.93 | 0.00 |
| 796 | 182.9 | 29.234 | 0.93 | 0.00 |
| 836 | 190.8 | 29.243 | 0.92 | 0.00 |
| 876 | 202.3 | 29.279 | 0.92 | 0.00 |
| 915 | 234.8 | 29.318 | 0.90 | 0.00 |
| 955 | 229.9 | 29.486 | 0.91 | 0.00 |
| 995 | 237.5 | 29.399 | 0.90 | 0.00 |
| 1035 | 259.9 | 29.539 | 0.89 | 0.00 |
| 1074 | 271.9 | 29.492 | 0.90 | 0.00 |
| 1114 | 259.4 | 29.643 | 0.90 | 0.00 |
| 1154 | 277.4 | 29.495 | 0.90 | 0.00 |
| 1194 | 287.8 | 29.504 | 0.89 | 0.00 |
| 1234 | 298.8 | 29.691 | 0.89 | 0.00 |
| 1273 | 317.3 | 29.720 | 0.87 | 0.00 |
| 1313 | 317.5 | 29.830 | 0.87 | 0.01 |
| 1353 | 350.6 | 29.809 | 0.86 | 0.01 |
| 1393 | 347.5 | 29.814 | 0.86 | 0.01 |
| 1433 | 354.5 | 29.907 | 0.86 | 0.01 |
| 1472 | 371.6 | 29.729 | 0.85 | 0.01 |
| 1512 | 376.7 | 29.872 | 0.85 | 0.01 |
| 1552 | 393.0 | 30.322 | 0.84 | 0.01 |
| 1592 | 405.9 | 29.963 | 0.84 | 0.01 |
| 1631 | 419.5 | 30.402 | 0.83 | 0.01 |
| 1671 | 418.7 | 30.174 | 0.83 | 0.01 |
| 1711 | 469.9 | 30.308 | 0.80 | 0.01 |
| 1751 | 492.1 | 30.420 | 0.80 | 0.01 |
| 1791 | 482.9 | 30.484 | 0.80 | 0.01 |
| 1830 | 491.5 | 30.400 | 0.79 | 0.02 |
| 1870 | 493.7 | 30.613 | 0.79 | 0.01 |
| 1910 | 516.9 | 30.413 | 0.78 | 0.02 |
| 1950 | 522.3 | 30.724 | 0.76 | 0.02 |
| 1989 | 580.4 | 30.988 | 0.72 | 0.08 |
| 2029 | 589.3 | 31.128 | 0.67 | 0.29 |
| 2069 | 606.5 | 31.271 | 0.63 | 0.58 |
| 2109 | 639.0 | 30.809 | 0.57 | 0.77 |
| 2149 | 703.5 | 31.598 | 0.42 | 1.03 |
| 2188 | 735.6 | 31.776 | 0.12 | 2.58 |
| 2228 | 749.6 | 31.803 | 0.02 | 5.63 |
| 2268 | 808.1 | 32.416 | 0.00 | 7.48 |
| 2308 | 819.8 | 32.279 | 0.01 | 8.53 |
| 2347 | 838.8 | 32.279 | 0.00 | 9.71 |

Another run, with the order's mean over the atoms, and the least move among the elements:

| T (K) | Enthalpy (meV/atom) | V (Å³/atom) | Mean order | Move |
| --- | --- | --- | --- | --- |
| 120 | 0.0 | 28.473 | 0.99 | 0.00 |
| 160 | 10.0 | 28.549 | 0.99 | 0.00 |
| 199 | 21.1 | 28.514 | 0.98 | 0.00 |
| 239 | 31.0 | 28.541 | 0.98 | 0.00 |
| 279 | 40.5 | 28.633 | 0.98 | 0.00 |
| 319 | 54.4 | 28.628 | 0.97 | 0.00 |
| 358 | 63.7 | 28.671 | 0.97 | 0.00 |
| 398 | 70.6 | 28.613 | 0.96 | 0.00 |
| 438 | 84.5 | 28.761 | 0.96 | 0.00 |
| 478 | 93.1 | 28.823 | 0.96 | 0.00 |
| 518 | 105.0 | 28.805 | 0.95 | 0.00 |
| 557 | 115.0 | 28.846 | 0.95 | 0.00 |
| 597 | 128.0 | 28.954 | 0.95 | 0.00 |
| 637 | 137.4 | 28.903 | 0.94 | 0.00 |
| 677 | 150.5 | 29.193 | 0.94 | 0.00 |
| 716 | 169.0 | 29.188 | 0.94 | 0.00 |
| 756 | 170.1 | 29.058 | 0.94 | 0.00 |
| 796 | 177.9 | 29.217 | 0.93 | 0.00 |
| 836 | 185.1 | 29.050 | 0.93 | 0.00 |
| 876 | 218.5 | 29.383 | 0.91 | 0.00 |
| 915 | 219.4 | 29.411 | 0.91 | 0.00 |
| 955 | 220.3 | 29.334 | 0.91 | 0.00 |
| 995 | 226.8 | 29.255 | 0.92 | 0.00 |
| 1035 | 237.2 | 29.319 | 0.91 | 0.00 |
| 1074 | 259.6 | 29.642 | 0.91 | 0.00 |
| 1114 | 268.8 | 29.447 | 0.90 | 0.00 |
| 1154 | 276.8 | 29.630 | 0.89 | 0.00 |
| 1194 | 283.0 | 29.463 | 0.88 | 0.00 |
| 1234 | 313.7 | 29.820 | 0.87 | 0.00 |
| 1273 | 331.4 | 29.819 | 0.86 | 0.00 |
| 1313 | 322.4 | 29.500 | 0.88 | 0.00 |
| 1353 | 342.7 | 29.942 | 0.87 | 0.01 |
| 1393 | 341.6 | 29.775 | 0.86 | 0.01 |
| 1433 | 350.4 | 29.862 | 0.86 | 0.01 |
| 1472 | 372.9 | 29.864 | 0.85 | 0.01 |
| 1512 | 387.3 | 29.845 | 0.85 | 0.01 |
| 1552 | 388.8 | 29.817 | 0.85 | 0.01 |
| 1592 | 418.8 | 30.096 | 0.83 | 0.01 |
| 1631 | 402.0 | 30.077 | 0.84 | 0.01 |
| 1671 | 422.4 | 30.213 | 0.82 | 0.01 |
| 1711 | 446.7 | 30.395 | 0.81 | 0.01 |
| 1751 | 471.7 | 30.289 | 0.81 | 0.01 |
| 1791 | 481.3 | 30.388 | 0.80 | 0.01 |
| 1830 | 498.4 | 30.872 | 0.80 | 0.02 |
| 1870 | 489.7 | 30.283 | 0.79 | 0.01 |
| 1910 | 514.5 | 30.538 | 0.78 | 0.02 |
| 1950 | 503.7 | 30.565 | 0.79 | 0.02 |
| 1989 | 526.5 | 30.741 | 0.79 | 0.01 |
| 2029 | 560.4 | 30.965 | 0.75 | 0.03 |
| 2069 | 555.9 | 30.910 | 0.77 | 0.02 |
| 2109 | 570.3 | 30.890 | 0.76 | 0.04 |
| 2149 | 560.7 | 30.854 | 0.77 | 0.02 |
| 2188 | 607.6 | 31.169 | 0.73 | 0.03 |
| 2228 | 577.0 | 30.844 | 0.76 | 0.02 |
| 2268 | 627.6 | 31.155 | 0.72 | 0.03 |
| 2308 | 685.5 | 31.601 | 0.67 | 0.05 |
| 2347 | 739.5 | 31.933 | 0.50 | 0.57 |
| 2387 | 794.4 | 32.154 | 0.14 | 3.60 |
| 2427 | 837.2 | 32.671 | 0.03 | 6.52 |
| 2467 | 840.5 | 32.745 | 0.01 | 9.96 |
| 2507 | 904.4 | 33.143 | 0.02 | 11.52 |
| 2546 | 864.1 | 32.362 | 0.01 | 14.80 |

Read in the same way, the runs give:

| Run | Order lost (K) | Flows (K) |
| --- | --- | --- |
| 1 | 2308 | 2308 |
| 2 | 2188 | 2188 |
| 3 | 2387 | 2387 |

Over 3 independent heating runs the order was lost at 2294 ± 58 K. That error is the runs' scatter, and leaves out the potential's own. It is the standard error of the mean, or half the step between rows if that is larger.

### The crystal beside its own melt

A second copy of the box was melted, and cooled to 1630 K. That melt and the crystal were each followed there for 8 ps at zero pressure. The enthalpy is from the crystal at rest. Errors are from five blocks, and are doubled, since blocks so short are correlated.

|  | Enthalpy (meV/atom) | V (Å³/atom) |
| --- | --- | --- |
| Crystal | 456.7 ± 5.8 | 30.241 ± 0.091 |
| Melt | 586.7 ± 12.2 | 31.094 ± 0.131 |

So the heat of melting at that temperature is 586.7 − 456.7 = 130 ± 13 meV per atom, and the volume changes by 31.094/30.241 − 1 = 3%. A melt that is thick at that temperature may not have had time to settle, which those errors leave out.

A surface takes away the barrier to melting, so such a melt was stacked on a slab of the crystal 43.5 Å thick, cut across the a axis where that leaves the least dipole. That gave 612 atoms, 67.0 Å long, with two interfaces of 284 Å². Copies settled for 4 ps at each temperature and then ran for 40 ps at zero pressure. Melting takes up heat and freezing gives it out, so the enthalpy shows which side grows. The table has it in meV per atom, from the mean of each run's first three values.

| Time (ps) | 1290 K | 1450 K | 1620 K | 1780 K | 1940 K | 2100 K |
| --- | --- | --- | --- | --- | --- | --- |
| 1 | -4.8 | 2.2 | 3.1 | -5.6 | -17.1 | -13.9 |
| 3 | -1.3 | 6.1 | -1.9 | 0.7 | -0.4 | 3.2 |
| 5 | 6.1 | -8.3 | -1.2 | 5.0 | 17.5 | 10.7 |
| 7 | -0.3 | -7.7 | 4.1 | 9.8 | 21.5 | 18.5 |
| 9 | 3.8 | -15.2 | 16.3 | 11.0 | 28.4 | 14.0 |
| 11 | -5.5 | -17.1 | 2.9 | 14.1 | 23.4 | 16.6 |
| 13 | -3.5 | -11.6 | -6.5 | 10.5 | 38.1 | 37.3 |
| 15 | -8.6 | -7.8 | -10.5 | 11.3 | 37.8 | 47.5 |
| 17 | -7.9 | -15.8 | -5.7 | 5.7 | 49.5 | 37.5 |
| 19 | -3.0 | -18.1 | -8.1 | 16.9 | 69.4 | 22.2 |
| 21 | -6.3 | -19.4 | -2.5 | 28.5 | 57.9 | 40.9 |
| 23 | -1.3 | -18.4 | 12.5 | 21.3 | 68.3 | 34.4 |
| 25 | -10.9 | -26.0 | 1.5 | 16.1 | 77.5 | 31.7 |
| 27 | -10.2 | -17.5 | -6.7 | 19.6 | 56.7 | 27.0 |
| 29 | -13.7 | -11.8 | -8.9 | 4.2 | 43.0 | 20.4 |
| 31 | -10.5 | -8.9 | -23.6 | 15.7 | 64.3 | 35.8 |
| 33 | -7.3 | -12.9 | -11.5 | 18.4 | 61.4 | 34.3 |
| 35 | -5.7 | -18.2 | -13.6 | 14.0 | 47.2 | 38.3 |
| 37 | -10.1 | -16.8 | -8.7 | 18.0 | 59.6 | 46.0 |
| 39 | -10.6 | -21.7 | -13.4 | 28.5 | 50.2 | 45.9 |

The mean of the last three values, over the heat of melting of 130 meV per atom, is the run's rise, which is about the share of the box that melted between those times. It misses what melted sooner, so it can be small in a hot run whose slab has gone. Its error is from the scatter between successive values, taken 1.6 times since they are correlated. The table also gives the share of each element's atoms in the slab that ended within 1.5 Å of where they began, and the share of the melt's atoms within 0.7 Å of the crystal's lattice, carried on beyond its faces, at the start and at the end. A run melts if its rise is over 6% and over twice its error. If instead no element kept 30% of its places, its slab counts as gone, by melting while it settled, provided that a colder run melted. Otherwise it has only left its places, as sliding would do too. It grows if half the melt ends on the lattice, or if the enthalpy fell by 6% and the share on the lattice rose by 10 points, since a cold melt also gives out heat by relaxing.

| T (K) | Rise (%) | Zn kept (%) | Y kept (%) | Sn kept (%) | Melt on the lattice (%) | Verdict |
| --- | --- | --- | --- | --- | --- | --- |
| 1290 | -7 ± 3 | 88 | 97 | 95 | 6 to 6 | steady |
| 1450 | -15 ± 4 | 79 | 87 | 86 | 3 to 2 | steady |
| 1620 | -9 ± 6 | 75 | 82 | 82 | 3 to 5 | steady |
| 1780 | 16 ± 5 | 50 | 64 | 69 | 5 to 1 | melts |
| 1940 | 40 ± 9 | 0 | 1 | 2 | 2 to 2 | melts |
| 2100 | 33 ± 7 | 0 | 0 | 0 | 4 to 4 | melts |

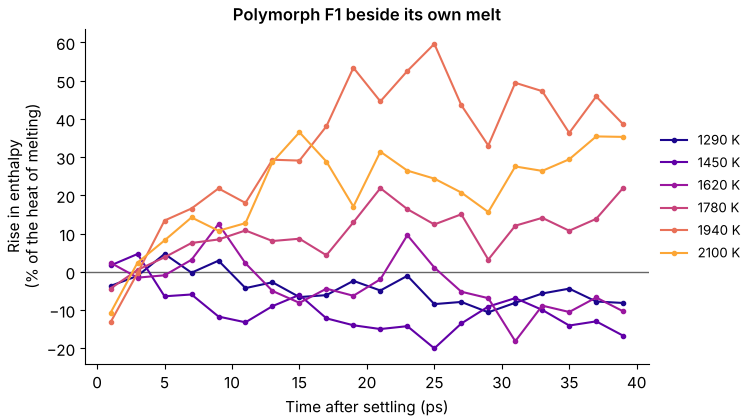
The enthalpy of a box of polymorph F1 and its melt against time, at 6 temperatures, from each run's start and as a share of the heat of melting. A rising line is melting, and a falling one is growth or a relaxing melt. A level line is a slab that neither melts nor grows, or one that has already gone.

Beside its own melt it melted from 1780 K, and at 1620 K did not clearly melt in 40 ps. It was never seen to grow, so the melting point may be well below 1780 K, and below runs in which the slab stood. A complex crystal grows far more slowly than it melts, and a slab this thin can melt a little below the bulk. This is melting to a liquid of the same composition, and a real sample may first split into other compounds, which takes longer than any of these runs.

### Runs at fixed temperatures

Independent runs began from the crystal at rest. Each settled for 10 ps and was measured for 20 ps at zero pressure, and then ran for 20 ps in its mean cell with a weak thermostat, so that the vibrations are undisturbed. The temperatures were chosen from the runs above. The enthalpy is measured from the crystal at rest, and errors are from five blocks.

| T set (K) | T found (K) | Enthalpy (meV/atom) | V (Å³/atom) | a (Å) | b (Å) | c (Å) | α (°) | β (°) | γ (°) |
| --- | --- | --- | --- | --- | --- | --- | --- | --- | --- |
| 300 | 301 | 78.6 ± 1.4 | 28.623 ± 0.018 | 8.105 ± 0.011 | 8.563 ± 0.005 | 8.567 ± 0.006 | 69.03 ± 0.06 | 113.40 ± 0.07 | 113.35 ± 0.04 |
| 650 | 655 | 173.9 ± 2.2 | 29.027 ± 0.029 | 8.123 ± 0.004 | 8.621 ± 0.009 | 8.607 ± 0.017 | 69.26 ± 0.11 | 113.36 ± 0.15 | 113.48 ± 0.15 |
| 975 | 968 | 260.1 ± 1.8 | 29.356 ± 0.028 | 8.139 ± 0.013 | 8.649 ± 0.008 | 8.653 ± 0.010 | 69.03 ± 0.06 | 113.32 ± 0.14 | 113.22 ± 0.10 |
| 1300 | 1290 | 351.7 ± 2.6 | 29.673 ± 0.046 | 8.136 ± 0.013 | 8.706 ± 0.012 | 8.679 ± 0.010 | 68.95 ± 0.12 | 113.12 ± 0.09 | 113.10 ± 0.15 |
| 1650 | 1658 | 464.0 ± 7.1 | 30.200 ± 0.057 | 8.140 ± 0.017 | 8.770 ± 0.032 | 8.748 ± 0.014 | 69.14 ± 0.11 | 112.93 ± 0.16 | 113.12 ± 0.15 |

A run that is still changing shows a drift. These are successive tenths of each measured stretch, as the enthalpy in meV per atom and V in Å³ per atom.

| Tenth | 300 K | 650 K | 975 K | 1300 K | 1650 K |
| --- | --- | --- | --- | --- | --- |
| 1 | 75.3, 28.590 | 183.5, 29.156 | 267.1, 29.464 | 347.8, 29.728 | 474.1, 30.050 |
| 2 | 74.7, 28.594 | 169.8, 29.104 | 254.9, 29.434 | 345.1, 29.518 | 455.8, 30.017 |
| 3 | 81.4, 28.619 | 174.0, 28.964 | 255.5, 29.372 | 346.9, 29.651 | 435.5, 30.213 |
| 4 | 84.2, 28.611 | 178.4, 28.940 | 256.6, 29.402 | 343.3, 29.723 | 463.7, 30.188 |
| 5 | 81.1, 28.700 | 176.9, 28.967 | 258.0, 29.281 | 350.3, 29.800 | 444.3, 30.286 |
| 6 | 79.1, 28.599 | 175.6, 29.107 | 253.1, 29.351 | 354.1, 29.615 | 451.3, 30.341 |
| 7 | 78.2, 28.673 | 166.8, 28.924 | 254.1, 29.310 | 365.7, 29.985 | 469.8, 30.134 |
| 8 | 79.3, 28.679 | 163.4, 29.073 | 273.7, 29.267 | 349.6, 29.642 | 473.2, 30.102 |
| 9 | 77.2, 28.592 | 170.1, 29.023 | 262.9, 29.353 | 349.3, 29.610 | 483.1, 30.086 |
| 10 | 75.5, 28.571 | 181.0, 29.010 | 264.9, 29.320 | 365.2, 29.457 | 488.9, 30.579 |

Straight lines were put through the runs at 300, 650, 975, 1300 and 1650 K. They take the two coldest runs, and further ones for as long as the framework stands, no element diffuses and the relaxed frame stays within 3 meV per atom of the coldest's (below). A line's slope is Σ (T − T̄) y / Σ (T − T̄)², where T is the temperature found and Σ (T − T̄)² = 1122437 K². With y = ln V, the volume's expansion is 43.392/1122437 = 39 ± 1 × 10⁻⁶/K. The same for a, b and c gives 3 ± 2, 17 ± 2 and 15 ± 1 × 10⁻⁶/K. With y the enthalpy in meV, the heat capacity is 318025/1122437 = 0.2833 meV/K per atom, or 3.29 ± 0.05 k. The errors are from the blocks' errors, or from the points' scatter about the line where that is larger. These are means over that range with classical nuclei, and a classical harmonic crystal has exactly 3 k.

### Whether it survives

The last frame of each run was relaxed at 0 K, cell and all. A crystal that only vibrated returns to its starting energy, one that gathered defects ends above it, and an end below it is a lower structure or distortion that this box can hold. The framework counts as standing if the order's mean over the atoms is over 0.2 and some element's is over 0.3.

| T (K) | Zn order | Y order | Sn order | Mean order | Relaxed energy (meV/atom) | Relaxed V (Å³/atom) | Atoms off their sites |
| --- | --- | --- | --- | --- | --- | --- | --- |
| 300 | 0.99 | 0.97 | 0.98 | 0.98 | 0.0 | 28.370 | 0 |
| 650 | 0.97 | 0.93 | 0.96 | 0.94 | 0.0 | 28.369 | 0 |
| 975 | 0.95 | 0.90 | 0.94 | 0.91 | 0.0 | 28.369 | 0 |
| 1300 | 0.93 | 0.86 | 0.91 | 0.87 | 0.0 | 28.371 | 0 |
| 1650 | 0.89 | 0.80 | 0.88 | 0.82 | 0.0 | 28.369 | 0 |

The framework stood for 50 ps at 300, 650, 975, 1300 and 1650 K. Relaxed at 0 K, the last frame from 300, 650, 975, 1300 and 1650 K returned to the starting structure. No element's own diffusion was resolved while the framework stood.

### Thermal motion

The atoms' paths were followed over the last 40 ps of each run.

The mean squared displacement of Zn, in Å²:

| Time (ps) | 300 K | 650 K | 975 K | 1300 K | 1650 K |
| --- | --- | --- | --- | --- | --- |
| 0.05 | 0.028 | 0.061 | 0.088 | 0.113 | 0.150 |
| 0.10 | 0.086 | 0.190 | 0.271 | 0.349 | 0.463 |
| 0.15 | 0.130 | 0.291 | 0.415 | 0.540 | 0.727 |
| 0.26 | 0.132 | 0.319 | 0.467 | 0.628 | 0.904 |
| 0.46 | 0.112 | 0.275 | 0.437 | 0.604 | 0.964 |
| 0.77 | 0.093 | 0.225 | 0.333 | 0.483 | 0.768 |
| 1.33 | 0.115 | 0.278 | 0.411 | 0.546 | 0.818 |
| 2.29 | 0.092 | 0.228 | 0.357 | 0.505 | 0.787 |
| 3.98 | 0.115 | 0.245 | 0.374 | 0.543 | 0.824 |
| 6.02 | 0.103 | 0.263 | 0.374 | 0.494 | 0.833 |
| 8.01 | 0.099 | 0.237 | 0.361 | 0.497 | 0.863 |
| 10.00 | 0.093 | 0.243 | 0.381 | 0.578 | 0.757 |
| 11.98 | 0.102 | 0.245 | 0.384 | 0.532 | 0.919 |
| 13.97 | 0.088 | 0.238 | 0.363 | 0.518 | 0.755 |
| 16.01 | 0.083 | 0.247 | 0.330 | 0.571 | 0.733 |

The mean squared displacement of Y, in Å²:

| Time (ps) | 300 K | 650 K | 975 K | 1300 K | 1650 K |
| --- | --- | --- | --- | --- | --- |
| 0.05 | 0.019 | 0.043 | 0.064 | 0.085 | 0.110 |
| 0.10 | 0.054 | 0.122 | 0.183 | 0.247 | 0.323 |
| 0.15 | 0.069 | 0.163 | 0.249 | 0.344 | 0.468 |
| 0.26 | 0.059 | 0.150 | 0.240 | 0.339 | 0.500 |
| 0.46 | 0.053 | 0.130 | 0.219 | 0.311 | 0.478 |
| 0.77 | 0.046 | 0.115 | 0.182 | 0.265 | 0.406 |
| 1.33 | 0.052 | 0.132 | 0.212 | 0.295 | 0.427 |
| 2.29 | 0.050 | 0.119 | 0.191 | 0.273 | 0.422 |
| 3.98 | 0.051 | 0.120 | 0.196 | 0.293 | 0.424 |
| 6.02 | 0.053 | 0.121 | 0.197 | 0.277 | 0.434 |
| 8.01 | 0.051 | 0.119 | 0.199 | 0.287 | 0.430 |
| 10.00 | 0.050 | 0.121 | 0.200 | 0.293 | 0.426 |
| 11.98 | 0.052 | 0.120 | 0.196 | 0.286 | 0.435 |
| 13.97 | 0.048 | 0.120 | 0.198 | 0.277 | 0.416 |
| 16.01 | 0.050 | 0.120 | 0.190 | 0.288 | 0.427 |

The mean squared displacement of Sn, in Å²:

| Time (ps) | 300 K | 650 K | 975 K | 1300 K | 1650 K |
| --- | --- | --- | --- | --- | --- |
| 0.05 | 0.015 | 0.033 | 0.048 | 0.065 | 0.083 |
| 0.10 | 0.042 | 0.096 | 0.140 | 0.192 | 0.250 |
| 0.15 | 0.058 | 0.138 | 0.204 | 0.284 | 0.383 |
| 0.26 | 0.056 | 0.145 | 0.223 | 0.318 | 0.462 |
| 0.46 | 0.044 | 0.106 | 0.174 | 0.254 | 0.376 |
| 0.77 | 0.038 | 0.098 | 0.151 | 0.222 | 0.338 |
| 1.33 | 0.043 | 0.111 | 0.174 | 0.247 | 0.357 |
| 2.29 | 0.041 | 0.098 | 0.156 | 0.228 | 0.347 |
| 3.98 | 0.044 | 0.107 | 0.160 | 0.249 | 0.358 |
| 6.02 | 0.045 | 0.108 | 0.161 | 0.231 | 0.363 |
| 8.01 | 0.043 | 0.103 | 0.163 | 0.242 | 0.353 |
| 10.00 | 0.042 | 0.104 | 0.167 | 0.240 | 0.351 |
| 11.98 | 0.043 | 0.105 | 0.161 | 0.243 | 0.361 |
| 13.97 | 0.042 | 0.100 | 0.166 | 0.234 | 0.355 |
| 16.01 | 0.043 | 0.102 | 0.164 | 0.242 | 0.344 |

U is the variance of an atom's position along one direction, for the atoms that kept to one site, with their mean position over each picosecond within 1 Å of it, and B = 8π²U is the thermal factor that diffraction would measure. Their errors are from the scatter among copies of one site, and from how far the run was off its temperature, and are doubled, since the copies don't move independently. The counts and the furthest move compare an atom's mean position in the last picosecond with that in the first, so they leave out vibration and fast turning. D is a sixth of the slope of the mean squared displacement, between a tenth and four tenths of the run. It is resolved if it's over three times its error, from resampling the atoms, and ten atoms went beyond 2 Å, or if it's over twice its error and five went beyond 6 Å. The element then diffuses if two went beyond 6 Å, and otherwise D is an upper limit. Short of that, it changes place if any atom went beyond 2 Å, and strays if over a quarter of its atoms didn't keep to one site. Otherwise it vibrates, off its site if half its atoms ended over 0.5 Å from any.

| T (K) | Element | Atoms | Kept one site | Median from a site (Å) | U (Å²) | B (Å²) | Over 2 Å | Over 6 Å | Furthest (Å) | D (cm²/s) | Verdict |
| --- | --- | --- | --- | --- | --- | --- | --- | --- | --- | --- | --- |
| 300 | Zn | 12 | 12 | 0.03 | 0.0167 ± 0.0008 | 1.32 ± 0.06 | 0 | 0 | 0.1 | not resolved | vibrates |
| 300 | Y | 144 | 144 | 0.02 | 0.0083 ± 0.0001 | 0.66 ± 0.01 | 0 | 0 | 0.1 | not resolved | vibrates |
| 300 | Sn | 48 | 48 | 0.02 | 0.0070 ± 0.0001 | 0.55 ± 0.01 | 0 | 0 | 0.1 | not resolved | vibrates |
| 650 | Zn | 12 | 12 | 0.05 | 0.0406 ± 0.0020 | 3.21 ± 0.16 | 0 | 0 | 0.2 | not resolved | vibrates |
| 650 | Y | 144 | 144 | 0.03 | 0.0206 ± 0.0004 | 1.63 ± 0.03 | 0 | 0 | 0.1 | not resolved | vibrates |
| 650 | Sn | 48 | 48 | 0.03 | 0.0176 ± 0.0004 | 1.39 ± 0.03 | 0 | 0 | 0.1 | not resolved | vibrates |
| 975 | Zn | 12 | 12 | 0.08 | 0.0618 ± 0.0025 | 4.88 ± 0.20 | 0 | 0 | 0.2 | not resolved | vibrates |
| 975 | Y | 144 | 144 | 0.04 | 0.0332 ± 0.0006 | 2.62 ± 0.05 | 0 | 0 | 0.2 | not resolved | vibrates |
| 975 | Sn | 48 | 48 | 0.04 | 0.0276 ± 0.0006 | 2.18 ± 0.05 | 0 | 0 | 0.2 | not resolved | vibrates |
| 1300 | Zn | 12 | 12 | 0.14 | 0.0859 ± 0.0029 | 6.78 ± 0.23 | 0 | 0 | 0.4 | not resolved | vibrates |
| 1300 | Y | 144 | 144 | 0.07 | 0.0473 ± 0.0008 | 3.73 ± 0.07 | 0 | 0 | 0.3 | not resolved | vibrates |
| 1300 | Sn | 48 | 48 | 0.06 | 0.0400 ± 0.0010 | 3.15 ± 0.08 | 0 | 0 | 0.3 | not resolved | vibrates |
| 1650 | Zn | 12 | 12 | 0.18 | 0.1340 ± 0.0063 | 10.58 ± 0.50 | 0 | 0 | 0.6 | not resolved | vibrates |
| 1650 | Y | 144 | 144 | 0.09 | 0.0709 ± 0.0010 | 5.60 ± 0.08 | 0 | 0 | 0.4 | not resolved | vibrates |
| 1650 | Sn | 48 | 48 | 0.08 | 0.0589 ± 0.0013 | 4.65 ± 0.10 | 0 | 0 | 0.2 | not resolved | vibrates |

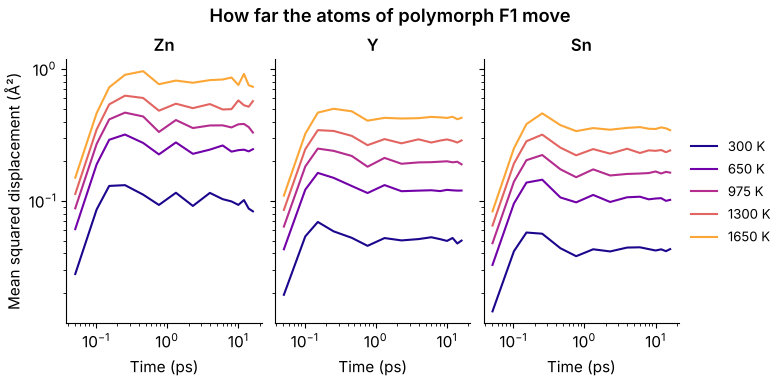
Each element's mean squared displacement against time in polymorph F1, with no defects put in. A level line is bounded motion, such as vibration or a group's turning, and one that keeps rising is hopping, diffusion or the sliding of layers or chains.

### Radial distributions

g(r) is the density of one element's atoms at a distance r from another's, over their mean density. It was gathered in the mean cell in steps of 0.05 Å, and is printed in steps of 0.1 Å from the first that isn't empty.

At 300 K:

| r (Å) | Zn–Zn | Zn–Y | Zn–Sn | Y–Y | Y–Sn | Sn–Sn |
| --- | --- | --- | --- | --- | --- | --- |
| 2.75 | 0 | 0.02 | 0 | 0 | 0 | 0.02 |
| 2.85 | 0 | 0.36 | 0.02 | 0 | 0.06 | 0.33 |
| 2.95 | 0 | 2.30 | 0.19 | 0 | 1.46 | 1.82 |
| 3.05 | 0 | 5.37 | 0.76 | 0 | 5.12 | 1.82 |
| 3.15 | 0 | 6.63 | 2.47 | 0.03 | 7.83 | 0.99 |
| 3.25 | 0 | 5.12 | 4.27 | 0.36 | 6.48 | 0.26 |
| 3.35 | 0 | 3.26 | 3.89 | 1.68 | 3.82 | 0.02 |
| 3.45 | 0 | 1.60 | 3.65 | 3.57 | 2.10 | 0 |
| 3.55 | 0 | 0.54 | 1.64 | 4.68 | 0.90 | 0 |
| 3.65 | 0 | 0.17 | 1.11 | 4.42 | 0.26 | 0 |
| 3.75 | 0 | 0.05 | 1.47 | 3.29 | 0.06 | 0 |
| 3.85 | 0 | 0.05 | 2.48 | 1.82 | 0 | 0 |
| 3.95 | 0 | 0.13 | 3.25 | 0.83 | 0 | 0 |
| 4.05 | 0 | 0.31 | 2.57 | 0.39 | 0 | 0.01 |
| 4.15 | 0 | 0.54 | 1.47 | 0.46 | 0 | 0.03 |
| 4.25 | 0 | 0.79 | 0.44 | 0.64 | 0 | 0.33 |
| 4.35 | 0 | 0.80 | 0.11 | 0.63 | 0 | 1.44 |
| 4.45 | 0 | 0.53 | 0.04 | 0.43 | 0 | 3.18 |
| 4.55 | 0 | 0.24 | 0 | 0.29 | 0 | 3.59 |
| 4.65 | 0 | 0.10 | 0 | 0.34 | 0 | 2.27 |
| 4.75 | 0 | 0.02 | 0 | 0.39 | 0.04 | 0.82 |
| 4.85 | 0 | 0 | 0.02 | 0.40 | 0.16 | 0.22 |
| 4.95 | 0 | 0 | 0.16 | 0.55 | 0.32 | 0.49 |
| 5.05 | 0 | 0 | 0.64 | 1.00 | 0.46 | 1.45 |
| 5.15 | 0 | 0.04 | 1.46 | 1.31 | 0.73 | 2.29 |
| 5.25 | 0 | 0.23 | 2.12 | 1.22 | 1.29 | 1.96 |
| 5.35 | 0 | 0.78 | 1.64 | 0.76 | 1.71 | 1.18 |
| 5.45 | 0 | 1.78 | 0.72 | 0.40 | 1.76 | 1.01 |
| 5.55 | 0 | 2.60 | 0.22 | 0.29 | 1.61 | 0.93 |
| 5.65 | 0 | 2.68 | 0.02 | 0.55 | 1.64 | 0.67 |
| 5.75 | 0 | 2.21 | 0 | 1.16 | 1.86 | 0.25 |
| 5.85 | 0 | 1.89 | 0 | 1.68 | 1.96 | 0.06 |
| 5.95 | 0 | 1.82 | 0.04 | 1.79 | 1.60 | 0.06 |

At 650 K:

| r (Å) | Zn–Zn | Zn–Y | Zn–Sn | Y–Y | Y–Sn | Sn–Sn |
| --- | --- | --- | --- | --- | --- | --- |
| 2.65 | 0 | 0.02 | 0.02 | 0 | 0 | 0.05 |
| 2.75 | 0 | 0.35 | 0.07 | 0 | 0.02 | 0.13 |
| 2.85 | 0 | 1.43 | 0.23 | 0 | 0.42 | 0.66 |
| 2.95 | 0 | 3.01 | 0.65 | 0.01 | 1.98 | 1.20 |
| 3.05 | 0 | 4.34 | 1.34 | 0.04 | 4.92 | 1.38 |
| 3.15 | 0 | 4.77 | 2.23 | 0.21 | 6.28 | 1.00 |
| 3.25 | 0 | 4.10 | 2.48 | 0.80 | 5.93 | 0.44 |
| 3.35 | 0 | 3.08 | 3.62 | 1.85 | 4.05 | 0.27 |
| 3.45 | 0 | 2.16 | 2.76 | 3.16 | 2.28 | 0.11 |
| 3.55 | 0 | 1.06 | 2.48 | 3.94 | 1.25 | 0.01 |
| 3.65 | 0 | 0.68 | 2.08 | 3.70 | 0.63 | 0 |
| 3.75 | 0 | 0.41 | 2.08 | 3.11 | 0.28 | 0 |
| 3.85 | 0 | 0.29 | 2.48 | 2.06 | 0.10 | 0.01 |
| 3.95 | 0 | 0.31 | 2.39 | 1.38 | 0.03 | 0.01 |
| 4.05 | 0 | 0.32 | 2.06 | 0.84 | 0.01 | 0.09 |
| 4.15 | 0 | 0.47 | 1.41 | 0.60 | 0 | 0.28 |
| 4.25 | 0 | 0.52 | 0.91 | 0.56 | 0 | 0.70 |
| 4.35 | 0 | 0.44 | 0.38 | 0.50 | 0 | 1.53 |
| 4.45 | 0 | 0.38 | 0.22 | 0.43 | 0 | 2.54 |
| 4.55 | 0 | 0.39 | 0.06 | 0.39 | 0.01 | 2.43 |
| 4.65 | 0 | 0.28 | 0.05 | 0.39 | 0.03 | 2.02 |
| 4.75 | 0 | 0.13 | 0.08 | 0.42 | 0.07 | 1.52 |
| 4.85 | 0 | 0.05 | 0.24 | 0.49 | 0.16 | 0.97 |
| 4.95 | 0 | 0.07 | 0.38 | 0.65 | 0.28 | 0.91 |
| 5.05 | 0 | 0.07 | 0.76 | 0.88 | 0.49 | 1.23 |
| 5.15 | 0 | 0.20 | 1.22 | 0.97 | 0.80 | 1.61 |
| 5.25 | 0 | 0.46 | 1.20 | 0.94 | 1.12 | 1.61 |
| 5.35 | 0 | 0.94 | 1.22 | 0.81 | 1.47 | 1.31 |
| 5.45 | 0 | 1.44 | 0.91 | 0.64 | 1.65 | 1.09 |
| 5.55 | 0 | 1.94 | 0.58 | 0.61 | 1.74 | 0.97 |
| 5.65 | 0 | 2.19 | 0.29 | 0.71 | 1.73 | 0.69 |
| 5.75 | 0 | 2.29 | 0.13 | 1.07 | 1.75 | 0.45 |
| 5.85 | 0 | 2.19 | 0.11 | 1.37 | 1.73 | 0.26 |
| 5.95 | 0 | 2.14 | 0.23 | 1.46 | 1.62 | 0.28 |

At 975 K:

| r (Å) | Zn–Zn | Zn–Y | Zn–Sn | Y–Y | Y–Sn | Sn–Sn |
| --- | --- | --- | --- | --- | --- | --- |
| 2.55 | 0 | 0.02 | 0.03 | 0 | 0 | 0 |
| 2.65 | 0 | 0.16 | 0.05 | 0 | 0.01 | 0.07 |
| 2.75 | 0 | 0.76 | 0.22 | 0 | 0.12 | 0.19 |
| 2.85 | 0 | 2.02 | 0.52 | 0 | 0.79 | 0.78 |
| 2.95 | 0 | 2.91 | 0.95 | 0.01 | 2.38 | 1.14 |
| 3.05 | 0 | 4.01 | 1.25 | 0.11 | 4.52 | 1.12 |
| 3.15 | 0 | 3.76 | 2.23 | 0.40 | 5.47 | 0.98 |
| 3.25 | 0 | 3.49 | 2.70 | 1.00 | 5.21 | 0.47 |
| 3.35 | 0 | 2.98 | 2.83 | 1.92 | 3.95 | 0.34 |
| 3.45 | 0 | 2.22 | 2.50 | 2.82 | 2.61 | 0.14 |
| 3.55 | 0 | 1.31 | 2.56 | 3.47 | 1.53 | 0.05 |
| 3.65 | 0 | 1.02 | 2.45 | 3.37 | 0.82 | 0.01 |
| 3.75 | 0 | 0.55 | 1.96 | 2.94 | 0.46 | 0.02 |
| 3.85 | 0 | 0.46 | 2.22 | 2.19 | 0.22 | 0.01 |
| 3.95 | 0 | 0.47 | 2.08 | 1.61 | 0.12 | 0.04 |
| 4.05 | 0 | 0.37 | 1.81 | 1.13 | 0.04 | 0.18 |
| 4.15 | 0 | 0.43 | 1.53 | 0.74 | 0.02 | 0.34 |
| 4.25 | 0 | 0.38 | 0.93 | 0.58 | 0.01 | 0.87 |
| 4.35 | 0 | 0.43 | 0.74 | 0.52 | 0.01 | 1.32 |
| 4.45 | 0 | 0.38 | 0.32 | 0.42 | 0.01 | 1.67 |
| 4.55 | 0 | 0.31 | 0.25 | 0.43 | 0.02 | 2.24 |
| 4.65 | 0 | 0.28 | 0.16 | 0.41 | 0.05 | 2.00 |
| 4.75 | 0 | 0.18 | 0.25 | 0.46 | 0.13 | 1.69 |
| 4.85 | 0 | 0.13 | 0.27 | 0.56 | 0.20 | 1.32 |
| 4.95 | 0 | 0.14 | 0.50 | 0.65 | 0.29 | 1.26 |
| 5.05 | 0 | 0.24 | 0.66 | 0.77 | 0.48 | 1.31 |
| 5.15 | 0 | 0.32 | 1.01 | 0.81 | 0.79 | 1.46 |
| 5.25 | 0 | 0.63 | 0.96 | 0.80 | 1.08 | 1.35 |
| 5.35 | 0 | 1.01 | 1.14 | 0.79 | 1.36 | 1.36 |
| 5.45 | 0 | 1.35 | 0.84 | 0.72 | 1.56 | 1.19 |
| 5.55 | 0 | 1.61 | 0.67 | 0.77 | 1.70 | 0.95 |
| 5.65 | 0 | 1.99 | 0.43 | 0.84 | 1.71 | 0.66 |
| 5.75 | 0 | 2.18 | 0.25 | 1.09 | 1.70 | 0.49 |
| 5.85 | 0 | 2.16 | 0.27 | 1.21 | 1.70 | 0.41 |
| 5.95 | 0 | 2.11 | 0.44 | 1.30 | 1.60 | 0.53 |

At 1300 K:

| r (Å) | Zn–Zn | Zn–Y | Zn–Sn | Y–Y | Y–Sn | Sn–Sn |
| --- | --- | --- | --- | --- | --- | --- |
| 2.55 | 0 | 0.11 | 0.03 | 0 | 0 | 0.03 |
| 2.65 | 0 | 0.41 | 0.19 | 0 | 0.04 | 0.09 |
| 2.75 | 0 | 1.08 | 0.50 | 0.01 | 0.26 | 0.43 |
| 2.85 | 0 | 2.02 | 1.11 | 0.01 | 1.08 | 0.65 |
| 2.95 | 0 | 2.94 | 1.19 | 0.06 | 2.64 | 0.97 |
| 3.05 | 0 | 3.40 | 1.41 | 0.20 | 4.24 | 0.82 |
| 3.15 | 0 | 3.71 | 2.07 | 0.57 | 5.14 | 0.78 |
| 3.25 | 0 | 3.40 | 2.20 | 1.19 | 4.53 | 0.65 |
| 3.35 | 0 | 2.59 | 2.23 | 1.93 | 3.63 | 0.46 |
| 3.45 | 0 | 2.06 | 2.38 | 2.61 | 2.52 | 0.19 |
| 3.55 | 0 | 1.48 | 3.03 | 3.05 | 1.74 | 0.11 |
| 3.65 | 0 | 1.14 | 2.40 | 3.07 | 1.08 | 0.05 |
| 3.75 | 0 | 0.75 | 1.96 | 2.75 | 0.63 | 0.07 |
| 3.85 | 0 | 0.53 | 2.07 | 2.20 | 0.37 | 0.04 |
| 3.95 | 0 | 0.54 | 1.73 | 1.77 | 0.22 | 0.13 |
| 4.05 | 0 | 0.38 | 1.43 | 1.22 | 0.11 | 0.21 |
| 4.15 | 0 | 0.45 | 1.56 | 0.92 | 0.07 | 0.45 |
| 4.25 | 0 | 0.39 | 1.14 | 0.66 | 0.04 | 0.84 |
| 4.35 | 0 | 0.35 | 0.79 | 0.54 | 0.03 | 1.18 |
| 4.45 | 0 | 0.38 | 0.59 | 0.51 | 0.02 | 1.50 |
| 4.55 | 0 | 0.35 | 0.30 | 0.45 | 0.04 | 1.82 |
| 4.65 | 0 | 0.27 | 0.38 | 0.47 | 0.08 | 1.73 |
| 4.75 | 0 | 0.26 | 0.40 | 0.48 | 0.14 | 1.74 |
| 4.85 | 0 | 0.20 | 0.33 | 0.56 | 0.21 | 1.62 |
| 4.95 | 0 | 0.22 | 0.50 | 0.62 | 0.33 | 1.55 |
| 5.05 | 0 | 0.31 | 0.66 | 0.71 | 0.51 | 1.49 |
| 5.15 | 0 | 0.45 | 0.90 | 0.75 | 0.75 | 1.41 |
| 5.25 | 0 | 0.69 | 0.95 | 0.76 | 0.99 | 1.34 |
| 5.35 | 0 | 1.04 | 0.89 | 0.77 | 1.30 | 1.24 |
| 5.45 | 0 | 1.25 | 0.77 | 0.79 | 1.56 | 1.14 |
| 5.55 | 0 | 1.49 | 0.63 | 0.82 | 1.69 | 0.84 |
| 5.65 | 0 | 1.86 | 0.50 | 0.89 | 1.67 | 0.76 |
| 5.75 | 0 | 1.97 | 0.43 | 1.02 | 1.65 | 0.60 |
| 5.85 | 0 | 2.05 | 0.35 | 1.16 | 1.65 | 0.54 |
| 5.95 | 0 | 1.99 | 0.61 | 1.23 | 1.59 | 0.63 |

At 1650 K:

| r (Å) | Zn–Zn | Zn–Y | Zn–Sn | Y–Y | Y–Sn | Sn–Sn |
| --- | --- | --- | --- | --- | --- | --- |
| 2.45 | 0 | 0.01 | 0.03 | 0 | 0 | 0 |
| 2.55 | 0 | 0.18 | 0.05 | 0 | 0 | 0.03 |
| 2.65 | 0 | 0.67 | 0.37 | 0 | 0.09 | 0.20 |
| 2.75 | 0 | 1.23 | 0.55 | 0.01 | 0.41 | 0.26 |
| 2.85 | 0 | 2.05 | 1.00 | 0.06 | 1.39 | 0.51 |
| 2.95 | 0 | 2.93 | 1.54 | 0.12 | 2.77 | 0.89 |
| 3.05 | 0 | 3.36 | 1.75 | 0.31 | 3.92 | 0.77 |
| 3.15 | 0 | 3.03 | 1.58 | 0.64 | 4.46 | 0.83 |
| 3.25 | 0 | 2.78 | 2.02 | 1.26 | 4.20 | 0.68 |
| 3.35 | 0 | 2.52 | 2.27 | 1.88 | 3.48 | 0.43 |
| 3.45 | 0 | 1.98 | 2.48 | 2.43 | 2.64 | 0.23 |
| 3.55 | 0 | 1.55 | 2.28 | 2.79 | 1.74 | 0.14 |
| 3.65 | 0 | 1.18 | 2.12 | 2.77 | 1.25 | 0.14 |
| 3.75 | 0 | 1.02 | 2.30 | 2.54 | 0.78 | 0.14 |
| 3.85 | 0 | 0.85 | 1.82 | 2.20 | 0.51 | 0.09 |
| 3.95 | 0 | 0.65 | 2.08 | 1.75 | 0.35 | 0.27 |
| 4.05 | 0 | 0.48 | 1.31 | 1.36 | 0.22 | 0.34 |
| 4.15 | 0 | 0.42 | 1.33 | 1.06 | 0.13 | 0.57 |
| 4.25 | 0 | 0.39 | 1.16 | 0.87 | 0.11 | 0.72 |
| 4.35 | 0 | 0.36 | 1.09 | 0.69 | 0.07 | 1.05 |
| 4.45 | 0 | 0.32 | 0.61 | 0.58 | 0.05 | 1.43 |
| 4.55 | 0 | 0.32 | 0.57 | 0.53 | 0.07 | 1.52 |
| 4.65 | 0 | 0.32 | 0.41 | 0.50 | 0.10 | 1.62 |
| 4.75 | 0 | 0.24 | 0.52 | 0.48 | 0.15 | 1.68 |
| 4.85 | 0 | 0.31 | 0.61 | 0.54 | 0.22 | 1.65 |
| 4.95 | 0 | 0.36 | 0.52 | 0.57 | 0.36 | 1.63 |
| 5.05 | 0 | 0.41 | 0.66 | 0.66 | 0.52 | 1.46 |
| 5.15 | 0 | 0.58 | 0.74 | 0.72 | 0.75 | 1.42 |
| 5.25 | 0 | 0.73 | 0.78 | 0.70 | 0.94 | 1.23 |
| 5.35 | 0 | 0.98 | 0.81 | 0.75 | 1.22 | 1.11 |
| 5.45 | 0 | 1.23 | 0.71 | 0.81 | 1.40 | 1.09 |
| 5.55 | 0 | 1.34 | 0.49 | 0.86 | 1.57 | 0.94 |
| 5.65 | 0 | 1.67 | 0.67 | 0.93 | 1.63 | 0.81 |
| 5.75 | 0 | 1.87 | 0.43 | 1.01 | 1.65 | 0.75 |
| 5.85 | 0 | 1.95 | 0.58 | 1.12 | 1.64 | 0.70 |
| 5.95 | 0 | 1.91 | 0.69 | 1.18 | 1.57 | 0.62 |

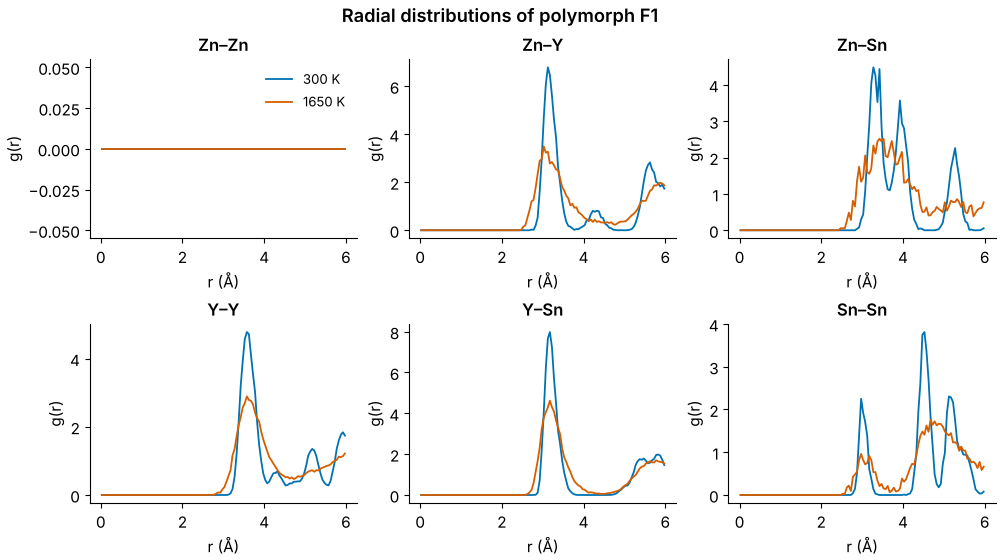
The radial distribution of each pair of elements in polymorph F1, at 300 and 1650 K.

The number of neighbours is the integral of 4πr²ρ g(r) out to the minimum after the first peak, on the finer steps. A peak under 0.8 doesn't count, and a pair is left out unless g(r), smoothed, then falls to under 1 and under 0.6 of the peak within the range gathered.

| T (K) | Pair | Peak (Å) | Height | Minimum (Å) | Of the second round the first | Of the first round the second |
| --- | --- | --- | --- | --- | --- | --- |
| 300 | Zn–Y | 3.12 | 6.8 | 3.85 | 8.01 | 0.67 |
| 650 | Zn–Y | 3.18 | 4.9 | 4.95 | 10.00 | 0.83 |
| 975 | Zn–Y | 3.08 | 4.3 | 4.90 | 9.90 | 0.82 |
| 1300 | Zn–Y | 3.18 | 3.8 | 4.90 | 9.90 | 0.83 |
| 1650 | Zn–Y | 3.03 | 3.5 | 4.80 | 9.59 | 0.80 |
| 650 | Zn–Sn | 3.33 | 3.9 | 4.65 | 4.00 | 1.00 |
| 975 | Zn–Sn | 3.28 | 3.1 | 4.70 | 4.01 | 1.00 |
| 1300 | Zn–Sn | 3.53 | 3.1 | 4.65 | 3.97 | 0.99 |
| 1650 | Zn–Sn | 3.43 | 2.5 | 4.70 | 3.96 | 0.99 |
| 300 | Y–Y | 3.58 | 4.8 | 4.60 | 9.97 | 9.97 |
| 650 | Y–Y | 3.58 | 4.0 | 4.65 | 10.04 | 10.04 |
| 975 | Y–Y | 3.58 | 3.6 | 4.60 | 9.88 | 9.88 |
| 1300 | Y–Y | 3.62 | 3.1 | 4.60 | 9.84 | 9.84 |
| 1650 | Y–Y | 3.58 | 2.9 | 4.75 | 10.28 | 10.28 |
| 300 | Y–Sn | 3.18 | 8.0 | 4.15 | 3.00 | 9.00 |
| 650 | Y–Sn | 3.18 | 6.5 | 4.30 | 3.00 | 9.00 |
| 975 | Y–Sn | 3.18 | 5.6 | 4.35 | 3.00 | 9.00 |
| 1300 | Y–Sn | 3.18 | 5.3 | 4.40 | 3.00 | 9.01 |
| 1650 | Y–Sn | 3.18 | 4.6 | 4.50 | 3.01 | 9.02 |
| 300 | Sn–Sn | 2.98 | 2.3 | 3.55 | 0.50 | 0.50 |
| 650 | Sn–Sn | 2.98 | 1.5 | 3.70 | 0.50 | 0.50 |
| 975 | Sn–Sn | 2.98 | 1.3 | 3.75 | 0.50 | 0.50 |
| 1300 | Sn–Sn | 2.98 | 1.0 | 3.80 | 0.50 | 0.50 |
| 1650 | Sn–Sn | 2.98 | 1.0 | 3.85 | 0.51 | 0.51 |

### Vibrational spectra

Each element's spectrum is the power of the Fourier transform of its velocities, in overlapping windows of 4 ps, with the frequencies corrected for the time step. For comparison the 612 harmonic modes of the same box were found at 0 K by finite displacements, up to 5.9 THz, and none is imaginary beyond 0.3i THz. The difference between the two is from expansion and anharmonic motion.

The spectrum of Zn in 1/THz, smoothed by a Gaussian of σ = 0.15 THz, up to 6.6 THz and without the empty rows:

| THz | Harmonic | 300 K | 650 K | 975 K | 1300 K | 1650 K |
| --- | --- | --- | --- | --- | --- | --- |
| 0.12 | 0.007 | 0.000 | 0.001 | 0.001 | 0.002 | 0.003 |
| 0.38 | 0.000 | 0.001 | 0.002 | 0.004 | 0.007 | 0.011 |
| 0.62 | 0.000 | 0.004 | 0.010 | 0.016 | 0.026 | 0.039 |
| 0.88 | 0.011 | 0.024 | 0.043 | 0.063 | 0.071 | 0.099 |
| 1.12 | 0.089 | 0.105 | 0.124 | 0.148 | 0.135 | 0.155 |
| 1.38 | 0.209 | 0.176 | 0.183 | 0.200 | 0.187 | 0.190 |
| 1.62 | 0.204 | 0.206 | 0.226 | 0.229 | 0.225 | 0.220 |
| 1.88 | 0.387 | 0.249 | 0.268 | 0.240 | 0.246 | 0.223 |
| 2.12 | 0.267 | 0.222 | 0.242 | 0.239 | 0.250 | 0.227 |
| 2.38 | 0.204 | 0.212 | 0.239 | 0.273 | 0.273 | 0.265 |
| 2.62 | 0.261 | 0.306 | 0.316 | 0.317 | 0.315 | 0.305 |
| 2.88 | 0.330 | 0.349 | 0.376 | 0.337 | 0.354 | 0.326 |
| 3.12 | 0.339 | 0.374 | 0.370 | 0.328 | 0.343 | 0.311 |
| 3.38 | 0.410 | 0.397 | 0.328 | 0.308 | 0.297 | 0.288 |
| 3.62 | 0.361 | 0.350 | 0.290 | 0.280 | 0.264 | 0.276 |
| 3.88 | 0.283 | 0.299 | 0.247 | 0.241 | 0.230 | 0.250 |
| 4.12 | 0.187 | 0.228 | 0.205 | 0.209 | 0.186 | 0.200 |
| 4.38 | 0.152 | 0.176 | 0.171 | 0.166 | 0.138 | 0.142 |
| 4.62 | 0.175 | 0.139 | 0.114 | 0.105 | 0.102 | 0.102 |
| 4.88 | 0.069 | 0.072 | 0.066 | 0.070 | 0.081 | 0.078 |
| 5.12 | 0.023 | 0.032 | 0.045 | 0.056 | 0.062 | 0.060 |
| 5.38 | 0.016 | 0.022 | 0.033 | 0.039 | 0.045 | 0.043 |
| 5.62 | 0.008 | 0.014 | 0.023 | 0.026 | 0.033 | 0.031 |
| 5.88 | 0.002 | 0.009 | 0.016 | 0.020 | 0.025 | 0.026 |
| 6.12 | 0.000 | 0.006 | 0.012 | 0.015 | 0.019 | 0.022 |
| 6.38 | 0.000 | 0.004 | 0.010 | 0.011 | 0.016 | 0.018 |
| 6.62 | 0.000 | 0.004 | 0.007 | 0.009 | 0.012 | 0.015 |

The spectrum of Y in 1/THz, smoothed by a Gaussian of σ = 0.15 THz, up to 6.6 THz and without the empty rows:

| THz | Harmonic | 300 K | 650 K | 975 K | 1300 K | 1650 K |
| --- | --- | --- | --- | --- | --- | --- |
| 0.12 | 0.009 | 0.000 | 0.000 | 0.000 | 0.001 | 0.001 |
| 0.38 | 0.001 | 0.000 | 0.001 | 0.002 | 0.003 | 0.005 |
| 0.62 | 0.000 | 0.002 | 0.004 | 0.008 | 0.013 | 0.020 |
| 0.88 | 0.007 | 0.010 | 0.019 | 0.032 | 0.038 | 0.053 |
| 1.12 | 0.037 | 0.043 | 0.060 | 0.076 | 0.076 | 0.097 |
| 1.38 | 0.085 | 0.080 | 0.099 | 0.113 | 0.112 | 0.138 |
| 1.62 | 0.092 | 0.103 | 0.135 | 0.144 | 0.148 | 0.169 |
| 1.88 | 0.143 | 0.139 | 0.168 | 0.162 | 0.175 | 0.191 |
| 2.12 | 0.160 | 0.162 | 0.168 | 0.174 | 0.198 | 0.213 |
| 2.38 | 0.163 | 0.183 | 0.188 | 0.214 | 0.229 | 0.233 |
| 2.62 | 0.224 | 0.240 | 0.236 | 0.244 | 0.250 | 0.253 |
| 2.88 | 0.258 | 0.278 | 0.269 | 0.262 | 0.266 | 0.279 |
| 3.12 | 0.262 | 0.285 | 0.289 | 0.281 | 0.293 | 0.300 |
| 3.38 | 0.272 | 0.285 | 0.312 | 0.293 | 0.316 | 0.309 |
| 3.62 | 0.315 | 0.292 | 0.326 | 0.312 | 0.322 | 0.308 |
| 3.88 | 0.324 | 0.318 | 0.316 | 0.323 | 0.312 | 0.295 |
| 4.12 | 0.314 | 0.333 | 0.306 | 0.304 | 0.283 | 0.254 |
| 4.38 | 0.324 | 0.314 | 0.278 | 0.250 | 0.229 | 0.202 |
| 4.62 | 0.296 | 0.245 | 0.209 | 0.194 | 0.182 | 0.167 |
| 4.88 | 0.167 | 0.161 | 0.167 | 0.177 | 0.160 | 0.141 |
| 5.12 | 0.141 | 0.154 | 0.161 | 0.160 | 0.129 | 0.109 |
| 5.38 | 0.191 | 0.171 | 0.126 | 0.109 | 0.084 | 0.073 |
| 5.62 | 0.150 | 0.117 | 0.067 | 0.057 | 0.049 | 0.044 |
| 5.88 | 0.054 | 0.045 | 0.029 | 0.028 | 0.028 | 0.029 |
| 6.12 | 0.005 | 0.013 | 0.014 | 0.017 | 0.019 | 0.022 |
| 6.38 | 0.000 | 0.005 | 0.009 | 0.012 | 0.015 | 0.017 |
| 6.62 | 0.000 | 0.004 | 0.007 | 0.010 | 0.012 | 0.013 |

The spectrum of Sn in 1/THz, smoothed by a Gaussian of σ = 0.15 THz, up to 6.6 THz and without the empty rows:

| THz | Harmonic | 300 K | 650 K | 975 K | 1300 K | 1650 K |
| --- | --- | --- | --- | --- | --- | --- |
| 0.12 | 0.012 | 0.000 | 0.000 | 0.000 | 0.001 | 0.001 |
| 0.38 | 0.001 | 0.000 | 0.001 | 0.002 | 0.003 | 0.005 |
| 0.62 | 0.000 | 0.002 | 0.004 | 0.008 | 0.014 | 0.020 |
| 0.88 | 0.007 | 0.011 | 0.020 | 0.033 | 0.042 | 0.057 |
| 1.12 | 0.035 | 0.049 | 0.069 | 0.082 | 0.088 | 0.111 |
| 1.38 | 0.100 | 0.098 | 0.122 | 0.129 | 0.136 | 0.170 |
| 1.62 | 0.118 | 0.133 | 0.180 | 0.178 | 0.183 | 0.225 |
| 1.88 | 0.194 | 0.187 | 0.233 | 0.223 | 0.231 | 0.268 |
| 2.12 | 0.237 | 0.241 | 0.247 | 0.260 | 0.280 | 0.302 |
| 2.38 | 0.267 | 0.287 | 0.279 | 0.304 | 0.320 | 0.313 |
| 2.62 | 0.321 | 0.344 | 0.326 | 0.320 | 0.332 | 0.305 |
| 2.88 | 0.338 | 0.356 | 0.336 | 0.312 | 0.315 | 0.288 |
| 3.12 | 0.309 | 0.322 | 0.302 | 0.284 | 0.281 | 0.262 |
| 3.38 | 0.262 | 0.273 | 0.259 | 0.241 | 0.244 | 0.232 |
| 3.62 | 0.255 | 0.223 | 0.231 | 0.208 | 0.204 | 0.195 |
| 3.88 | 0.219 | 0.200 | 0.199 | 0.185 | 0.174 | 0.167 |
| 4.12 | 0.198 | 0.181 | 0.171 | 0.164 | 0.160 | 0.152 |
| 4.38 | 0.165 | 0.156 | 0.145 | 0.142 | 0.149 | 0.153 |
| 4.62 | 0.147 | 0.123 | 0.126 | 0.148 | 0.160 | 0.162 |
| 4.88 | 0.089 | 0.108 | 0.157 | 0.194 | 0.183 | 0.157 |
| 5.12 | 0.133 | 0.177 | 0.199 | 0.209 | 0.161 | 0.127 |
| 5.38 | 0.253 | 0.236 | 0.173 | 0.152 | 0.107 | 0.087 |
| 5.62 | 0.231 | 0.173 | 0.097 | 0.079 | 0.062 | 0.055 |
| 5.88 | 0.090 | 0.069 | 0.039 | 0.036 | 0.035 | 0.036 |
| 6.12 | 0.008 | 0.017 | 0.018 | 0.020 | 0.024 | 0.027 |
| 6.38 | 0.000 | 0.007 | 0.012 | 0.015 | 0.018 | 0.021 |
| 6.62 | 0.000 | 0.004 | 0.009 | 0.012 | 0.015 | 0.016 |

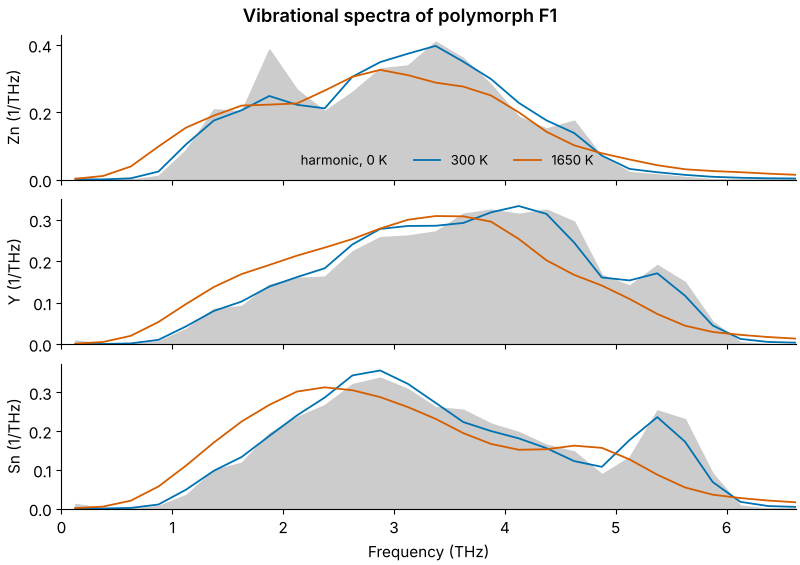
Each element's vibrational spectrum in polymorph F1, from its velocities at 300 and 1650 K, over the harmonic spectrum of the same box at 0 K (grey). Each curve has an area of 1.

Each element's mean frequency is the first moment of its spectrum before smoothing, from 0.2 THz to a quarter above the highest harmonic mode. Broad tails count in it, so it can rise while the peaks fall. The table has it in THz, with the error from the scatter between parts of the run, and its change from the harmonic one.

| Element | Harmonic | 300 K | 650 K | 975 K | 1300 K | 1650 K |
| --- | --- | --- | --- | --- | --- | --- |
| Zn | 2.96 | 3.05 ± 0.01 (+3.1%) | 2.99 ± 0.03 (+1.2%) | 2.98 ± 0.03 (+0.7%) | 2.99 ± 0.03 (+1.0%) | 2.98 ± 0.02 (+0.8%) |
| Y | 3.65 | 3.62 ± 0.02 (−0.9%) | 3.50 ± 0.04 (−4.2%) | 3.45 ± 0.01 (−5.6%) | 3.38 ± 0.02 (−7.5%) | 3.27 ± 0.02 (−10.3%) |
| Sn | 3.47 | 3.44 ± 0.03 (−0.9%) | 3.33 ± 0.05 (−4.2%) | 3.31 ± 0.02 (−4.6%) | 3.23 ± 0.01 (−6.9%) | 3.12 ± 0.01 (−10.0%) |

## Core-level photoemission of Y12ZnSn4, polymorph F1

A core electron's binding energy is the cost of taking it out, and has two parts. The first is the depth of its level in the ground state, which follows the electrostatic potential at the atom. The second is the energy that the other electrons gain as they screen the hole. The second's change between crystals can outweigh the first's, so both are calculated. What the hole adds to the depth is E(hole) − E(ground) + the level in that supercell + the images' correction, or in a metal less the Fermi level in place of that correction. Softer PAW files move the zero of all levels, so a supercell's level differs from that in the crystal's own cell.

The depths come from the crystal's own cell, in r²SCAN at a cutoff of 500 eV, on the structure that r²SCAN+rVV10 relaxed. They are repeated in LAK, a meta-GGA of another design, for an error bar. A level includes exchange and correlation, and feels the potential over its own shell, so its shifts differ from shell to shell, and from those of the electrostatic potential at the core. The holes are made one at a time in supercells, in the same functional at 450 eV with the atoms held, and with softer PAW files for the atoms that only screen. They are made on sites that are picked to differ in depth and in neighbours, and each other site takes the screening of the one that is most like it in both.

Every energy with a hole holds a constant of that atom's PAW file, so the sums below aren't binding energies, and only their differences between crystals or sites have meaning. Each crystal's energies are counted from its own valence top, or from its Fermi level if it has no gap. A spectrometer counts from the Fermi level, whose place in a gap depends on the sample, so a measurement would shift all of one insulator's lines together, and their spacings are the safer test. Spin–orbit partners, multiplets and satellites aren't calculated.

Ordering of polymorph F1: F1-1, C2/m, 17 atoms, standing for orderings with 95% of the polymorph's weight at 300 K. Taken as metals: Y12ZnSn4, Y5Sn3, Y, YZn.

For reference, Y5Sn3, Y and YZn are relaxed in the same way and put through the same calculation. They made up the lowest mixture of competing phases at 0 K in the learned potential of the structure search. DFT may favour another mixture, so a sample that split could hold other phases, with other spectra.

### Y12ZnSn4, polymorph F1, ordering F1-1

Within 0.02 Å its space group is C2/m, and its cell of 17 atoms has these vectors in Å, which fix x, y and z: a₁ = (-3.8922, 0.0000, 7.0823); a₂ = (7.0696, -4.8798, 0.0115); a₃ = (7.0696, 4.8798, 0.0115). Each atom's number in VASP's tables for this cell (a supercell has its own), its site and its fractional coordinates are:

(This output is printed above, under “Field gradients at the nuclei of Y12ZnSn4, polymorph F1”.)

(This table is printed above, under “Field gradients at the nuclei of Y12ZnSn4, polymorph F1”.)

The ground state in r²SCAN, on a 5×5×5 mesh, where the Fermi level is at 4.0016 eV. Its core levels, by atom, are:

```
       N       E                     dE             d eps       ncg     rms          rms(c)
DAV:  13    -0.360348383506E+03   -0.17878E-05   -0.20186E-05  7320   0.465E-02
   1 F= -.36034838E+03 E0= -.36031226E+03  d E =-.722520E-01

the core state eigenenergies are
   1-  1s  -9581.7517  2s  -1171.9213  2p  -1018.8416  3s   -130.3909  3p    -83.7660
   2-  1s -16944.1881  2s  -2333.1383  2p  -2081.2706  3s   -373.7484  3p   -290.7540
       3d   -153.7296
   3-  1s -16944.1881  2s  -2333.1383  2p  -2081.2706  3s   -373.7484  3p   -290.7540
       3d   -153.7296
   4-  1s -16944.2207  2s  -2333.1697  2p  -2081.3019  3s   -373.7828  3p   -290.7884
       3d   -153.7638
   5-  1s -16944.2207  2s  -2333.1697  2p  -2081.3019  3s   -373.7828  3p   -290.7884
       3d   -153.7638
   6-  1s -16944.1518  2s  -2333.1025  2p  -2081.2348  3s   -373.7113  3p   -290.7168
       3d   -153.6925
   7-  1s -16944.2207  2s  -2333.1697  2p  -2081.3019  3s   -373.7828  3p   -290.7884
       3d   -153.7638
   8-  1s -16944.1881  2s  -2333.1383  2p  -2081.2706  3s   -373.7484  3p   -290.7540
       3d   -153.7296
   9-  1s -16944.1881  2s  -2333.1383  2p  -2081.2706  3s   -373.7484  3p   -290.7540
       3d   -153.7296
  10-  1s -16944.1047  2s  -2333.0734  2p  -2081.2039  3s   -373.6962  3p   -290.7022
       3d   -153.6785
  11-  1s -16944.2207  2s  -2333.1697  2p  -2081.3019  3s   -373.7828  3p   -290.7884
       3d   -153.7638
  12-  1s -16944.1518  2s  -2333.1025  2p  -2081.2348  3s   -373.7113  3p   -290.7168
       3d   -153.6925
  13-  1s -16944.1047  2s  -2333.0734  2p  -2081.2039  3s   -373.6962  3p   -290.7022
       3d   -153.6785
  14-  1s -29116.5552  2s  -4413.3232  2p  -3967.1304  3s   -855.4988  3p   -708.4751
       3d   -482.2142  4s   -132.6469  4p    -87.7173
  15-  1s -29116.6453  2s  -4413.3841  2p  -3967.1934  3s   -855.5491  3p   -708.5254
       3d   -482.2643  4s   -132.6829  4p    -87.7508
  16-  1s -29116.6453  2s  -4413.3841  2p  -3967.1934  3s   -855.5491  3p   -708.5254
       3d   -482.2643  4s   -132.6829  4p    -87.7508
  17-  1s -29116.5552  2s  -4413.3232  2p  -3967.1304  3s   -855.4988  3p   -708.4751
       3d   -482.2142  4s   -132.6469  4p    -87.7173
```

The ground state in LAK, on a 5×5×5 mesh, where the Fermi level is at 4.1940 eV. Its core levels, by atom, are:

```
       N       E                     dE             d eps       ncg     rms          rms(c)
DAV:  16     0.315054985391E+03    0.58229E-06   -0.42639E-06  6888   0.302E-02
   1 F= 0.31505499E+03 E0= 0.31508810E+03  d E =-.662321E-01

the core state eigenenergies are
   1-  1s  -9593.3517  2s  -1177.3262  2p  -1024.9677  3s   -132.9245  3p    -85.9373
   2-  1s -16960.9151  2s  -2341.8120  2p  -2090.8832  3s   -377.6300  3p   -294.4438
       3d   -156.9944
   3-  1s -16960.9151  2s  -2341.8120  2p  -2090.8832  3s   -377.6300  3p   -294.4438
       3d   -156.9944
   4-  1s -16960.9427  2s  -2341.8411  2p  -2090.9119  3s   -377.6656  3p   -294.4795
       3d   -157.0299
   5-  1s -16960.9427  2s  -2341.8411  2p  -2090.9119  3s   -377.6656  3p   -294.4795
       3d   -157.0299
   6-  1s -16960.8698  2s  -2341.7675  2p  -2090.8388  3s   -377.5837  3p   -294.3975
       3d   -156.9482
   7-  1s -16960.9427  2s  -2341.8411  2p  -2090.9119  3s   -377.6656  3p   -294.4795
       3d   -157.0299
   8-  1s -16960.9151  2s  -2341.8120  2p  -2090.8832  3s   -377.6300  3p   -294.4438
       3d   -156.9944
   9-  1s -16960.9151  2s  -2341.8120  2p  -2090.8832  3s   -377.6300  3p   -294.4438
       3d   -156.9944
  10-  1s -16960.8224  2s  -2341.7391  2p  -2090.8086  3s   -377.5735  3p   -294.3879
       3d   -156.9392
  11-  1s -16960.9427  2s  -2341.8411  2p  -2090.9119  3s   -377.6656  3p   -294.4795
       3d   -157.0299
  12-  1s -16960.8698  2s  -2341.7675  2p  -2090.8388  3s   -377.5837  3p   -294.3975
       3d   -156.9482
  13-  1s -16960.8224  2s  -2341.7391  2p  -2090.8086  3s   -377.5735  3p   -294.3879
       3d   -156.9392
  14-  1s -29138.2735  2s  -4425.1930  2p  -3980.0312  3s   -859.9409  3p   -713.0028
       3d   -487.2213  4s   -134.5757  4p    -89.5498
  15-  1s -29138.4120  2s  -4425.3000  2p  -3980.1408  3s   -860.0233  3p   -713.0853
       3d   -487.3053  4s   -134.6168  4p    -89.5847
  16-  1s -29138.4120  2s  -4425.3000  2p  -3980.1408  3s   -860.0233  3p   -713.0853
       3d   -487.3053  4s   -134.6168  4p    -89.5847
  17-  1s -29138.2735  2s  -4425.1930  2p  -3980.0312  3s   -859.9409  3p   -713.0028
       3d   -487.2213  4s   -134.5757  4p    -89.5498
```

A level's depth is the Fermi level less its own energy:

| Site | Shell | Depth in r²SCAN (eV) | Depth in LAK (eV) |
| --- | --- | --- | --- |
| Zn1 | 2p | 1022.843 | 1029.162 |
| Y1 | 3d | 157.731 | 161.188 |
| Y2 | 3d | 157.765 | 161.224 |
| Y3 | 3d | 157.694 | 161.142 |
| Y4 | 3d | 157.680 | 161.133 |
| Sn1 | 3d | 486.216 | 491.415 |
| Sn2 | 3d | 486.266 | 491.499 |

Its holes are made in a supercell of 51 atoms, in which a hole's images lie at least 9.8 Å away. It has no gap, so the electron stays in the cell, at the Fermi level.

A hole in Zn1's 2p shell, on a 4×3×3 mesh. The settings with the hole are below, and then the last cycles without it and with it.

```
ENCUT = 450
LREAL = Auto
NBANDS = 263
ISMEAR = 0
SIGMA = 0.1
METAGGA = R2SCAN
ICORELEVEL = 2
CLNT = 1
CLN = 2
CLL = 1
CLZ = 1
NELECT = 481.0

       N       E                     dE             d eps       ncg     rms          rms(c)
DAV:   8    -0.108064633097E+04   -0.15407E-03   -0.22001E-03 17480   0.956E-02    0.785E-02
DAV:   9    -0.108064636474E+04   -0.33774E-04   -0.32612E-04 10296   0.364E-02
   1 F= -.10806464E+04 E0= -.10805374E+04  d E =-.217958E+00
the core state eigenenergies are
   1-  1s  -9581.9330  2s  -1172.0939  2p  -1019.0164  3s   -130.5219  3p    -83.8959

       N       E                     dE             d eps       ncg     rms          rms(c)
DAV:  10    -0.139290298101E+04   -0.28705E-04   -0.75594E-04 12016   0.608E-02    0.867E-02
DAV:  11    -0.139290300284E+04   -0.21829E-04   -0.16091E-04  7280   0.419E-02
   1 F= -.13929030E+04 E0= -.13928022E+04  d E =-.201601E+00
```

VASP's list of core levels for the supercell without the hole has it at -1019.0164 eV, and that run has its Fermi level at 3.8659 eV. So the hole adds (-1392.802) − (-1080.537) + (-1019.016) − (3.866) = -1335.147 eV to the level's depth.

A hole in Y1's 3d shell, on a 4×3×3 mesh. The settings with the hole are below, and then the last cycles without it and with it.

```
ENCUT = 450
LREAL = Auto
NBANDS = 263
ISMEAR = 0
SIGMA = 0.1
METAGGA = R2SCAN
ICORELEVEL = 2
CLNT = 2
CLN = 3
CLL = 2
CLZ = 1
NELECT = 481.0

       N       E                     dE             d eps       ncg     rms          rms(c)
DAV:  10    -0.108064934650E+04   -0.32166E-04   -0.53031E-04 12184   0.482E-02    0.667E-02
DAV:  11    -0.108064935639E+04   -0.98972E-05   -0.76169E-05  6560   0.267E-02
   1 F= -.10806494E+04 E0= -.10805404E+04  d E =-.217842E+00
the core state eigenenergies are
   4-  1s -16944.3504  2s  -2333.3006  2p  -2081.4329  3s   -373.9110  3p   -290.9166
       3d   -153.8922

       N       E                     dE             d eps       ncg     rms          rms(c)
DAV:  16    -0.122577025715E+04    0.45509E-03   -0.12939E-03 12272   0.670E-02    0.139E+00
DAV:  17    -0.122577026701E+04   -0.98621E-05   -0.23221E-04  9040   0.302E-02
   1 F= -.12257703E+04 E0= -.12256690E+04  d E =-.202592E+00
```

VASP's list of core levels for the supercell without the hole has it at -153.8922 eV, and that run has its Fermi level at 3.8339 eV. So the hole adds (-1225.669) − (-1080.540) + (-153.892) − (3.834) = -302.855 eV to the level's depth.

A hole in Y3's 3d shell, on a 4×3×3 mesh. The settings with the hole are below, and then the last cycles without it and with it.

```
ENCUT = 450
LREAL = Auto
NBANDS = 263
ISMEAR = 0
SIGMA = 0.1
METAGGA = R2SCAN
ICORELEVEL = 2
CLNT = 2
CLN = 3
CLL = 2
CLZ = 1
NELECT = 481.0

       N       E                     dE             d eps       ncg     rms          rms(c)
DAV:  10    -0.108064934798E+04   -0.32174E-04   -0.53676E-04 12256   0.485E-02    0.683E-02
DAV:  11    -0.108064935753E+04   -0.95515E-05   -0.78226E-05  6584   0.270E-02
   1 F= -.10806494E+04 E0= -.10805404E+04  d E =-.217842E+00
the core state eigenenergies are
   4-  1s -16944.3099  2s  -2333.2605  2p  -2081.3928  3s   -373.8698  3p   -290.8754
       3d   -153.8510

       N       E                     dE             d eps       ncg     rms          rms(c)
DAV:  25    -0.122580901423E+04    0.18329E-03   -0.43386E-04 11088   0.614E-02    0.811E-01
DAV:  26    -0.122580899457E+04    0.19662E-04   -0.30077E-04 10224   0.443E-02
   1 F= -.12258090E+04 E0= -.12257018E+04  d E =-.214481E+00
```

VASP's list of core levels for the supercell without the hole has it at -153.8510 eV, and that run has its Fermi level at 3.8339 eV. So the hole adds (-1225.702) − (-1080.540) + (-153.851) − (3.834) = -302.846 eV to the level's depth.

A hole in Sn1's 3d shell, on a 4×3×3 mesh. The settings with the hole are below, and then the last cycles without it and with it.

```
ENCUT = 450
LREAL = Auto
NBANDS = 268
ISMEAR = 0
SIGMA = 0.1
NELECT = 491.0
METAGGA = R2SCAN
ICORELEVEL = 2
CLNT = 3
CLN = 3
CLL = 2
CLZ = 1

       N       E                     dE             d eps       ncg     rms          rms(c)
DAV:   9    -0.108068403441E+04   -0.10608E-04   -0.53069E-04 10068   0.573E-02    0.417E-02
DAV:  10    -0.108068404533E+04   -0.10918E-04   -0.10118E-04  7104   0.643E-02
   1 F= -.10806840E+04 E0= -.10805752E+04  d E =-.217740E+00
the core state eigenenergies are
  40-  1s -29116.7134  2s  -4413.4815  2p  -3967.2887  3s   -855.6570  3p   -708.6333
       3d   -482.3724  4s   -132.8048  4p    -87.8752

       N       E                     dE             d eps       ncg     rms          rms(c)
DAV:  12    -0.132928710246E+04   -0.66578E-04   -0.99467E-05  7640   0.699E-02    0.190E-02
DAV:  13    -0.132928711244E+04   -0.99813E-05   -0.44308E-05  6492   0.366E-02
   1 F= -.13292871E+04 E0= -.13291821E+04  d E =-.210050E+00
```

VASP's list of core levels for the supercell without the hole has it at -482.3724 eV, and that run has its Fermi level at 3.8401 eV. So the hole adds (-1329.182) − (-1080.575) + (-482.372) − (3.840) = -734.819 eV to the level's depth.

A hole in Sn2's 3d shell, on a 4×3×3 mesh. The settings with the hole are below, and then the last cycles without it and with it.

```
ENCUT = 450
LREAL = Auto
NBANDS = 268
ISMEAR = 0
SIGMA = 0.1
NELECT = 491.0
METAGGA = R2SCAN
ICORELEVEL = 2
CLNT = 3
CLN = 3
CLL = 2
CLZ = 1

       N       E                     dE             d eps       ncg     rms          rms(c)
DAV:   9    -0.108067536853E+04   -0.13828E-03   -0.16409E-03 16048   0.961E-02    0.871E-02
DAV:  10    -0.108067538339E+04   -0.14858E-04   -0.18847E-04  7800   0.429E-02
   1 F= -.10806754E+04 E0= -.10805664E+04  d E =-.217939E+00
the core state eigenenergies are
  40-  1s -29116.8109  2s  -4413.5495  2p  -3967.3588  3s   -855.7140  3p   -708.6902
       3d   -482.4292  4s   -132.8468  4p    -87.9147

       N       E                     dE             d eps       ncg     rms          rms(c)
DAV:  11    -0.132920258951E+04   -0.10590E-03   -0.22787E-04  9288   0.631E-02    0.473E-02
DAV:  12    -0.132920262609E+04   -0.36585E-04   -0.75084E-05  7380   0.664E-02
   1 F= -.13292026E+04 E0= -.13290988E+04  d E =-.207675E+00
```

VASP's list of core levels for the supercell without the hole has it at -482.4292 eV, and that run has its Fermi level at 3.8401 eV. So the hole adds (-1329.099) − (-1080.566) + (-482.429) − (3.840) = -734.802 eV to the level's depth.

| Site | Depth (eV) | Hole taken from | What it adds (eV) | Sum (eV) |
| --- | --- | --- | --- | --- |
| Zn1 | 1022.843 | Zn1 | -1335.147 | -312.304 |
| Y1 | 157.731 | Y1 | -302.855 | -145.123 |
| Y2 | 157.765 | Y1 | -302.855 | -145.089 |
| Y3 | 157.694 | Y3 | -302.846 | -145.152 |
| Y4 | 157.680 | Y3 | -302.846 | -145.166 |
| Sn1 | 486.216 | Sn1 | -734.819 | -248.604 |
| Sn2 | 486.266 | Sn2 | -734.802 | -248.536 |

### Y5Sn3, a competing phase

Within 0.02 Å its space group is P63/mcm, and its cell of 16 atoms has these vectors in Å, which fix x, y and z: a₁ = (0.0000, 0.0000, 6.5619); a₂ = (8.9353, 0.0000, 0.0000); a₃ = (-4.4677, 7.7382, 0.0000). Each atom's number in VASP's tables for this cell (a supercell has its own), its site and its fractional coordinates are:

(This output is printed above, under “Field gradients at the nuclei of Y12ZnSn4, polymorph F1”.)

(This table is printed above, under “Field gradients at the nuclei of Y12ZnSn4, polymorph F1”.)

The ground state in r²SCAN, on a 5×5×5 mesh, where the Fermi level is at 4.4215 eV. Its core levels, by atom, are:

```
       N       E                     dE             d eps       ncg     rms          rms(c)
DAV:  11    -0.365510367667E+03    0.14023E-05   -0.26551E-06  2400   0.261E-02
   1 F= -.36551037E+03 E0= -.36548621E+03  d E =-.483098E-01

the core state eigenenergies are
   1-  1s -16943.9851  2s  -2332.9435  2p  -2081.0757  3s   -373.5423  3p   -290.5478
       3d   -153.5246
   2-  1s -16943.9851  2s  -2332.9435  2p  -2081.0757  3s   -373.5423  3p   -290.5478
       3d   -153.5246
   3-  1s -16943.9851  2s  -2332.9435  2p  -2081.0757  3s   -373.5423  3p   -290.5478
       3d   -153.5246
   4-  1s -16943.7447  2s  -2332.7024  2p  -2080.8333  3s   -373.3314  3p   -290.3373
       3d   -153.3124
   5-  1s -16943.9851  2s  -2332.9435  2p  -2081.0757  3s   -373.5423  3p   -290.5478
       3d   -153.5246
   6-  1s -16943.7447  2s  -2332.7024  2p  -2080.8333  3s   -373.3314  3p   -290.3373
       3d   -153.3124
   7-  1s -16943.9851  2s  -2332.9435  2p  -2081.0757  3s   -373.5423  3p   -290.5478
       3d   -153.5246
   8-  1s -16943.7447  2s  -2332.7024  2p  -2080.8333  3s   -373.3314  3p   -290.3373
       3d   -153.3124
   9-  1s -16943.9851  2s  -2332.9435  2p  -2081.0757  3s   -373.5423  3p   -290.5478
       3d   -153.5246
  10-  1s -16943.7447  2s  -2332.7024  2p  -2080.8333  3s   -373.3314  3p   -290.3373
       3d   -153.3124
  11-  1s -29116.1230  2s  -4412.8765  2p  -3966.6852  3s   -855.0404  3p   -708.0167
       3d   -481.7565  4s   -132.1686  4p    -87.2363
  12-  1s -29116.1230  2s  -4412.8765  2p  -3966.6852  3s   -855.0404  3p   -708.0167
       3d   -481.7565  4s   -132.1686  4p    -87.2363
  13-  1s -29116.1230  2s  -4412.8765  2p  -3966.6852  3s   -855.0404  3p   -708.0167
       3d   -481.7565  4s   -132.1686  4p    -87.2363
  14-  1s -29116.1230  2s  -4412.8765  2p  -3966.6852  3s   -855.0404  3p   -708.0167
       3d   -481.7565  4s   -132.1686  4p    -87.2363
  15-  1s -29116.1230  2s  -4412.8765  2p  -3966.6852  3s   -855.0404  3p   -708.0167
       3d   -481.7565  4s   -132.1686  4p    -87.2363
  16-  1s -29116.1230  2s  -4412.8765  2p  -3966.6852  3s   -855.0404  3p   -708.0167
       3d   -481.7565  4s   -132.1686  4p    -87.2363
```

The ground state in LAK, on a 5×5×5 mesh, where the Fermi level is at 4.5993 eV. Its core levels, by atom, are:

```
       N       E                     dE             d eps       ncg     rms          rms(c)
DAV:  19     0.318980142265E+03    0.24897E-05   -0.61514E-07  2184   0.185E-02
   1 F= 0.31898014E+03 E0= 0.31900421E+03  d E =-.481286E-01

the core state eigenenergies are
   1-  1s -16960.6957  2s  -2341.5964  2p  -2090.6683  3s   -377.3998  3p   -294.2136
       3d   -156.7651
   2-  1s -16960.6957  2s  -2341.5964  2p  -2090.6683  3s   -377.3998  3p   -294.2136
       3d   -156.7651
   3-  1s -16960.6957  2s  -2341.5964  2p  -2090.6683  3s   -377.3998  3p   -294.2136
       3d   -156.7651
   4-  1s -16960.4341  2s  -2341.3410  2p  -2090.4104  3s   -377.1829  3p   -293.9970
       3d   -156.5471
   5-  1s -16960.6957  2s  -2341.5964  2p  -2090.6683  3s   -377.3998  3p   -294.2136
       3d   -156.7651
   6-  1s -16960.4341  2s  -2341.3410  2p  -2090.4104  3s   -377.1829  3p   -293.9970
       3d   -156.5471
   7-  1s -16960.6957  2s  -2341.5964  2p  -2090.6683  3s   -377.3998  3p   -294.2136
       3d   -156.7651
   8-  1s -16960.4341  2s  -2341.3410  2p  -2090.4104  3s   -377.1829  3p   -293.9970
       3d   -156.5471
   9-  1s -16960.6957  2s  -2341.5964  2p  -2090.6683  3s   -377.3998  3p   -294.2136
       3d   -156.7651
  10-  1s -16960.4341  2s  -2341.3410  2p  -2090.4104  3s   -377.1829  3p   -293.9970
       3d   -156.5471
  11-  1s -29137.8758  2s  -4424.7794  2p  -3979.6194  3s   -859.5077  3p   -712.5697
       3d   -486.7897  4s   -134.1069  4p    -89.0766
  12-  1s -29137.8758  2s  -4424.7794  2p  -3979.6194  3s   -859.5077  3p   -712.5697
       3d   -486.7897  4s   -134.1069  4p    -89.0766
  13-  1s -29137.8758  2s  -4424.7794  2p  -3979.6194  3s   -859.5077  3p   -712.5697
       3d   -486.7897  4s   -134.1069  4p    -89.0766
  14-  1s -29137.8758  2s  -4424.7794  2p  -3979.6194  3s   -859.5077  3p   -712.5697
       3d   -486.7897  4s   -134.1069  4p    -89.0766
  15-  1s -29137.8758  2s  -4424.7794  2p  -3979.6194  3s   -859.5077  3p   -712.5697
       3d   -486.7897  4s   -134.1069  4p    -89.0766
  16-  1s -29137.8758  2s  -4424.7794  2p  -3979.6194  3s   -859.5077  3p   -712.5697
       3d   -486.7897  4s   -134.1069  4p    -89.0766
```

A level's depth is the Fermi level less its own energy:

| Site | Shell | Depth in r²SCAN (eV) | Depth in LAK (eV) |
| --- | --- | --- | --- |
| Y1 | 3d | 157.946 | 161.364 |
| Y2 | 3d | 157.734 | 161.146 |
| Sn1 | 3d | 486.178 | 491.389 |

Its holes are made in a supercell of 48 atoms, in which a hole's images lie at least 11.1 Å away. It has no gap, so the electron stays in the cell, at the Fermi level.

A hole in Y1's 3d shell, on a 3×3×3 mesh. The settings with the hole are below, and then the last cycles without it and with it.

```
ENCUT = 450
LREAL = Auto
NBANDS = 223
ISMEAR = 0
SIGMA = 0.1
METAGGA = R2SCAN
ICORELEVEL = 2
CLNT = 1
CLN = 3
CLL = 2
CLZ = 1
NELECT = 403.0

       N       E                     dE             d eps       ncg     rms          rms(c)
DAV:   6    -0.109593902986E+04   -0.19594E-03   -0.33275E-03  5720   0.108E-01    0.219E-01
DAV:   7    -0.109593905263E+04   -0.22772E-04   -0.33208E-04  4864   0.443E-02
   1 F= -.10959391E+04 E0= -.10958798E+04  d E =-.118454E+00
the core state eigenenergies are
   1-  1s -16944.0933  2s  -2333.0514  2p  -2081.1836  3s   -373.6504  3p   -290.6559
       3d   -153.6326

       N       E                     dE             d eps       ncg     rms          rms(c)
DAV:  15    -0.124076850200E+04    0.48747E-04   -0.54402E-04  4072   0.490E-02    0.131E-01
DAV:  16    -0.124076854863E+04   -0.46637E-04   -0.13212E-04  3808   0.236E-02
   1 F= -.12407685E+04 E0= -.12407044E+04  d E =-.128381E+00
```

VASP's list of core levels for the supercell without the hole has it at -153.6326 eV, and that run has its Fermi level at 4.3035 eV. So the hole adds (-1240.704) − (-1095.880) + (-153.633) − (4.303) = -302.761 eV to the level's depth.

A hole in Y2's 3d shell, on a 3×3×3 mesh. The settings with the hole are below, and then the last cycles without it and with it.

```
ENCUT = 450
LREAL = Auto
NBANDS = 223
ISMEAR = 0
SIGMA = 0.1
METAGGA = R2SCAN
ICORELEVEL = 2
CLNT = 1
CLN = 3
CLL = 2
CLZ = 1
NELECT = 403.0

       N       E                     dE             d eps       ncg     rms          rms(c)
DAV:   6    -0.109593904577E+04   -0.29358E-03   -0.37218E-03  3408   0.113E-01    0.242E-01
DAV:   7    -0.109593905231E+04   -0.65372E-05   -0.26567E-04  2704   0.342E-02
   1 F= -.10959391E+04 E0= -.10958798E+04  d E =-.118448E+00
the core state eigenenergies are
   1-  1s -16943.8497  2s  -2332.8068  2p  -2080.9377  3s   -373.4363  3p   -290.4421
       3d   -153.4172

       N       E                     dE             d eps       ncg     rms          rms(c)
DAV:  15    -0.124103709157E+04   -0.62256E-04   -0.23197E-04  2608   0.340E-02    0.773E-02
DAV:  16    -0.124103709002E+04    0.15504E-05   -0.30513E-05  1656   0.133E-02
   1 F= -.12410371E+04 E0= -.12409728E+04  d E =-.128610E+00
```

VASP's list of core levels for the supercell without the hole has it at -153.4172 eV, and that run has its Fermi level at 4.3036 eV. So the hole adds (-1240.973) − (-1095.880) + (-153.417) − (4.304) = -302.814 eV to the level's depth.

A hole in Sn1's 3d shell, on a 3×3×3 mesh. The settings with the hole are below, and then the last cycles without it and with it.

```
ENCUT = 450
LREAL = Auto
NBANDS = 228
ISMEAR = 0
SIGMA = 0.1
NELECT = 413.0
METAGGA = R2SCAN
ICORELEVEL = 2
CLNT = 2
CLN = 3
CLL = 2
CLZ = 1

       N       E                     dE             d eps       ncg     rms          rms(c)
DAV:   7    -0.109597006442E+04   -0.46384E-04   -0.61969E-04  5588   0.583E-02    0.587E-02
DAV:   8    -0.109597008285E+04   -0.18431E-04   -0.11817E-04  3552   0.687E-02
   1 F= -.10959701E+04 E0= -.10959109E+04  d E =-.118449E+00
the core state eigenenergies are
  31-  1s -29116.2363  2s  -4412.9896  2p  -3966.7982  3s   -855.1530  3p   -708.1293
       3d   -481.8691  4s   -132.2804  4p    -87.3481

       N       E                     dE             d eps       ncg     rms          rms(c)
DAV:  10    -0.134455786192E+04   -0.15442E-03   -0.87647E-04  7376   0.771E-02    0.778E-02
DAV:  11    -0.134455788593E+04   -0.24014E-04   -0.16997E-04  4112   0.607E-02
   1 F= -.13445579E+04 E0= -.13444929E+04  d E =-.129894E+00
```

VASP's list of core levels for the supercell without the hole has it at -481.8691 eV, and that run has its Fermi level at 4.3104 eV. So the hole adds (-1344.493) − (-1095.911) + (-481.869) − (4.310) = -734.762 eV to the level's depth.

| Site | Depth (eV) | Hole taken from | What it adds (eV) | Sum (eV) |
| --- | --- | --- | --- | --- |
| Y1 | 157.946 | Y1 | -302.761 | -144.815 |
| Y2 | 157.734 | Y2 | -302.814 | -145.080 |
| Sn1 | 486.178 | Sn1 | -734.762 | -248.584 |

### Y, a competing phase

Within 0.02 Å its space group is P63/mmc, and its cell of 2 atoms has these vectors in Å, which fix x, y and z: a₁ = (3.6736, 0.0000, 0.0000); a₂ = (-1.8368, 3.1814, 0.0000); a₃ = (0.0000, 0.0000, 5.6671). Each atom's number in VASP's tables for this cell (a supercell has its own), its site and its fractional coordinates are:

```
  1 Y1    0.33333 0.66667 0.25000
  2 Y1    0.66667 0.33333 0.75000
```

| Site | Atoms in the cell | Neighbours (within 1.2 times either atom's nearest, as they are or scaled by covalent radii, with no atom but hydrogen between; a cation among anions lists only those) |
| --- | --- | --- |
| Y1 | 2 | 12 Y at 3.54–3.67 Å |

The ground state in r²SCAN, on a 10×10×6 mesh, where the Fermi level is at 2.9790 eV. Its core levels, by atom, are:

```
       N       E                     dE             d eps       ncg     rms          rms(c)
DAV:   7    -0.405521656791E+02   -0.25130E-06   -0.11875E-06  3240   0.667E-03
   1 F= -.40552166E+02 E0= -.40544307E+02  d E =-.157167E-01

the core state eigenenergies are
   1-  1s -16945.0385  2s  -2333.9894  2p  -2082.1218  3s   -374.6018  3p   -291.6076
       3d   -154.5831
   2-  1s -16945.0386  2s  -2333.9895  2p  -2082.1219  3s   -374.6019  3p   -291.6076
       3d   -154.5832
```

The ground state in LAK, on a 10×10×6 mesh, where the Fermi level is at 3.1189 eV. Its core levels, by atom, are:

```
       N       E                     dE             d eps       ncg     rms          rms(c)
DAV:  19     0.328201587236E+02    0.95251E-07   -0.11341E-09  1480   0.178E-04
   1 F= 0.32820159E+02 E0= 0.32828587E+02  d E =-.168562E-01

the core state eigenenergies are
   1-  1s -16961.7709  2s  -2342.6753  2p  -2091.7458  3s   -378.5038  3p   -295.3181
       3d   -157.8687
   2-  1s -16961.7709  2s  -2342.6754  2p  -2091.7459  3s   -378.5039  3p   -295.3181
       3d   -157.8687
```

A level's depth is the Fermi level less its own energy:

| Site | Shell | Depth in r²SCAN (eV) | Depth in LAK (eV) |
| --- | --- | --- | --- |
| Y1 | 3d | 157.562 | 160.988 |

Its holes are made in a supercell of 32 atoms, in which a hole's images lie at least 11.3 Å away. It has no gap, so the electron stays in the cell, at the Fermi level.

A hole in Y1's 3d shell, on a 4×4×4 mesh. The settings with the hole are below, and then the last cycles without it and with it.

```
ENCUT = 450
LREAL = Auto
NBANDS = 191
ISMEAR = 0
SIGMA = 0.1
METAGGA = R2SCAN
ICORELEVEL = 2
CLNT = 1
CLN = 3
CLL = 2
CLZ = 1
NELECT = 353.0

       N       E                     dE             d eps       ncg     rms          rms(c)
DAV:   7    -0.648796846626E+03   -0.84165E-04   -0.93610E-04  8960   0.840E-02    0.169E-01
DAV:   8    -0.648796875994E+03   -0.29368E-04   -0.25610E-04  6624   0.342E-02
   1 F= -.64879688E+03 E0= -.64865061E+03  d E =-.292527E+00
the core state eigenenergies are
   1-  1s -16945.0414  2s  -2333.9925  2p  -2082.1249  3s   -374.6044  3p   -291.6101
       3d   -154.5857

       N       E                     dE             d eps       ncg     rms          rms(c)
DAV:  15    -0.794078426041E+03   -0.15324E-06   -0.53286E-04  6384   0.372E-02    0.110E-01
DAV:  16    -0.794078424729E+03    0.13119E-05   -0.55479E-05  4816   0.185E-02
   1 F= -.79407842E+03 E0= -.79393293E+03  d E =-.290980E+00
```

VASP's list of core levels for the supercell without the hole has it at -154.5857 eV, and that run has its Fermi level at 2.9863 eV. So the hole adds (-793.933) − (-648.651) + (-154.586) − (2.986) = -302.854 eV to the level's depth.

| Site | Depth (eV) | Hole taken from | What it adds (eV) | Sum (eV) |
| --- | --- | --- | --- | --- |
| Y1 | 157.562 | Y1 | -302.854 | -145.292 |

### YZn, a competing phase

Within 0.02 Å its space group is Pm-3m, and its cell of 2 atoms has these vectors in Å, which fix x, y and z: a₁ = (3.5542, 0.0000, 0.0000); a₂ = (0.0000, 3.5542, 0.0000); a₃ = (0.0000, 0.0000, 3.5542). Each atom's number in VASP's tables for this cell (a supercell has its own), its site and its fractional coordinates are:

```
  1 Zn1   0.50000 0.50000 0.50000
  2 Y1    0.00000 0.00000 0.00000
```

(This table is printed above, under “Field gradients at the nuclei of Y12ZnSn4, polymorph F1”.)

The ground state in r²SCAN, on a 9×9×9 mesh, where the Fermi level is at 4.3299 eV. Its core levels, by atom, are:

```
       N       E                     dE             d eps       ncg     rms          rms(c)
DAV:   9    -0.299923455219E+02    0.36036E-06   -0.63113E-08  1424   0.450E-03
   1 F= -.29992346E+02 E0= -.29988710E+02  d E =-.727024E-02

the core state eigenenergies are
   1-  1s  -9581.5433  2s  -1171.7435  2p  -1018.6624  3s   -130.1428  3p    -83.5125
   2-  1s -16943.7624  2s  -2332.7343  2p  -2080.8644  3s   -373.3625  3p   -290.3686
       3d   -153.3448
```

The ground state in LAK, on a 9×9×9 mesh, where the Fermi level is at 4.5394 eV. Its core levels, by atom, are:

```
       N       E                     dE             d eps       ncg     rms          rms(c)
DAV:   8     0.303198732056E+02    0.27261E-06   -0.18612E-06  2144   0.153E-02
   1 F= 0.30319873E+02 E0= 0.30322670E+02  d E =-.559295E-02

the core state eigenenergies are
   1-  1s  -9593.0911  2s  -1177.0984  2p  -1024.7388  3s   -132.6472  3p    -85.6550
   2-  1s -16960.4253  2s  -2341.3495  2p  -2090.4180  3s   -377.1977  3p   -294.0123
       3d   -156.5635
```

A level's depth is the Fermi level less its own energy:

| Site | Shell | Depth in r²SCAN (eV) | Depth in LAK (eV) |
| --- | --- | --- | --- |
| Zn1 | 2p | 1022.992 | 1029.278 |
| Y1 | 3d | 157.675 | 161.103 |

Its holes are made in a supercell of 32 atoms, in which a hole's images lie at least 10.1 Å away. It has no gap, so the electron stays in the cell, at the Fermi level.

A hole in Zn1's 2p shell, on a 4×5×4 mesh. The settings with the hole are below, and then the last cycles without it and with it.

```
ENCUT = 450
LREAL = Auto
NBANDS = 199
ISMEAR = 0
SIGMA = 0.1
METAGGA = R2SCAN
ICORELEVEL = 2
CLNT = 1
CLN = 2
CLL = 1
CLZ = 1
NELECT = 369.0

       N       E                     dE             d eps       ncg     rms          rms(c)
DAV:   9    -0.479888327582E+03   -0.60769E-04   -0.37602E-04 11248   0.125E-01    0.228E-02
DAV:  10    -0.479888345885E+03   -0.18302E-04   -0.12197E-04  8462   0.754E-02
   1 F= -.47988835E+03 E0= -.47980945E+03  d E =-.157789E+00
the core state eigenenergies are
   1-  1s  -9582.5749  2s  -1172.7664  2p  -1019.6876  3s   -131.1237  3p    -84.4923

       N       E                     dE             d eps       ncg     rms          rms(c)
DAV:  11    -0.792150465973E+03   -0.34587E-04   -0.11937E-03 12401   0.111E-01    0.607E-02
DAV:  12    -0.792150481597E+03   -0.15625E-04   -0.24828E-04  9652   0.953E-02
   1 F= -.79215048E+03 E0= -.79207616E+03  d E =-.148641E+00
```

VASP's list of core levels for the supercell without the hole has it at -1019.6876 eV, and that run has its Fermi level at 3.3495 eV. So the hole adds (-792.076) − (-479.809) + (-1019.688) − (3.350) = -1335.304 eV to the level's depth.

A hole in Y1's 3d shell, on a 4×5×4 mesh. The settings with the hole are below, and then the last cycles without it and with it.

```
ENCUT = 450
LREAL = Auto
NBANDS = 199
ISMEAR = 0
SIGMA = 0.1
METAGGA = R2SCAN
ICORELEVEL = 2
CLNT = 2
CLN = 3
CLL = 2
CLZ = 1
NELECT = 369.0

       N       E                     dE             d eps       ncg     rms          rms(c)
DAV:   8    -0.479891183091E+03    0.13621E-03   -0.15010E-03 15236   0.205E-01    0.400E-02
DAV:   9    -0.479891214598E+03   -0.31507E-04   -0.61407E-05  6940   0.111E-01
   1 F= -.47989121E+03 E0= -.47981229E+03  d E =-.157858E+00
the core state eigenenergies are
  17-  1s -16944.8091  2s  -2333.7816  2p  -2081.9117  3s   -374.4102  3p   -291.4163
       3d   -154.3925

       N       E                     dE             d eps       ncg     rms          rms(c)
DAV:  12    -0.625053625475E+03    0.93973E-04   -0.14637E-03 11948   0.136E-01    0.367E-01
DAV:  13    -0.625053611410E+03    0.14065E-04   -0.29115E-04 12036   0.152E-01
   1 F= -.62505361E+03 E0= -.62497398E+03  d E =-.159268E+00
```

VASP's list of core levels for the supercell without the hole has it at -154.3925 eV, and that run has its Fermi level at 3.2842 eV. So the hole adds (-624.974) − (-479.812) + (-154.393) − (3.284) = -302.838 eV to the level's depth.

| Site | Depth (eV) | Hole taken from | What it adds (eV) | Sum (eV) |
| --- | --- | --- | --- | --- |
| Zn1 | 1022.992 | Zn1 | -1335.304 | -312.312 |
| Y1 | 157.675 | Y1 | -302.838 | -145.164 |

### Shifts

The mean of Y's sums in Y5Sn3, weighted by atoms, is -144.921 eV. So Y1's line lies at -145.123 − (-144.921) = -0.20 eV from it. The column without the hole is the same difference of the depths alone, and the error bar is how much that changes in LAK.

| Element | Reference | Mean of its sums (eV) |
| --- | --- | --- |
| Zn | YZn | -312.312 |
| Y | Y5Sn3 | -144.921 |
| Sn | Y5Sn3 | -248.584 |

| Line | Phase | Site | Atoms | Reference | Shift (eV) | That shell's level, without the hole (eV) | Own hole |
| --- | --- | --- | --- | --- | --- | --- | --- |
| Zn 2p | F1-1 | Zn1 | 1 | YZn | +0.01 ± 0.03 | -0.15 | yes |
| Y 3d | F1-1 | Y1 | 4 | Y5Sn3 | -0.20 ± 0.04 | -0.13 | yes |
| Y 3d | F1-1 | Y2 | 4 | Y5Sn3 | -0.17 ± 0.04 | -0.10 | no |
| Y 3d | F1-1 | Y3 | 2 | Y5Sn3 | -0.23 ± 0.03 | -0.17 | yes |
| Y 3d | F1-1 | Y4 | 2 | Y5Sn3 | -0.25 ± 0.04 | -0.18 | no |
| Y 3d | Y5Sn3 | Y1 | 6 | Y5Sn3 | +0.11 ± <0.01 | +0.08 | yes |
| Y 3d | Y5Sn3 | Y2 | 4 | Y5Sn3 | -0.16 ± <0.01 | -0.13 | yes |
| Y 3d | Y | Y1 | 2 | Y5Sn3 | -0.37 ± 0.01 | -0.30 | yes |
| Y 3d | YZn | Y1 | 1 | Y5Sn3 | -0.24 ± 0.01 | -0.19 | yes |
| Sn 3d | F1-1 | Sn1 | 2 | Y5Sn3 | -0.02 ± 0.01 | +0.04 | yes |
| Sn 3d | F1-1 | Sn2 | 2 | Y5Sn3 | +0.05 ± 0.02 | +0.09 | yes |

The spacing of two elements' lines needs no valence top, and no correction for images while both holes stay compact, so its change from a competing phase is the surer mark. Its error bar is how much the same change, taken from the depths alone, differs in LAK.

| Lines | Phase | Competing phase | Difference of the mean sums (eV) | The same in the competing phase (eV) | Change (eV) |
| --- | --- | --- | --- | --- | --- |
| Y 3d − Zn 2p | F1-1 | YZn | 167.180 | 167.148 | +0.03 ± 0.01 |
| Sn 3d − Y 3d | F1-1 | Y5Sn3 | -103.446 | -103.663 | +0.22 ± 0.03 |

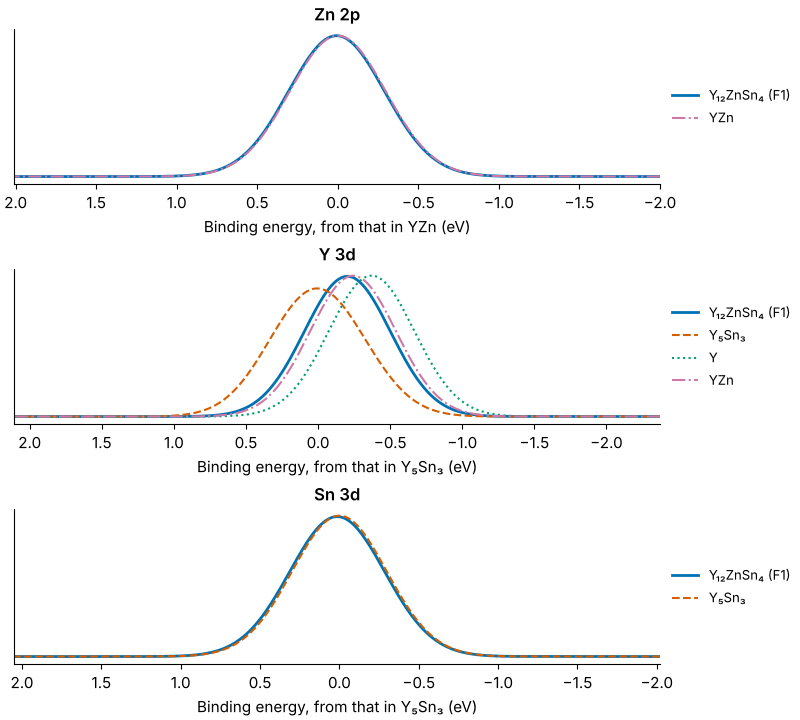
The core-level photoemission lines of Y12ZnSn4 (F1) and of its competing phases, with a core hole, in r²SCAN. Each crystal's energies are counted from its own valence top, or Fermi level if it has no gap, so unless both are metals, an offset between two crystals' lines includes the difference between those zeros. Each panel's zero is the mean line of the phase that its axis names. Lines are drawn 0.7 eV wide, without spin–orbit partners or satellites.


Each is the whole time from the start to the converged result. Like runs can differ several times over from one machine to another.

```
```

## Valence photoemission of Y12ZnSn4, polymorph F1

An X-ray ejects a valence electron from close to a nucleus, where its orbital is much as in the free atom. So the spectrum is the density of filled states, with each element's s, p, d and f parts weighted by that atomic shell's cross-section: I(E) = Σ (σ/s) × D(E), with s the share that is explained below. The weights fall at different rates as the photons harden, so two photon energies tell the orbitals apart.

The states are from r²SCAN, at a cutoff of 500 eV, on the structure that r²SCAN+rVV10 relaxed, and are repeated in LAK, a meta-GGA of another design, for an error bar. Their energies are Kohn–Sham levels, which put localised bands at too small a binding energy. Spin–orbit splitting, satellites, lifetimes and the angle of emission are left out. Spectra are broadened to 0.6 eV at half height.

A cross-section is for a whole electron, while D(E) counts only the part of each state that lies inside the atoms' spheres. So each cross-section is divided by the share of the free atom's orbital that lies inside the same sphere. That is rough where the share is small, as for a cation's empty outer shells.

Nothing bound by more than 34 eV is shown.

Ordering of polymorph F1: F1-1, C2/m, 17 atoms, standing for orderings with 95% of the polymorph's weight at 300 K. Taken as metals: Y12ZnSn4, Y5Sn3, Y, YZn.

For reference, Y5Sn3, Y and YZn are relaxed in the same way and put through the same calculation. They made up the lowest mixture of competing phases at 0 K in the learned potential of the structure search. DFT may favour another mixture, so a sample that split could hold other phases, with other spectra.

The cross-sections are calculated for free atoms in their ground configurations, in the Hartree–Fock–Slater model, without relativity. For each electron of a shell l they are σ = (4π²αω/3)[l R(l − 1)² + (l + 1) R(l + 1)²]/(2l + 1), with R the radial dipole integral to the continuum. Each orbital is given the cross-section of the element's outermost shell of that kind. Where the filled s or p shell beneath is in the valence too, states within 6 eV of that deep band's peak are given the deep shell's cross-section instead. A d or f part with no such shell in the valence is mostly the neighbours' tails, and gets no weight.

| Shell | Level in the free atom (eV) | Barns per electron at 1.5 keV | Barns per electron at 6 keV | Radius set for the sphere (Å) | Share inside it |
| --- | --- | --- | --- | --- | --- |
| Zn 4s | -8.4 | 408 | 22.3 | 1.22 | 0.432 |
| Zn 4p | -3.8 | 107 | 2.31 | 1.22 | 0.129 |
| Zn 3d | -17.1 | 1080 | 5.15 | 1.22 | 0.985 |
| Y 5s | -5.5 | 206 | 13 | 1.45 | 0.189 |
| Y 5p | -3.1 | 89.2 | 2.83 | 1.45 | 0.0513 |
| Y 4p | -32.6 | 2000 | 63.6 | 1.45 | 0.981 |
| Y 4d | -5.6 | 428 | 3.37 | 1.45 | 0.743 |
| Sn 5s | -12.5 | 621 | 42.6 | 1.39 | 0.665 |
| Sn 5p | -6.0 | 393 | 17.3 | 1.39 | 0.398 |
| Sn 4d | -34.4 | 3640 | 48 | 1.39 | 0.995 |

### Y12ZnSn4, polymorph F1, ordering F1-1

In r²SCAN, on a 5×5×5 mesh, the Fermi level is at 4.0015 eV. The settings and the last cycles are below, and then, as a sample of VASP's projections, those of the highest filled band at the first k-point. The atoms are 1 Zn, 12 Y, 4 Sn, in that order.

```
ENCUT = 500
ISMEAR = 0
SIGMA = 0.1
METAGGA = R2SCAN
LORBIT = 1
RWIGS = 1.22 1.45 1.39

       N       E                     dE             d eps       ncg     rms          rms(c)
DAV:  10    -0.360348364589E+03    0.55803E-05   -0.17066E-04  8088   0.123E-01    0.114E-02
DAV:  11    -0.360348372527E+03   -0.79379E-05   -0.91868E-05  7928   0.112E-01
   1 F= -.36034837E+03 E0= -.36031224E+03  d E =-.722617E-01

band   101 # energy    3.91950227 # occ.  1.75388578
ion      s     py     pz     px    dxy    dyz    dz2    dxz  x2-y2  fy3x2   fxyz   fyz2    fz3   fxz2   fzx2    fx3    tot
    1  0.000  0.001  0.000  0.000  0.000  0.000  0.000  0.000  0.000  0.000  0.000  0.000  0.000  0.000  0.000  0.000  0.001
    2  0.000  0.002  0.001  0.001  0.002  0.011  0.019  0.011  0.000  0.000  0.000  0.000  0.000  0.000  0.000  0.000  0.047
    3  0.000  0.002  0.001  0.001  0.002  0.011  0.019  0.011  0.000  0.000  0.000  0.000  0.000  0.000  0.000  0.000  0.047
    4  0.001  0.000  0.002  0.001  0.000  0.009  0.002  0.000  0.001  0.000  0.000  0.000  0.000  0.000  0.000  0.000  0.016
    5  0.001  0.000  0.002  0.001  0.000  0.009  0.002  0.000  0.001  0.000  0.000  0.000  0.000  0.000  0.000  0.000  0.016
    6  0.000  0.009  0.000  0.000  0.023  0.010  0.000  0.000  0.000  0.000  0.000  0.000  0.000  0.000  0.000  0.000  0.042
    7  0.001  0.000  0.002  0.001  0.000  0.009  0.002  0.000  0.001  0.000  0.000  0.000  0.000  0.000  0.000  0.000  0.016
    8  0.000  0.002  0.001  0.001  0.002  0.011  0.019  0.011  0.000  0.000  0.000  0.000  0.000  0.000  0.000  0.000  0.047
    9  0.000  0.002  0.001  0.001  0.002  0.011  0.019  0.011  0.000  0.000  0.000  0.000  0.000  0.000  0.000  0.000  0.047
   10  0.000  0.000  0.000  0.000  0.000  0.013  0.000  0.000  0.000  0.000  0.000  0.000  0.000  0.000  0.000  0.000  0.014
   11  0.001  0.000  0.002  0.001  0.000  0.009  0.002  0.000  0.001  0.000  0.000  0.000  0.000  0.000  0.000  0.000  0.016
   12  0.000  0.009  0.000  0.000  0.023  0.010  0.000  0.000  0.000  0.000  0.000  0.000  0.000  0.000  0.000  0.000  0.042
   13  0.000  0.000  0.000  0.000  0.000  0.013  0.000  0.000  0.000  0.000  0.000  0.000  0.000  0.000  0.000  0.000  0.014
   14  0.001  0.000  0.000  0.000  0.000  0.000  0.001  0.001  0.000  0.000  0.000  0.000  0.000  0.000  0.000  0.000  0.003
   15  0.000  0.008  0.000  0.000  0.002  0.001  0.000  0.000  0.000  0.000  0.000  0.000  0.000  0.000  0.000  0.000  0.012
   16  0.000  0.008  0.000  0.000  0.002  0.001  0.000  0.000  0.000  0.000  0.000  0.000  0.000  0.000  0.000  0.000  0.012
   17  0.001  0.000  0.000  0.000  0.000  0.000  0.001  0.001  0.000  0.000  0.000  0.000  0.000  0.000  0.000  0.000  0.003
tot    0.009  0.043  0.009  0.007  0.059  0.127  0.084  0.046  0.008  0.001  0.000  0.001  0.000  0.000  0.000  0.000  0.395
```

In LAK, on a 5×5×5 mesh, the Fermi level is at 4.1940 eV. The settings and the last cycles are below, and then, as a sample of VASP's projections, those of the highest filled band at the first k-point. The atoms are 1 Zn, 12 Y, 4 Sn, in that order.

```
ENCUT = 500
ISMEAR = 0
SIGMA = 0.1
METAGGA = LAK
LORBIT = 1
RWIGS = 1.22 1.45 1.39

       N       E                     dE             d eps       ncg     rms          rms(c)
DAV:  13     0.315055045138E+03    0.20318E-04   -0.30960E-05  7008   0.771E-02    0.221E-03
DAV:  14     0.315055056945E+03    0.11807E-04   -0.18125E-05  6888   0.645E-02
   1 F= 0.31505506E+03 E0= 0.31508817E+03  d E =-.662346E-01

band   101 # energy    4.12106543 # occ.  1.69763827
ion      s     py     pz     px    dxy    dyz    dz2    dxz  x2-y2  fy3x2   fxyz   fyz2    fz3   fxz2   fzx2    fx3    tot
    1  0.000  0.000  0.000  0.000  0.000  0.000  0.000  0.000  0.000  0.000  0.000  0.000  0.000  0.000  0.000  0.000  0.000
    2  0.001  0.001  0.000  0.000  0.008  0.003  0.000  0.000  0.021  0.000  0.000  0.000  0.000  0.000  0.000  0.000  0.035
    3  0.001  0.001  0.000  0.000  0.008  0.003  0.000  0.000  0.021  0.000  0.000  0.000  0.000  0.000  0.000  0.000  0.035
    4  0.000  0.001  0.000  0.000  0.012  0.000  0.000  0.000  0.010  0.000  0.000  0.000  0.000  0.000  0.000  0.000  0.023
    5  0.000  0.001  0.000  0.000  0.012  0.000  0.000  0.000  0.010  0.000  0.000  0.000  0.000  0.000  0.000  0.000  0.023
    6  0.000  0.001  0.000  0.000  0.003  0.017  0.000  0.000  0.000  0.000  0.000  0.000  0.000  0.000  0.000  0.000  0.021
    7  0.000  0.001  0.000  0.000  0.012  0.000  0.000  0.000  0.010  0.000  0.000  0.000  0.000  0.000  0.000  0.000  0.023
    8  0.001  0.001  0.000  0.000  0.008  0.003  0.000  0.000  0.021  0.000  0.000  0.000  0.000  0.000  0.000  0.000  0.035
    9  0.001  0.001  0.000  0.000  0.008  0.003  0.000  0.000  0.021  0.000  0.000  0.000  0.000  0.000  0.000  0.000  0.035
   10  0.000  0.000  0.000  0.000  0.004  0.068  0.000  0.000  0.000  0.000  0.000  0.000  0.000  0.000  0.000  0.000  0.073
   11  0.000  0.001  0.000  0.000  0.012  0.000  0.000  0.000  0.010  0.000  0.000  0.000  0.000  0.000  0.000  0.000  0.023
   12  0.000  0.001  0.000  0.000  0.003  0.017  0.000  0.000  0.000  0.000  0.000  0.000  0.000  0.000  0.000  0.000  0.021
   13  0.000  0.000  0.000  0.000  0.004  0.068  0.000  0.000  0.000  0.000  0.000  0.000  0.000  0.000  0.000  0.000  0.073
   14  0.000  0.000  0.000  0.003  0.000  0.001  0.000  0.000  0.000  0.000  0.000  0.000  0.000  0.000  0.000  0.000  0.005
   15  0.000  0.009  0.000  0.000  0.000  0.002  0.000  0.000  0.000  0.000  0.000  0.000  0.000  0.000  0.000  0.000  0.011
   16  0.000  0.009  0.000  0.000  0.000  0.002  0.000  0.000  0.000  0.000  0.000  0.000  0.000  0.000  0.000  0.000  0.011
   17  0.000  0.000  0.000  0.003  0.000  0.001  0.000  0.000  0.000  0.000  0.000  0.000  0.000  0.000  0.000  0.000  0.005
tot    0.004  0.028  0.002  0.007  0.093  0.190  0.001  0.000  0.122  0.001  0.000  0.001  0.000  0.000  0.001  0.001  0.451
```

The filled states of r²SCAN, per eV and atom, summed from VASP's projections with a Gaussian of standard deviation 0.15 eV, and the two spectra in barns per eV and atom, are below. Rows with next to no filled states are left out.

| Binding energy (eV) | Zn s | Zn p | Zn d | Y s | Y p | Y d | Sn s | Sn p | Sn d | At 1.5 keV | At 6 keV |
| --- | --- | --- | --- | --- | --- | --- | --- | --- | --- | --- | --- |
| -0.4 | 0.000 | 0.000 | 0.000 | 0.000 | 0.000 | 0.002 | 0.000 | 0.000 | 0.000 | 19.8 | 0.324 |
| -0.2 | 0.000 | 0.001 | 0.000 | 0.001 | 0.003 | 0.036 | 0.000 | 0.002 | 0.001 | 70 | 1.16 |
| 0.0 | 0.000 | 0.003 | 0.001 | 0.003 | 0.014 | 0.172 | 0.001 | 0.010 | 0.004 | 158 | 2.66 |
| 0.2 | 0.001 | 0.006 | 0.002 | 0.006 | 0.029 | 0.296 | 0.001 | 0.019 | 0.007 | 244 | 4.29 |
| 0.4 | 0.001 | 0.008 | 0.002 | 0.009 | 0.037 | 0.313 | 0.001 | 0.027 | 0.007 | 287 | 5.42 |
| 0.6 | 0.001 | 0.009 | 0.002 | 0.011 | 0.039 | 0.267 | 0.002 | 0.036 | 0.006 | 282 | 5.82 |
| 0.8 | 0.001 | 0.007 | 0.001 | 0.013 | 0.033 | 0.193 | 0.002 | 0.036 | 0.004 | 250 | 5.73 |
| 1.0 | 0.001 | 0.007 | 0.001 | 0.015 | 0.027 | 0.141 | 0.002 | 0.039 | 0.003 | 225 | 5.77 |
| 1.2 | 0.001 | 0.007 | 0.001 | 0.015 | 0.027 | 0.130 | 0.002 | 0.057 | 0.003 | 228 | 6.41 |
| 1.4 | 0.002 | 0.007 | 0.001 | 0.016 | 0.029 | 0.139 | 0.002 | 0.091 | 0.002 | 247 | 7.45 |
| 1.6 | 0.002 | 0.006 | 0.001 | 0.014 | 0.028 | 0.133 | 0.002 | 0.116 | 0.002 | 261 | 8.25 |
| 1.8 | 0.003 | 0.004 | 0.001 | 0.013 | 0.027 | 0.118 | 0.002 | 0.127 | 0.002 | 256 | 8.4 |
| 2.0 | 0.004 | 0.003 | 0.001 | 0.014 | 0.023 | 0.092 | 0.002 | 0.112 | 0.001 | 233 | 7.93 |
| 2.2 | 0.004 | 0.002 | 0.001 | 0.016 | 0.019 | 0.069 | 0.003 | 0.091 | 0.001 | 206 | 7.3 |
| 2.4 | 0.005 | 0.002 | 0.001 | 0.020 | 0.018 | 0.061 | 0.005 | 0.085 | 0.001 | 185 | 6.82 |
| 2.6 | 0.004 | 0.003 | 0.001 | 0.021 | 0.015 | 0.051 | 0.005 | 0.076 | 0.001 | 165 | 6.26 |
| 2.8 | 0.002 | 0.002 | 0.001 | 0.020 | 0.011 | 0.035 | 0.004 | 0.057 | 0.001 | 147 | 5.8 |
| 3.0 | 0.002 | 0.002 | 0.001 | 0.026 | 0.012 | 0.033 | 0.005 | 0.061 | 0.001 | 146 | 5.94 |
| 3.2 | 0.002 | 0.003 | 0.001 | 0.032 | 0.013 | 0.035 | 0.005 | 0.073 | 0.001 | 154 | 6.43 |
| 3.4 | 0.002 | 0.003 | 0.001 | 0.036 | 0.013 | 0.033 | 0.005 | 0.077 | 0.001 | 151 | 6.43 |
| 3.6 | 0.001 | 0.002 | 0.001 | 0.034 | 0.010 | 0.025 | 0.004 | 0.063 | 0.000 | 123 | 5.37 |
| 3.8 | 0.001 | 0.001 | 0.000 | 0.020 | 0.005 | 0.010 | 0.002 | 0.028 | 0.000 | 80 | 3.57 |
| 4.0 | 0.001 | 0.000 | 0.000 | 0.011 | 0.002 | 0.004 | 0.001 | 0.012 | 0.000 | 44.7 | 2.06 |
| 4.2 | 0.002 | 0.000 | 0.000 | 0.005 | 0.001 | 0.002 | 0.001 | 0.005 | 0.000 | 31.1 | 1.48 |
| 4.4 | 0.016 | 0.000 | 0.000 | 0.003 | 0.002 | 0.005 | 0.006 | 0.004 | 0.000 | 36.4 | 1.76 |
| 4.6 | 0.026 | 0.000 | 0.000 | 0.003 | 0.003 | 0.008 | 0.009 | 0.005 | 0.000 | 47.5 | 2.3 |
| 4.8 | 0.029 | 0.000 | 0.000 | 0.004 | 0.004 | 0.007 | 0.006 | 0.009 | 0.000 | 51.8 | 2.5 |
| 5.0 | 0.028 | 0.000 | 0.000 | 0.004 | 0.004 | 0.006 | 0.004 | 0.009 | 0.000 | 43.1 | 2.08 |
| 5.2 | 0.009 | 0.000 | 0.000 | 0.002 | 0.001 | 0.002 | 0.001 | 0.003 | 0.000 | 24.5 | 1.18 |
| 5.4 | 0.001 | 0.000 | 0.000 | 0.000 | 0.000 | 0.000 | 0.000 | 0.000 | 0.000 | 8.67 | 0.418 |
| 6.4 | 0.000 | 0.000 | 0.001 | 0.000 | 0.000 | 0.000 | 0.000 | 0.000 | 0.000 | 33.6 | 0.427 |
| 6.6 | 0.000 | 0.000 | 0.022 | 0.000 | 0.000 | 0.000 | 0.006 | 0.000 | 0.000 | 168 | 1.81 |
| 6.8 | 0.001 | 0.000 | 0.254 | 0.001 | 0.002 | 0.002 | 0.035 | 0.001 | 0.000 | 503 | 4.85 |
| 7.0 | 0.001 | 0.000 | 1.041 | 0.002 | 0.004 | 0.005 | 0.061 | 0.002 | 0.000 | 899 | 8.77 |
| 7.2 | 0.001 | 0.000 | 1.103 | 0.003 | 0.006 | 0.008 | 0.095 | 0.002 | 0.000 | 969 | 11.9 |
| 7.4 | 0.002 | 0.000 | 0.310 | 0.004 | 0.010 | 0.011 | 0.181 | 0.002 | 0.000 | 678 | 13.3 |
| 7.6 | 0.001 | 0.000 | 0.053 | 0.006 | 0.010 | 0.011 | 0.201 | 0.001 | 0.000 | 370 | 12.7 |
| 7.8 | 0.001 | 0.000 | 0.010 | 0.007 | 0.007 | 0.007 | 0.154 | 0.001 | 0.000 | 195 | 9.78 |
| 8.0 | 0.001 | 0.000 | 0.002 | 0.004 | 0.003 | 0.002 | 0.065 | 0.001 | 0.000 | 98.4 | 5.76 |
| 8.2 | 0.000 | 0.000 | 0.000 | 0.001 | 0.000 | 0.000 | 0.010 | 0.000 | 0.000 | 53.9 | 3.33 |
| 8.4 | 0.000 | 0.000 | 0.000 | 0.002 | 0.002 | 0.001 | 0.037 | 0.001 | 0.000 | 64.3 | 4.03 |
| 8.6 | 0.001 | 0.000 | 0.002 | 0.006 | 0.007 | 0.004 | 0.122 | 0.002 | 0.000 | 90.1 | 5.65 |
| 8.8 | 0.001 | 0.000 | 0.001 | 0.005 | 0.004 | 0.003 | 0.085 | 0.001 | 0.000 | 78.3 | 4.92 |
| 9.0 | 0.000 | 0.000 | 0.000 | 0.001 | 0.001 | 0.000 | 0.014 | 0.000 | 0.000 | 38.6 | 2.43 |
| 9.2 | 0.000 | 0.000 | 0.000 | 0.000 | 0.000 | 0.000 | 0.001 | 0.000 | 0.000 | 10.8 | 0.679 |
| 20.8 | 0.000 | 0.000 | 0.000 | 0.000 | 0.000 | 0.000 | 0.000 | 0.000 | 0.002 | 800 | 10.6 |
| 21.0 | 0.000 | 0.000 | 0.000 | 0.000 | 0.001 | 0.000 | 0.000 | 0.000 | 0.177 | 3720 | 49.2 |
| 21.2 | 0.000 | 0.000 | 0.000 | 0.000 | 0.013 | 0.000 | 0.000 | 0.000 | 2.399 | 9430 | 125 |
| 21.4 | 0.000 | 0.000 | 0.000 | 0.000 | 0.033 | 0.000 | 0.000 | 0.000 | 5.930 | 13100 | 173 |
| 21.6 | 0.000 | 0.000 | 0.000 | 0.000 | 0.015 | 0.000 | 0.000 | 0.000 | 2.724 | 9880 | 131 |
| 21.8 | 0.000 | 0.000 | 0.000 | 0.000 | 0.001 | 0.000 | 0.000 | 0.000 | 0.240 | 4090 | 54.1 |
| 22.0 | 0.000 | 0.000 | 0.000 | 0.000 | 0.000 | 0.000 | 0.000 | 0.000 | 0.004 | 929 | 12.3 |
| 23.0 | 0.000 | 0.000 | 0.000 | 0.000 | 0.022 | 0.000 | 0.000 | 0.000 | 0.000 | 912 | 29 |
| 23.2 | 0.000 | 0.000 | 0.000 | 0.000 | 0.642 | 0.000 | 0.000 | 0.000 | 0.002 | 3490 | 111 |
| 23.4 | 0.000 | 0.000 | 0.000 | 0.000 | 4.078 | 0.000 | 0.000 | 0.000 | 0.011 | 7910 | 251 |
| 23.6 | 0.000 | 0.000 | 0.000 | 0.000 | 7.363 | 0.000 | 0.001 | 0.000 | 0.021 | 11000 | 350 |
| 23.8 | 0.000 | 0.000 | 0.000 | 0.000 | 5.744 | 0.000 | 0.001 | 0.001 | 0.016 | 9670 | 307 |
| 24.0 | 0.000 | 0.000 | 0.000 | 0.000 | 1.940 | 0.000 | 0.001 | 0.000 | 0.005 | 5410 | 172 |
| 24.2 | 0.000 | 0.000 | 0.000 | 0.000 | 0.184 | 0.000 | 0.000 | 0.000 | 0.001 | 1880 | 59.8 |
| 24.4 | 0.000 | 0.000 | 0.000 | 0.000 | 0.004 | 0.000 | 0.000 | 0.000 | 0.000 | 396 | 12.6 |

The peaks at 1.5 keV are below. A peak's place in LAK is the energy that has the same share of the electrons above it.

| Phase | Binding energy (eV) | In LAK (eV) | Height (b/eV per atom) | Made of |
| --- | --- | --- | --- | --- |
| F1-1 | 0.5 ± 0.1 | 0.6 | 290 | Y d 54%, Y p 21%, Sn p 10% |
| F1-1 | 1.6 ± 0.1 | 1.7 | 261 | Sn p 41%, Y d 28%, Y p 19% |
| F1-1 | 4.8 ± 0.5 | 5.3 | 51.8 | Zn s 47%, Sn p 14%, Y p 11%, Sn s 11% |
| F1-1 | 7.1 ± <0.1 | 7.1 | 991 | Zn d 90% |
| F1-1 | 8.6 ± 0.2 | 8.8 | 90.1 | Sn s 81% |
| F1-1 | 21.4 ± 0.2 | 21.6 | 13100 | Sn d 100% |
| F1-1 | 23.6 ± 0.2 | 23.8 | 11000 | Y p 99% |

### Y5Sn3, a competing phase

In r²SCAN, on a 6×5×5 mesh, the Fermi level is at 4.4179 eV. The settings and the last cycles are below, and then, as a sample of VASP's projections, those of the highest filled band at the first k-point. The atoms are 10 Y, 6 Sn, in that order.

```
ENCUT = 500
ISMEAR = 0
SIGMA = 0.1
METAGGA = R2SCAN
LORBIT = 1
RWIGS = 1.45 1.39

       N       E                     dE             d eps       ncg     rms          rms(c)
DAV:   9    -0.365512602176E+03    0.22090E-04   -0.31358E-04  7104   0.164E-01    0.143E-01
DAV:  10    -0.365512602671E+03   -0.49463E-06   -0.17931E-05  3296   0.591E-02
   1 F= -.36551260E+03 E0= -.36548928E+03  d E =-.466545E-01

band    99 # energy    4.24836129 # occ.  1.98352969
ion      s     py     pz     px    dxy    dyz    dz2    dxz  x2-y2  fy3x2   fxyz   fyz2    fz3   fxz2   fzx2    fx3    tot
    1  0.000  0.000  0.000  0.000  0.000  0.011  0.000  0.032  0.000  0.000  0.000  0.000  0.000  0.000  0.000  0.000  0.042
    2  0.000  0.000  0.000  0.000  0.000  0.011  0.000  0.032  0.000  0.000  0.000  0.000  0.000  0.000  0.000  0.000  0.042
    3  0.000  0.000  0.000  0.000  0.000  0.042  0.000  0.000  0.000  0.000  0.000  0.000  0.000  0.000  0.000  0.000  0.042
    4  0.012  0.000  0.000  0.000  0.000  0.000  0.015  0.000  0.000  0.000  0.000  0.000  0.000  0.000  0.000  0.000  0.027
    5  0.000  0.000  0.000  0.000  0.000  0.042  0.000  0.000  0.000  0.000  0.000  0.000  0.000  0.000  0.000  0.000  0.042
    6  0.012  0.000  0.000  0.000  0.000  0.000  0.015  0.000  0.000  0.000  0.000  0.000  0.000  0.000  0.000  0.000  0.027
    7  0.000  0.000  0.000  0.000  0.000  0.011  0.000  0.032  0.000  0.000  0.000  0.000  0.000  0.000  0.000  0.000  0.042
    8  0.012  0.000  0.000  0.000  0.000  0.000  0.015  0.000  0.000  0.000  0.000  0.000  0.000  0.000  0.000  0.000  0.027
    9  0.000  0.000  0.000  0.000  0.000  0.011  0.000  0.032  0.000  0.000  0.000  0.000  0.000  0.000  0.000  0.000  0.042
   10  0.012  0.000  0.000  0.000  0.000  0.000  0.015  0.000  0.000  0.000  0.000  0.000  0.000  0.000  0.000  0.000  0.027
   11  0.000  0.000  0.000  0.000  0.000  0.001  0.000  0.004  0.000  0.000  0.000  0.000  0.000  0.000  0.000  0.000  0.005
   12  0.000  0.000  0.000  0.000  0.000  0.005  0.000  0.000  0.000  0.000  0.000  0.000  0.000  0.000  0.000  0.000  0.005
   13  0.000  0.000  0.000  0.000  0.000  0.005  0.000  0.000  0.000  0.000  0.000  0.000  0.000  0.000  0.000  0.000  0.005
   14  0.000  0.000  0.000  0.000  0.000  0.001  0.000  0.004  0.000  0.000  0.000  0.000  0.000  0.000  0.000  0.000  0.005
   15  0.000  0.000  0.000  0.000  0.000  0.001  0.000  0.004  0.000  0.000  0.000  0.000  0.000  0.000  0.000  0.000  0.005
   16  0.000  0.000  0.000  0.000  0.000  0.001  0.000  0.004  0.000  0.000  0.000  0.000  0.000  0.000  0.000  0.000  0.005
tot    0.050  0.000  0.000  0.000  0.000  0.143  0.059  0.143  0.000  0.001  0.001  0.000  0.000  0.000  0.001  0.000  0.397
```

In LAK, on a 6×5×5 mesh, the Fermi level is at 4.5950 eV. The settings and the last cycles are below, and then, as a sample of VASP's projections, those of the highest filled band at the first k-point. The atoms are 10 Y, 6 Sn, in that order.

```
ENCUT = 500
ISMEAR = 0
SIGMA = 0.1
METAGGA = LAK
LORBIT = 1
RWIGS = 1.45 1.39

       N       E                     dE             d eps       ncg     rms          rms(c)
DAV:  12     0.318977617290E+03   -0.15994E-03   -0.16134E-05  3248   0.727E-02    0.611E-03
DAV:  13     0.318977617863E+03    0.57364E-06   -0.97914E-06  3200   0.589E-02
   1 F= 0.31897762E+03 E0= 0.31900053E+03  d E =-.458164E-01

band    99 # energy    4.42505275 # occ.  1.98378216
ion      s     py     pz     px    dxy    dyz    dz2    dxz  x2-y2  fy3x2   fxyz   fyz2    fz3   fxz2   fzx2    fx3    tot
    1  0.000  0.000  0.000  0.000  0.000  0.010  0.000  0.031  0.000  0.000  0.000  0.000  0.000  0.000  0.000  0.000  0.042
    2  0.000  0.000  0.000  0.000  0.000  0.010  0.000  0.031  0.000  0.000  0.000  0.000  0.000  0.000  0.000  0.000  0.042
    3  0.000  0.000  0.000  0.000  0.000  0.042  0.000  0.000  0.000  0.000  0.000  0.000  0.000  0.000  0.000  0.000  0.042
    4  0.012  0.000  0.000  0.000  0.000  0.000  0.015  0.000  0.000  0.000  0.000  0.000  0.000  0.000  0.000  0.000  0.027
    5  0.000  0.000  0.000  0.000  0.000  0.042  0.000  0.000  0.000  0.000  0.000  0.000  0.000  0.000  0.000  0.000  0.042
    6  0.012  0.000  0.000  0.000  0.000  0.000  0.015  0.000  0.000  0.000  0.000  0.000  0.000  0.000  0.000  0.000  0.027
    7  0.000  0.000  0.000  0.000  0.000  0.010  0.000  0.031  0.000  0.000  0.000  0.000  0.000  0.000  0.000  0.000  0.042
    8  0.012  0.000  0.000  0.000  0.000  0.000  0.015  0.000  0.000  0.000  0.000  0.000  0.000  0.000  0.000  0.000  0.027
    9  0.000  0.000  0.000  0.000  0.000  0.010  0.000  0.031  0.000  0.000  0.000  0.000  0.000  0.000  0.000  0.000  0.042
   10  0.012  0.000  0.000  0.000  0.000  0.000  0.015  0.000  0.000  0.000  0.000  0.000  0.000  0.000  0.000  0.000  0.027
   11  0.000  0.000  0.000  0.000  0.000  0.001  0.000  0.004  0.000  0.000  0.000  0.000  0.000  0.000  0.000  0.000  0.005
   12  0.000  0.000  0.000  0.000  0.000  0.005  0.000  0.000  0.000  0.000  0.000  0.000  0.000  0.000  0.000  0.000  0.005
   13  0.000  0.000  0.000  0.000  0.000  0.005  0.000  0.000  0.000  0.000  0.000  0.000  0.000  0.000  0.000  0.000  0.005
   14  0.000  0.000  0.000  0.000  0.000  0.001  0.000  0.004  0.000  0.000  0.000  0.000  0.000  0.000  0.000  0.000  0.005
   15  0.000  0.000  0.000  0.000  0.000  0.001  0.000  0.004  0.000  0.000  0.000  0.000  0.000  0.000  0.000  0.000  0.005
   16  0.000  0.000  0.000  0.000  0.000  0.001  0.000  0.004  0.000  0.000  0.000  0.000  0.000  0.000  0.000  0.000  0.005
tot    0.048  0.000  0.000  0.000  0.000  0.141  0.059  0.141  0.000  0.001  0.001  0.000  0.000  0.000  0.001  0.000  0.391
```

The filled states of r²SCAN, per eV and atom, summed from VASP's projections with a Gaussian of standard deviation 0.15 eV, and the two spectra in barns per eV and atom, are below. Rows with next to no filled states are left out.

| Binding energy (eV) | Y s | Y p | Y d | Sn s | Sn p | Sn d | At 1.5 keV | At 6 keV |
| --- | --- | --- | --- | --- | --- | --- | --- | --- |
| -0.4 | 0.000 | 0.000 | 0.002 | 0.000 | 0.000 | 0.000 | 12.3 | 0.183 |
| -0.2 | 0.000 | 0.001 | 0.025 | 0.000 | 0.002 | 0.001 | 41 | 0.629 |
| 0.0 | 0.002 | 0.004 | 0.100 | 0.000 | 0.007 | 0.005 | 88.2 | 1.43 |
| 0.2 | 0.003 | 0.010 | 0.159 | 0.001 | 0.016 | 0.006 | 133 | 2.38 |
| 0.4 | 0.005 | 0.016 | 0.165 | 0.001 | 0.028 | 0.005 | 158 | 3.21 |
| 0.6 | 0.004 | 0.014 | 0.119 | 0.001 | 0.033 | 0.003 | 183 | 4.35 |
| 0.8 | 0.003 | 0.017 | 0.146 | 0.001 | 0.085 | 0.004 | 245 | 6.58 |
| 1.0 | 0.004 | 0.032 | 0.225 | 0.003 | 0.169 | 0.007 | 314 | 9.04 |
| 1.2 | 0.005 | 0.036 | 0.169 | 0.004 | 0.162 | 0.006 | 333 | 10.1 |
| 1.4 | 0.006 | 0.030 | 0.114 | 0.005 | 0.139 | 0.003 | 328 | 10.6 |
| 1.6 | 0.007 | 0.039 | 0.133 | 0.006 | 0.194 | 0.002 | 346 | 11.6 |
| 1.8 | 0.008 | 0.043 | 0.148 | 0.005 | 0.225 | 0.002 | 355 | 12.1 |
| 2.0 | 0.011 | 0.031 | 0.115 | 0.005 | 0.175 | 0.002 | 320 | 11.1 |
| 2.2 | 0.015 | 0.023 | 0.090 | 0.006 | 0.139 | 0.002 | 270 | 9.63 |
| 2.4 | 0.018 | 0.019 | 0.076 | 0.007 | 0.123 | 0.002 | 227 | 8.31 |
| 2.6 | 0.018 | 0.014 | 0.057 | 0.008 | 0.096 | 0.001 | 186 | 7.07 |
| 2.8 | 0.016 | 0.011 | 0.039 | 0.008 | 0.074 | 0.001 | 155 | 6.07 |
| 3.0 | 0.016 | 0.009 | 0.029 | 0.007 | 0.061 | 0.001 | 148 | 5.99 |
| 3.2 | 0.025 | 0.011 | 0.039 | 0.009 | 0.089 | 0.001 | 171 | 7.08 |
| 3.4 | 0.038 | 0.015 | 0.051 | 0.010 | 0.123 | 0.001 | 191 | 8.05 |
| 3.6 | 0.037 | 0.013 | 0.037 | 0.006 | 0.101 | 0.001 | 172 | 7.36 |
| 3.8 | 0.027 | 0.008 | 0.020 | 0.004 | 0.059 | 0.000 | 121 | 5.24 |
| 4.0 | 0.014 | 0.003 | 0.009 | 0.002 | 0.027 | 0.000 | 66 | 2.92 |
| 4.2 | 0.004 | 0.001 | 0.002 | 0.000 | 0.007 | 0.000 | 27.6 | 1.24 |
| 4.4 | 0.001 | 0.000 | 0.000 | 0.000 | 0.001 | 0.000 | 8.27 | 0.375 |
| 6.4 | 0.000 | 0.000 | 0.000 | 0.001 | 0.000 | 0.000 | 10.3 | 0.649 |
| 6.6 | 0.000 | 0.001 | 0.001 | 0.013 | 0.000 | 0.000 | 41.8 | 2.64 |
| 6.8 | 0.001 | 0.004 | 0.005 | 0.083 | 0.000 | 0.000 | 110 | 6.93 |
| 7.0 | 0.003 | 0.009 | 0.014 | 0.202 | 0.001 | 0.000 | 196 | 12.4 |
| 7.2 | 0.004 | 0.011 | 0.020 | 0.274 | 0.002 | 0.000 | 256 | 16.2 |
| 7.4 | 0.005 | 0.012 | 0.017 | 0.258 | 0.002 | 0.000 | 268 | 17 |
| 7.6 | 0.005 | 0.012 | 0.012 | 0.223 | 0.002 | 0.000 | 253 | 16 |
| 7.8 | 0.006 | 0.013 | 0.010 | 0.231 | 0.002 | 0.000 | 227 | 14.4 |
| 8.0 | 0.007 | 0.009 | 0.006 | 0.167 | 0.002 | 0.000 | 181 | 11.6 |
| 8.2 | 0.007 | 0.005 | 0.002 | 0.102 | 0.001 | 0.000 | 129 | 8.31 |
| 8.4 | 0.006 | 0.003 | 0.001 | 0.074 | 0.001 | 0.000 | 90.7 | 5.89 |
| 8.6 | 0.006 | 0.002 | 0.000 | 0.060 | 0.001 | 0.000 | 64.7 | 4.24 |
| 8.8 | 0.004 | 0.001 | 0.000 | 0.037 | 0.000 | 0.000 | 41.6 | 2.74 |
| 9.0 | 0.002 | 0.000 | 0.000 | 0.014 | 0.000 | 0.000 | 21 | 1.39 |
| 9.2 | 0.000 | 0.000 | 0.000 | 0.002 | 0.000 | 0.000 | 7.49 | 0.499 |
| 20.8 | 0.000 | 0.000 | 0.000 | 0.000 | 0.000 | 0.025 | 2630 | 34.7 |
| 21.0 | 0.000 | 0.005 | 0.000 | 0.000 | 0.000 | 1.014 | 9540 | 126 |
| 21.2 | 0.000 | 0.031 | 0.000 | 0.000 | 0.000 | 7.034 | 18800 | 248 |
| 21.4 | 0.000 | 0.035 | 0.000 | 0.000 | 0.000 | 8.430 | 20000 | 264 |
| 21.6 | 0.000 | 0.007 | 0.000 | 0.000 | 0.000 | 1.745 | 11500 | 152 |
| 21.8 | 0.000 | 0.000 | 0.000 | 0.000 | 0.000 | 0.062 | 3600 | 47.6 |
| 23.0 | 0.000 | 0.004 | 0.000 | 0.000 | 0.000 | 0.000 | 240 | 7.62 |
| 23.2 | 0.000 | 0.107 | 0.000 | 0.000 | 0.000 | 0.000 | 1270 | 40.4 |
| 23.4 | 0.000 | 1.044 | 0.000 | 0.000 | 0.000 | 0.004 | 4220 | 134 |
| 23.6 | 0.000 | 4.846 | 0.000 | 0.000 | 0.000 | 0.019 | 8490 | 269 |
| 23.8 | 0.000 | 7.406 | 0.000 | 0.002 | 0.001 | 0.029 | 10300 | 326 |
| 24.0 | 0.000 | 3.572 | 0.000 | 0.001 | 0.001 | 0.013 | 7420 | 236 |
| 24.2 | 0.000 | 0.635 | 0.000 | 0.000 | 0.000 | 0.002 | 3250 | 103 |
| 24.4 | 0.000 | 0.048 | 0.000 | 0.000 | 0.000 | 0.000 | 870 | 27.6 |
| 24.6 | 0.000 | 0.001 | 0.000 | 0.000 | 0.000 | 0.000 | 145 | 4.6 |

The peaks at 1.5 keV are below. A peak's place in LAK is the energy that has the same share of the electrons above it.

| Phase | Binding energy (eV) | In LAK (eV) | Height (b/eV per atom) | Made of |
| --- | --- | --- | --- | --- |
| Y5Sn3 | 1.7 ± <0.1 | 1.7 | 355 | Sn p 54%, Y d 22%, Y p 19% |
| Y5Sn3 | 3.4 ± 0.1 | 3.5 | 191 | Sn p 52%, Y s 18%, Y d 12%, Y p 11% |
| Y5Sn3 | 7.4 ± 0.1 | 7.5 | 268 | Sn s 86% |
| Y5Sn3 | 21.3 ± 0.2 | 21.5 | 20900 | Sn d 100% |
| Y5Sn3 | 23.8 ± 0.2 | 24.0 | 10300 | Y p 99% |

### Y, a competing phase

In r²SCAN, on a 12×12×7 mesh, the Fermi level is at 2.9929 eV. The settings and the last cycles are below, and then, as a sample of VASP's projections, those of the highest filled band at the first k-point. The atoms are 2 Y, in that order.

```
ENCUT = 500
ISMEAR = 0
SIGMA = 0.1
METAGGA = R2SCAN
LORBIT = 1
RWIGS = 1.45

       N       E                     dE             d eps       ncg     rms          rms(c)
DAV:   6    -0.405501992769E+02    0.53392E-05   -0.10370E-05  3548   0.239E-02    0.227E-02
DAV:   7    -0.405501998729E+02   -0.59603E-06   -0.38180E-07  1860   0.481E-03
   1 F= -.40550200E+02 E0= -.40540562E+02  d E =-.192763E-01

band    10 # energy    1.14011199 # occ.  2.00000000
ion      s     py     pz     px    dxy    dyz    dz2    dxz  x2-y2  fy3x2   fxyz   fyz2    fz3   fxz2   fzx2    fx3    tot
    1  0.034  0.000  0.000  0.000  0.000  0.000  0.138  0.000  0.000  0.000  0.000  0.000  0.000  0.000  0.000  0.000  0.172
    2  0.034  0.000  0.000  0.000  0.000  0.000  0.138  0.000  0.000  0.000  0.000  0.000  0.000  0.000  0.000  0.000  0.172
tot    0.067  0.000  0.000  0.000  0.000  0.000  0.277  0.000  0.000  0.001  0.000  0.000  0.000  0.000  0.000  0.000  0.344
```

In LAK, on a 12×12×7 mesh, the Fermi level is at 3.1308 eV. The settings and the last cycles are below, and then, as a sample of VASP's projections, those of the highest filled band at the first k-point. The atoms are 2 Y, in that order.

```
ENCUT = 500
ISMEAR = 0
SIGMA = 0.1
METAGGA = LAK
LORBIT = 1
RWIGS = 1.45

       N       E                     dE             d eps       ncg     rms          rms(c)
DAV:  13     0.328200084175E+02   -0.22933E-05   -0.12902E-08  1632   0.890E-04    0.130E-04
DAV:  14     0.328200076046E+02   -0.81290E-06   -0.43774E-09  1620   0.465E-04
   1 F= 0.32820008E+02 E0= 0.32829005E+02  d E =-.179946E-01

band    10 # energy    1.32090410 # occ.  2.00000000
ion      s     py     pz     px    dxy    dyz    dz2    dxz  x2-y2  fy3x2   fxyz   fyz2    fz3   fxz2   fzx2    fx3    tot
    1  0.032  0.000  0.000  0.000  0.000  0.000  0.139  0.000  0.000  0.000  0.000  0.000  0.000  0.000  0.000  0.000  0.171
    2  0.032  0.000  0.000  0.000  0.000  0.000  0.139  0.000  0.000  0.000  0.000  0.000  0.000  0.000  0.000  0.000  0.171
tot    0.063  0.000  0.000  0.000  0.000  0.000  0.277  0.000  0.000  0.001  0.000  0.000  0.000  0.000  0.000  0.000  0.342
```

The filled states of r²SCAN, per eV and atom, summed from VASP's projections with a Gaussian of standard deviation 0.15 eV, and the two spectra in barns per eV and atom, are below. Rows with next to no filled states are left out.

| Binding energy (eV) | Y s | Y p | Y d | At 1.5 keV | At 6 keV |
| --- | --- | --- | --- | --- | --- |
| -0.4 | 0.000 | 0.001 | 0.005 | 33.2 | 0.554 |
| -0.2 | 0.001 | 0.012 | 0.069 | 110 | 1.84 |
| 0.0 | 0.004 | 0.047 | 0.271 | 236 | 3.93 |
| 0.2 | 0.007 | 0.077 | 0.477 | 349 | 5.73 |
| 0.4 | 0.009 | 0.071 | 0.502 | 387 | 6.28 |
| 0.6 | 0.011 | 0.052 | 0.461 | 363 | 5.96 |
| 0.8 | 0.021 | 0.039 | 0.383 | 320 | 5.69 |
| 1.0 | 0.035 | 0.036 | 0.304 | 282 | 5.79 |
| 1.2 | 0.045 | 0.036 | 0.249 | 252 | 5.98 |
| 1.4 | 0.048 | 0.029 | 0.190 | 230 | 6.2 |
| 1.6 | 0.062 | 0.031 | 0.175 | 217 | 6.51 |
| 1.8 | 0.071 | 0.033 | 0.155 | 196 | 6.38 |
| 2.0 | 0.049 | 0.023 | 0.082 | 159 | 5.63 |
| 2.2 | 0.049 | 0.023 | 0.048 | 127 | 4.94 |
| 2.4 | 0.049 | 0.023 | 0.033 | 105 | 4.39 |
| 2.6 | 0.036 | 0.015 | 0.017 | 85.5 | 3.78 |
| 2.8 | 0.037 | 0.014 | 0.012 | 72.1 | 3.35 |
| 3.0 | 0.034 | 0.012 | 0.009 | 63.6 | 3.07 |
| 3.2 | 0.033 | 0.010 | 0.005 | 55.6 | 2.77 |
| 3.4 | 0.028 | 0.008 | 0.003 | 47.5 | 2.44 |
| 3.6 | 0.025 | 0.006 | 0.002 | 41 | 2.17 |
| 3.8 | 0.027 | 0.005 | 0.001 | 35.6 | 1.94 |
| 4.0 | 0.020 | 0.003 | 0.001 | 29.7 | 1.66 |
| 4.2 | 0.019 | 0.002 | 0.000 | 24.2 | 1.38 |
| 4.4 | 0.016 | 0.002 | 0.000 | 19.1 | 1.12 |
| 4.6 | 0.011 | 0.001 | 0.000 | 13.3 | 0.793 |
| 4.8 | 0.006 | 0.000 | 0.000 | 7.65 | 0.463 |
| 5.0 | 0.001 | 0.000 | 0.000 | 3.28 | 0.201 |
| 22.8 | 0.000 | 0.017 | 0.000 | 1070 | 34.1 |
| 23.0 | 0.000 | 0.647 | 0.000 | 4380 | 140 |
| 23.2 | 0.000 | 5.188 | 0.000 | 10400 | 332 |
| 23.4 | 0.000 | 10.194 | 0.000 | 15000 | 480 |
| 23.6 | 0.000 | 7.976 | 0.000 | 13900 | 441 |
| 23.8 | 0.000 | 3.745 | 0.000 | 8470 | 270 |
| 24.0 | 0.000 | 0.616 | 0.000 | 3410 | 109 |
| 24.2 | 0.000 | 0.023 | 0.000 | 864 | 27.5 |

The peaks at 1.5 keV are below. A peak's place in LAK is the energy that has the same share of the electrons above it.

| Phase | Binding energy (eV) | In LAK (eV) | Height (b/eV per atom) | Made of |
| --- | --- | --- | --- | --- |
| Y | 0.4 ± <0.1 | 0.4 | 387 | Y d 69%, Y p 29% |
| Y | 23.5 ± 0.2 | 23.7 | 15200 | Y p 100% |

### YZn, a competing phase

In r²SCAN, on a 11×11×11 mesh, the Fermi level is at 4.3443 eV. The settings and the last cycles are below, and then, as a sample of VASP's projections, those of the highest filled band at the first k-point. The atoms are 1 Zn, 1 Y, in that order.

```
ENCUT = 500
ISMEAR = 0
SIGMA = 0.1
METAGGA = R2SCAN
LORBIT = 1
RWIGS = 1.22 1.45

       N       E                     dE             d eps       ncg     rms          rms(c)
DAV:   7    -0.299919123372E+02   -0.47932E-05   -0.10262E-05  2944   0.347E-02    0.289E-02
DAV:   8    -0.299919133058E+02   -0.96861E-06   -0.12487E-06  1700   0.251E-02
   1 F= -.29991913E+02 E0= -.29987428E+02  d E =-.897157E-02

band    10 # energy   -2.81246470 # occ.  2.00000000
ion      s     py     pz     px    dxy    dyz    dz2    dxz  x2-y2  fy3x2   fxyz   fyz2    fz3   fxz2   fzx2    fx3    tot
    1  0.000  0.000  0.000  0.000  0.000  0.268  0.000  0.696  0.000  0.000  0.000  0.000  0.000  0.000  0.000  0.000  0.963
    2  0.000  0.000  0.000  0.000  0.000  0.001  0.000  0.002  0.000  0.000  0.000  0.000  0.000  0.000  0.000  0.000  0.003
tot    0.000  0.000  0.000  0.000  0.000  0.268  0.000  0.698  0.000  0.000  0.000  0.000  0.000  0.000  0.000  0.000  0.966
```

In LAK, on a 11×11×11 mesh, the Fermi level is at 4.5652 eV. The settings and the last cycles are below, and then, as a sample of VASP's projections, those of the highest filled band at the first k-point. The atoms are 1 Zn, 1 Y, in that order.

```
ENCUT = 500
ISMEAR = 0
SIGMA = 0.1
METAGGA = LAK
LORBIT = 1
RWIGS = 1.22 1.45

       N       E                     dE             d eps       ncg     rms          rms(c)
DAV:   7     0.303203272832E+02   -0.45956E-04   -0.27852E-05  3164   0.480E-02    0.192E-02
DAV:   8     0.303203284947E+02    0.12115E-05   -0.52834E-06  2616   0.368E-02
   1 F= 0.30320328E+02 E0= 0.30324393E+02  d E =-.812853E-02

band    10 # energy   -2.56665628 # occ.  2.00000000
ion      s     py     pz     px    dxy    dyz    dz2    dxz  x2-y2  fy3x2   fxyz   fyz2    fz3   fxz2   fzx2    fx3    tot
    1  0.000  0.000  0.000  0.000  0.000  0.130  0.000  0.834  0.000  0.000  0.000  0.000  0.000  0.000  0.000  0.000  0.964
    2  0.000  0.000  0.000  0.000  0.000  0.000  0.000  0.002  0.000  0.000  0.000  0.000  0.000  0.000  0.000  0.000  0.003
tot    0.000  0.000  0.000  0.000  0.000  0.130  0.000  0.836  0.000  0.000  0.000  0.000  0.000  0.000  0.000  0.000  0.966
```

The filled states of r²SCAN, per eV and atom, summed from VASP's projections with a Gaussian of standard deviation 0.15 eV, and the two spectra in barns per eV and atom, are below. Rows with next to no filled states are left out.

| Binding energy (eV) | Zn s | Zn p | Zn d | Y s | Y p | Y d | At 1.5 keV | At 6 keV |
| --- | --- | --- | --- | --- | --- | --- | --- | --- |
| -0.4 | 0.000 | 0.001 | 0.000 | 0.000 | 0.000 | 0.003 | 17.3 | 0.282 |
| -0.2 | 0.001 | 0.007 | 0.003 | 0.000 | 0.003 | 0.029 | 56.7 | 0.952 |
| 0.0 | 0.002 | 0.032 | 0.010 | 0.001 | 0.016 | 0.097 | 120 | 2.09 |
| 0.2 | 0.002 | 0.066 | 0.015 | 0.001 | 0.029 | 0.147 | 175 | 3.15 |
| 0.4 | 0.002 | 0.075 | 0.013 | 0.002 | 0.029 | 0.133 | 193 | 3.63 |
| 0.6 | 0.005 | 0.062 | 0.010 | 0.005 | 0.021 | 0.106 | 191 | 3.79 |
| 0.8 | 0.010 | 0.070 | 0.013 | 0.010 | 0.021 | 0.131 | 194 | 4.01 |
| 1.0 | 0.010 | 0.066 | 0.012 | 0.010 | 0.018 | 0.121 | 203 | 4.32 |
| 1.2 | 0.007 | 0.083 | 0.012 | 0.016 | 0.020 | 0.135 | 217 | 4.77 |
| 1.4 | 0.007 | 0.098 | 0.013 | 0.024 | 0.024 | 0.141 | 221 | 5 |
| 1.6 | 0.008 | 0.078 | 0.009 | 0.018 | 0.017 | 0.117 | 198 | 4.63 |
| 1.8 | 0.010 | 0.059 | 0.007 | 0.017 | 0.013 | 0.086 | 161 | 3.98 |
| 2.0 | 0.010 | 0.046 | 0.007 | 0.019 | 0.012 | 0.057 | 122 | 3.28 |
| 2.2 | 0.007 | 0.027 | 0.004 | 0.014 | 0.008 | 0.027 | 83 | 2.4 |
| 2.4 | 0.004 | 0.012 | 0.002 | 0.007 | 0.003 | 0.012 | 53.6 | 1.66 |
| 2.6 | 0.004 | 0.014 | 0.002 | 0.010 | 0.003 | 0.012 | 43.2 | 1.43 |
| 2.8 | 0.007 | 0.014 | 0.002 | 0.010 | 0.003 | 0.014 | 43.6 | 1.5 |
| 3.0 | 0.013 | 0.013 | 0.002 | 0.008 | 0.002 | 0.017 | 44.6 | 1.58 |
| 3.2 | 0.015 | 0.010 | 0.001 | 0.006 | 0.002 | 0.015 | 44.3 | 1.62 |
| 3.4 | 0.022 | 0.006 | 0.001 | 0.002 | 0.001 | 0.016 | 47.6 | 1.8 |
| 3.6 | 0.034 | 0.004 | 0.002 | 0.000 | 0.002 | 0.020 | 62.9 | 2.45 |
| 3.8 | 0.053 | 0.005 | 0.005 | 0.000 | 0.004 | 0.027 | 98 | 3.88 |
| 4.0 | 0.097 | 0.006 | 0.011 | 0.001 | 0.007 | 0.042 | 155 | 6.21 |
| 4.2 | 0.157 | 0.006 | 0.021 | 0.002 | 0.015 | 0.056 | 213 | 8.69 |
| 4.4 | 0.183 | 0.007 | 0.024 | 0.005 | 0.023 | 0.047 | 235 | 9.76 |
| 4.6 | 0.140 | 0.006 | 0.017 | 0.007 | 0.022 | 0.024 | 205 | 8.69 |
| 4.8 | 0.087 | 0.005 | 0.010 | 0.007 | 0.014 | 0.013 | 154 | 6.65 |
| 5.0 | 0.063 | 0.004 | 0.007 | 0.007 | 0.010 | 0.008 | 118 | 5.22 |
| 5.2 | 0.065 | 0.005 | 0.007 | 0.010 | 0.010 | 0.006 | 103 | 4.64 |
| 5.4 | 0.062 | 0.004 | 0.007 | 0.011 | 0.009 | 0.004 | 91.7 | 4.19 |
| 5.6 | 0.043 | 0.003 | 0.005 | 0.008 | 0.006 | 0.002 | 76.2 | 3.52 |
| 5.8 | 0.037 | 0.002 | 0.004 | 0.008 | 0.005 | 0.002 | 64.4 | 3.01 |
| 6.0 | 0.037 | 0.002 | 0.005 | 0.009 | 0.005 | 0.001 | 58.8 | 2.77 |
| 6.2 | 0.034 | 0.002 | 0.005 | 0.009 | 0.004 | 0.001 | 58.3 | 2.56 |
| 6.4 | 0.029 | 0.001 | 0.005 | 0.008 | 0.003 | 0.000 | 112 | 2.51 |
| 6.6 | 0.020 | 0.001 | 0.018 | 0.006 | 0.002 | 0.000 | 544 | 4.29 |
| 6.8 | 0.023 | 0.001 | 0.501 | 0.007 | 0.002 | 0.001 | 2240 | 12.3 |
| 7.0 | 0.020 | 0.001 | 4.639 | 0.006 | 0.005 | 0.009 | 5520 | 28.2 |
| 7.2 | 0.024 | 0.002 | 11.199 | 0.010 | 0.013 | 0.027 | 7800 | 39.2 |
| 7.4 | 0.015 | 0.001 | 6.467 | 0.008 | 0.007 | 0.019 | 6260 | 31.3 |
| 7.6 | 0.003 | 0.000 | 0.834 | 0.002 | 0.001 | 0.003 | 2830 | 14.2 |
| 7.8 | 0.000 | 0.000 | 0.023 | 0.000 | 0.000 | 0.000 | 719 | 3.62 |
| 23.0 | 0.000 | 0.000 | 0.000 | 0.000 | 0.010 | 0.000 | 572 | 18.2 |
| 23.2 | 0.000 | 0.000 | 0.000 | 0.000 | 0.363 | 0.000 | 2320 | 73.8 |
| 23.4 | 0.000 | 0.000 | 0.001 | 0.000 | 2.692 | 0.000 | 5520 | 176 |
| 23.6 | 0.001 | 0.001 | 0.001 | 0.000 | 5.443 | 0.000 | 7970 | 254 |
| 23.8 | 0.002 | 0.002 | 0.001 | 0.000 | 4.378 | 0.000 | 7060 | 225 |
| 24.0 | 0.001 | 0.000 | 0.000 | 0.000 | 1.213 | 0.000 | 3830 | 122 |
| 24.2 | 0.000 | 0.000 | 0.000 | 0.000 | 0.080 | 0.000 | 1250 | 39.8 |
| 24.4 | 0.000 | 0.000 | 0.000 | 0.000 | 0.001 | 0.000 | 237 | 7.55 |

The peaks at 1.5 keV are below. A peak's place in LAK is the energy that has the same share of the electrons above it.

| Phase | Binding energy (eV) | In LAK (eV) | Height (b/eV per atom) | Made of |
| --- | --- | --- | --- | --- |
| YZn | 1.3 ± <0.1 | 1.3 | 222 | Y d 34%, Zn p 32%, Y p 16% |
| YZn | 4.4 ± <0.1 | 4.4 | 235 | Zn s 62%, Y p 14%, Y d 10% |
| YZn | 7.2 ± <0.1 | 7.2 | 7800 | Zn d 99% |
| YZn | 23.7 ± 0.2 | 23.9 | 7970 | Y p 100% |

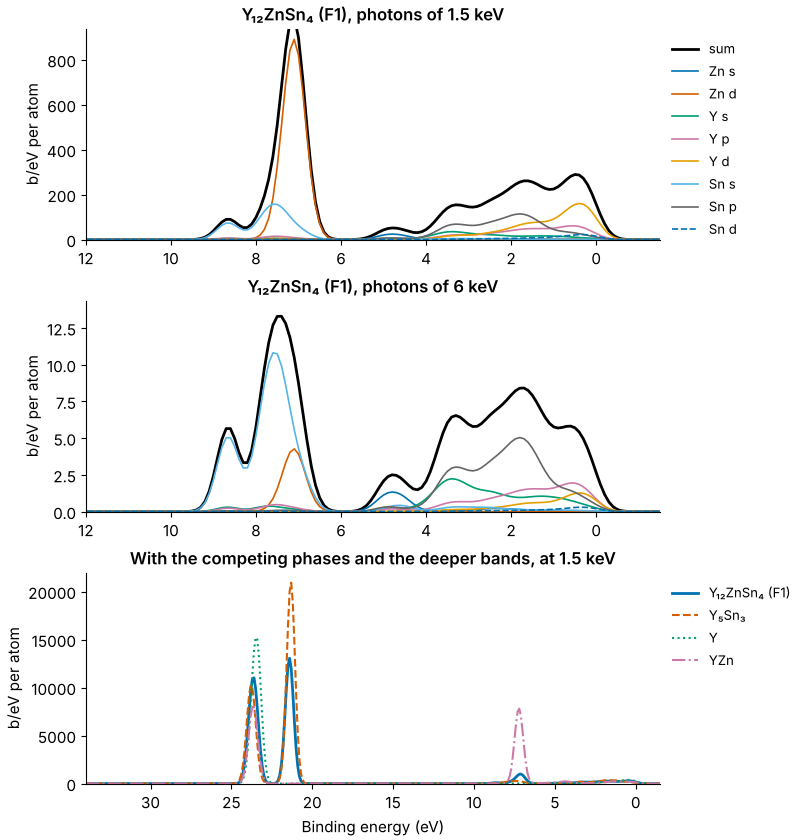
The valence photoemission of Y12ZnSn4 (F1) in r²SCAN without spin–orbit coupling, by orbital at two photon energies, and beside its competing phases. Each crystal's energies are counted from its own valence top, or Fermi level if it has no gap, and lines are drawn 0.6 eV wide. The first two panels are scaled to the upper band, so a deeper peak may run off them.


Each is the whole time from the start to the converged result. Like runs can differ several times over from one machine to another.

```
```

## X-ray absorption at the K edges of Y12ZnSn4, polymorph F1

At a K edge an X-ray lifts a 1s electron into the empty states that have p character at the same atom. The edge's place follows the atom's charge, and its shape the neighbours' arrangement, so it is a fingerprint of the site that needs no long-range order. An electron-loss spectrum at small angles has the same shape.

The hole pulls those states down, so it is put in. For each absorbing site a supercell is converged in r²SCAN at a cutoff of 450 eV, with the atoms held and one electron taken from that atom's 1s shell. With that density held, many more bands are found on a mesh at least as fine, and VASP sums the dipole transitions into the imaginary permittivity ε₂. It prints that multiplied by the factor CH_AMPLIFICATION, and the cross-section is σ = ωε₂V/c, with V the supercell's volume.

A transition's energy is the cost of making the hole, plus the empty level's own energy, which in a metal is counted from the Fermi level. That holds a constant of the absorber's PAW file, so only differences between crystals have meaning. The absorbing atom can have a fuller PAW file than the others, with its hole or without, so one supercell's energy and count of electrons can differ from one absorbing element to the next. The holes are made on sites that are picked to differ in the ground state's core levels and in neighbours, and each stands for the sites that are most like it in both. Quadrupole transitions, spin–orbit coupling, vibrations, multiplets and the hole's lifetime are left out.

Ordering of polymorph F1: F1-1, C2/m, 17 atoms, standing for orderings with 95% of the polymorph's weight at 300 K. Taken as metals: Y12ZnSn4, Y5Sn3, Y, YZn.

For reference, Y5Sn3, Y and YZn are relaxed in the same way and put through the same calculation. They made up the lowest mixture of competing phases at 0 K in the learned potential of the structure search. DFT may favour another mixture, so a sample that split could hold other phases, with other spectra.

### Y12ZnSn4, polymorph F1, ordering F1-1

Within 0.02 Å its space group is C2/m, and its cell of 17 atoms has these vectors in Å, which fix x, y and z: a₁ = (-3.8922, 0.0000, 7.0823); a₂ = (7.0696, -4.8798, 0.0115); a₃ = (7.0696, 4.8798, 0.0115). Each atom's number in VASP's tables for this cell (a supercell has its own), its site and its fractional coordinates are:

(This output is printed above, under “Field gradients at the nuclei of Y12ZnSn4, polymorph F1”.)

(This table is printed above, under “Field gradients at the nuclei of Y12ZnSn4, polymorph F1”.)

Its holes are made in a supercell of 51 atoms, in which a hole's images lie at least 9.8 Å away. It has no gap, so the electron stays in the cell, at the Fermi level.

A hole in Zn1's 1s shell, on a 4×3×3 mesh. The settings with the hole are below, and then the last cycles without it and with it.

```
ENCUT = 450
LREAL = Auto
NBANDS = 263
ISMEAR = 0
SIGMA = 0.1
METAGGA = R2SCAN
ICORELEVEL = 2
CLNT = 1
CLN = 1
CLL = 0
CLZ = 1
NELECT = 481.0

       N       E                     dE             d eps       ncg     rms          rms(c)
DAV:   8    -0.108064632170E+04   -0.10109E-03   -0.26326E-03 15600   0.118E-01    0.840E-02
DAV:   9    -0.108064636398E+04   -0.42280E-04   -0.48463E-04 12900   0.443E-02
   1 F= -.10806464E+04 E0= -.10805374E+04  d E =-.217943E+00
the core state eigenenergies are
   1-  1s  -9581.9327  2s  -1172.0936  2p  -1019.0161  3s   -130.5218  3p    -83.8959

       N       E                     dE             d eps       ncg     rms          rms(c)
DAV:   9    -0.117562371675E+04   -0.15163E-03   -0.25351E-03 13800   0.962E-02    0.161E-01
DAV:  10    -0.117562374050E+04   -0.23750E-04   -0.41099E-04 10290   0.501E-02
   1 F= -.11756237E+04 E0= -.11755228E+04  d E =-.201888E+00
```

The transitions use 1080 bands on a 4×4×3 mesh, and are amplified 4e+06 times. These are VASP's rows round the strongest, with the energy in eV on its own scale and ε₂ along xx, yy and zz, cut of the off-diagonal columns, which aren't used:

```
   9535.237867080597      0.161187022481      0.482488835220      0.344653715542
   9535.262548882196      0.174351026949      0.526377709955      0.306064018775
   9535.287230683793      0.220235260210      0.502023564744      0.287877462282
   9535.311912485389      0.287108504807      0.457416806410      0.323326575160
   9535.336594286986      0.355606698319      0.475314418258      0.398402979348
   9535.361276088583      0.410534538656      0.540274974333      0.450990123338
   9535.385957890179      0.446452649322      0.581741771132      0.440223528451
   9535.410639691776      0.456929701707      0.557936288328      0.384488559109
   9535.435321493374      0.445383314962      0.485425036450      0.325284657828
   9535.460003294971      0.442861031009      0.435604761745      0.294105048816
   9535.484685096568      0.456210882683      0.458702639992      0.287303449722
   9535.509366898164      0.447396223336      0.528640412320      0.280907857454
   9535.534048699761      0.413821296896      0.571378776449      0.282963327644
```

In the strongest row the mean of xx, yy and zz is 0.489, so before any further broadening σ = 9535.4 eV × (0.489/4e+06) × 1467 Å³/(ħc = 1973.3 eV Å) = 0.0868 Mb, as 1 Å² is 100 Mb. The table's scale differs from the bands' by a constant, and on theirs that row is at 10.44 eV.

With the PAW file's arbitrary constant, the hole changes the energy by (-1175.523) − (-1080.537) = -94.985 eV, and the lowest empty level is at 3.888 eV, with the Fermi level at 3.887. So on the scale with that constant, which isn't the photon's energy, the transitions begin at -94.984 eV. This site stands for Zn1.

A hole in Y1's 1s shell, on a 4×3×3 mesh. The settings with the hole are below, and then the last cycles without it and with it.

```
ENCUT = 450
LREAL = Auto
NBANDS = 263
ISMEAR = 0
SIGMA = 0.1
METAGGA = R2SCAN
ICORELEVEL = 2
CLNT = 2
CLN = 1
CLL = 0
CLZ = 1
NELECT = 481.0

       N       E                     dE             d eps       ncg     rms          rms(c)
DAV:   9    -0.108064933654E+04    0.56298E-05   -0.71489E-04 13080   0.569E-02    0.601E-02
DAV:  10    -0.108064935260E+04   -0.16061E-04   -0.11792E-04  7980   0.260E-02
   1 F= -.10806494E+04 E0= -.10805404E+04  d E =-.217885E+00
the core state eigenenergies are
   4-  1s -16944.3506  2s  -2333.3009  2p  -2081.4332  3s   -373.9114  3p   -290.9170
       3d   -153.8926

       N       E                     dE             d eps       ncg     rms          rms(c)
DAV:  15    -0.835984652370E+03    0.18940E-03   -0.13406E-03 12825   0.687E-02    0.202E-01
DAV:  16    -0.835984679616E+03   -0.27246E-04   -0.21562E-04  9795   0.287E-02
   1 F= -.83598468E+03 E0= -.83588313E+03  d E =-.203091E+00
```

The transitions use 1080 bands on a 4×4×3 mesh, and are amplified 1e+07 times. These are VASP's rows round the strongest, with the energy in eV on its own scale and ε₂ along xx, yy and zz, cut of the off-diagonal columns, which aren't used:

```
  16875.824358115133      0.092123104287      0.105383570494      0.080054987863
  16875.849256594211      0.085830777647      0.110397227521      0.082653599851
  16875.874155073292      0.087315642550      0.118603144885      0.102771850606
  16875.899053552374      0.092148850121      0.123016662742      0.126803007265
  16875.923952031451      0.100092967749      0.125816275887      0.141653512413
  16875.948850510533      0.114806215831      0.132257754383      0.150041017250
  16875.973748989614      0.127690958627      0.135326442525      0.157093033864
  16875.998647468692      0.126826651845      0.124765787516      0.154649924843
  16876.023545947774      0.116682286929      0.106303033163      0.138204027347
  16876.048444426851      0.108733853064      0.094279022211      0.121181272208
  16876.073342905933      0.103748586343      0.092373983545      0.116252382447
  16876.098241385014      0.097006870736      0.095426202080      0.118812734093
  16876.123139864092      0.089070433506      0.100940138992      0.117974173185
```

In the strongest row the mean of xx, yy and zz is 0.14, so before any further broadening σ = 16876.0 eV × (0.14/1e+07) × 1467 Å³/(ħc = 1973.3 eV Å) = 0.0176 Mb, as 1 Å² is 100 Mb. The table's scale differs from the bands' by a constant, and on theirs that row is at 12.69 eV.

With the PAW file's arbitrary constant, the hole changes the energy by (-835.883) − (-1080.540) = 244.657 eV, and the lowest empty level is at 3.813 eV, with the Fermi level at 3.811. So on the scale with that constant, which isn't the photon's energy, the transitions begin at 244.659 eV. This site stands for Y1, Y2.

A hole in Y3's 1s shell, on a 4×3×3 mesh. The settings with the hole are below, and then the last cycles without it and with it.

```
ENCUT = 450
LREAL = Auto
NBANDS = 263
ISMEAR = 0
SIGMA = 0.1
METAGGA = R2SCAN
ICORELEVEL = 2
CLNT = 2
CLN = 1
CLL = 0
CLZ = 1
NELECT = 481.0

       N       E                     dE             d eps       ncg     rms          rms(c)
DAV:   9    -0.108064933749E+04    0.58301E-05   -0.71448E-04 13140   0.569E-02    0.598E-02
DAV:  10    -0.108064935389E+04   -0.16400E-04   -0.11867E-04  8025   0.261E-02
   1 F= -.10806494E+04 E0= -.10805404E+04  d E =-.217885E+00
the core state eigenenergies are
   4-  1s -16944.3100  2s  -2333.2606  2p  -2081.3929  3s   -373.8700  3p   -290.8756
       3d   -153.8513

       N       E                     dE             d eps       ncg     rms          rms(c)
DAV:  15    -0.836020195289E+03   -0.69395E-04   -0.17599E-04 10140   0.216E-02    0.245E-01
DAV:  16    -0.836020206509E+03   -0.11220E-04   -0.11006E-04  8475   0.209E-02
   1 F= -.83602021E+03 E0= -.83591291E+03  d E =-.214596E+00
```

The transitions use 1080 bands on a 4×4×3 mesh, and are amplified 1e+07 times. These are VASP's rows round the strongest, with the energy in eV on its own scale and ε₂ along xx, yy and zz, cut of the off-diagonal columns, which aren't used:

```
  16879.507813869986      0.139711323378      0.080745801315      0.072822252110
  16879.532710870459      0.136640084401      0.083881925447      0.078402494057
  16879.557607870935      0.127584075721      0.085797361226      0.078052687809
  16879.582504871407      0.121637680351      0.087802084247      0.082485378308
  16879.607401871879      0.130208589895      0.093812373476      0.101866298655
  16879.632298872351      0.147276317039      0.096655002519      0.128692907519
  16879.657195872824      0.155101633138      0.089511866043      0.140604760010
  16879.682092873300      0.147333347347      0.077907512355      0.126999705046
  16879.706989873772      0.131902886374      0.069222545542      0.102545869650
  16879.731886874244      0.115506669450      0.065525435120      0.084421139605
  16879.756783874716      0.099023747177      0.066057764365      0.075900211197
  16879.781680875192      0.086985310929      0.067667071738      0.075648378561
  16879.806577875665      0.084025609431      0.067682542373      0.081164055855
```

In the strongest row the mean of xx, yy and zz is 0.128, so before any further broadening σ = 16879.7 eV × (0.128/1e+07) × 1467 Å³/(ħc = 1973.3 eV Å) = 0.0161 Mb, as 1 Å² is 100 Mb. The table's scale differs from the bands' by a constant, and on theirs that row is at 16.38 eV.

With the PAW file's arbitrary constant, the hole changes the energy by (-835.913) − (-1080.540) = 244.628 eV, and the lowest empty level is at 3.805 eV, with the Fermi level at 3.805. So on the scale with that constant, which isn't the photon's energy, the transitions begin at 244.627 eV. This site stands for Y3, Y4.

A hole in Sn1's 1s shell, on a 4×3×3 mesh. The settings with the hole are below, and then the last cycles without it and with it.

```
ENCUT = 450
LREAL = Auto
NBANDS = 268
ISMEAR = 0
SIGMA = 0.1
NELECT = 491.0
METAGGA = R2SCAN
ICORELEVEL = 2
CLNT = 3
CLN = 1
CLL = 0
CLZ = 1

       N       E                     dE             d eps       ncg     rms          rms(c)
DAV:   8    -0.108068405193E+04   -0.98615E-04   -0.16094E-03 17520   0.952E-02    0.725E-02
DAV:   9    -0.108068405435E+04   -0.24251E-05   -0.16224E-04  8820   0.366E-02
   1 F= -.10806841E+04 E0= -.10805752E+04  d E =-.217801E+00
the core state eigenenergies are
  40-  1s -29116.7155  2s  -4413.4832  2p  -3967.2905  3s   -855.6581  3p   -708.6344
       3d   -482.3736  4s   -132.8047  4p    -87.8751

       N       E                     dE             d eps       ncg     rms          rms(c)
DAV:   9    -0.823699233408E+03    0.46626E-05   -0.18837E-03 14550   0.854E-02    0.164E-01
DAV:  10    -0.823699210410E+03    0.22998E-04   -0.50158E-04 12465   0.881E-02
   1 F= -.82369921E+03 E0= -.82359436E+03  d E =-.209703E+00
```

The transitions use 1080 bands on a 4×4×3 mesh, and are amplified 3e+07 times. These are VASP's rows round the strongest, with the energy in eV on its own scale and ε₂ along xx, yy and zz, cut of the off-diagonal columns, which aren't used:

```
  29018.631520461862      0.294611685946      0.213576497212      0.379522349293
  29018.656364274924      0.299337192019      0.206185453097      0.380923851017
  29018.681208087986      0.300269086017      0.195310758614      0.352556187128
  29018.706051901048      0.298417628392      0.213514461572      0.333024092206
  29018.730895714110      0.293707380557      0.275175901891      0.352687636589
  29018.755739527172      0.285066105002      0.350824123282      0.391288188890
  29018.780583340234      0.277580837291      0.402397111661      0.405978806861
  29018.805427153296      0.277310858010      0.416485592400      0.379395162121
  29018.830270966359      0.283290867402      0.406978200310      0.337844757806
  29018.855114779421      0.285021954266      0.382289275864      0.325583246211
  29018.879958592483      0.280442722208      0.329089656157      0.347311710827
  29018.904802405545      0.277822654978      0.252386203706      0.370512193432
  29018.929646218607      0.285492955092      0.184673002484      0.382631558365
```

In the strongest row the mean of xx, yy and zz is 0.362, so before any further broadening σ = 29018.8 eV × (0.362/3e+07) × 1467 Å³/(ħc = 1973.3 eV Å) = 0.026 Mb, as 1 Å² is 100 Mb. The table's scale differs from the bands' by a constant, and on theirs that row is at 11.38 eV.

With the PAW file's arbitrary constant, the hole changes the energy by (-823.594) − (-1080.575) = 256.981 eV, and the lowest empty level is at 3.863 eV, with the Fermi level at 3.863. So on the scale with that constant, which isn't the photon's energy, the transitions begin at 256.981 eV. This site stands for Sn1.

A hole in Sn2's 1s shell, on a 4×3×3 mesh. The settings with the hole are below, and then the last cycles without it and with it.

```
ENCUT = 450
LREAL = Auto
NBANDS = 268
ISMEAR = 0
SIGMA = 0.1
NELECT = 491.0
METAGGA = R2SCAN
ICORELEVEL = 2
CLNT = 3
CLN = 1
CLL = 0
CLZ = 1

       N       E                     dE             d eps       ncg     rms          rms(c)
DAV:   9    -0.108067538835E+04   -0.66074E-04   -0.90683E-04 14955   0.596E-02    0.712E-02
DAV:  10    -0.108067539262E+04   -0.42655E-05   -0.11722E-04  7785   0.323E-02
   1 F= -.10806754E+04 E0= -.10805664E+04  d E =-.217917E+00
the core state eigenenergies are
  40-  1s -29116.8103  2s  -4413.5489  2p  -3967.3583  3s   -855.7135  3p   -708.6898
       3d   -482.4288  4s   -132.8465  4p    -87.9144

       N       E                     dE             d eps       ncg     rms          rms(c)
DAV:   9    -0.823552128555E+03   -0.13451E-03   -0.22853E-03 16035   0.108E-01    0.182E-01
DAV:  10    -0.823552149039E+03   -0.20484E-04   -0.47621E-04 14400   0.515E-02
   1 F= -.82355215E+03 E0= -.82344830E+03  d E =-.207704E+00
```

The transitions use 1080 bands on a 4×4×3 mesh, and are amplified 3e+07 times. These are VASP's rows round the strongest, with the energy in eV on its own scale and ε₂ along xx, yy and zz, cut of the off-diagonal columns, which aren't used:

```
  29016.546704626588      0.222659941347      0.286055684782      0.353222222968
  29016.571548245167      0.247475632335      0.315144625580      0.335439723307
  29016.596391863746      0.267515919250      0.347565032748      0.367408411420
  29016.621235482326      0.273884548011      0.369154996149      0.444138710505
  29016.646079100905      0.277756578788      0.383879872731      0.507169786983
  29016.670922719484      0.293661068225      0.406047234168      0.525195864808
  29016.695766338067      0.307354608995      0.433827711824      0.520358529739
  29016.720609956647      0.288053586496      0.446909562703      0.506170659917
  29016.745453575226      0.240351473500      0.440726078968      0.482101118927
  29016.770297193805      0.200963821960      0.423251864480      0.453673770735
  29016.795140812384      0.188711497414      0.390081044455      0.425155990015
  29016.819984430964      0.195017846022      0.347633875732      0.401562836992
  29016.844828049543      0.207573100389      0.313690563570      0.392098066338
```

In the strongest row the mean of xx, yy and zz is 0.421, so before any further broadening σ = 29016.7 eV × (0.421/3e+07) × 1467 Å³/(ħc = 1973.3 eV Å) = 0.0302 Mb, as 1 Å² is 100 Mb. The table's scale differs from the bands' by a constant, and on theirs that row is at 9.29 eV.

With the PAW file's arbitrary constant, the hole changes the energy by (-823.448) − (-1080.566) = 257.118 eV, and the lowest empty level is at 3.862 eV, with the Fermi level at 3.862. So on the scale with that constant, which isn't the photon's energy, the transitions begin at 257.119 eV. This site stands for Sn2.

### Y5Sn3, a competing phase

Within 0.02 Å its space group is P63/mcm, and its cell of 16 atoms has these vectors in Å, which fix x, y and z: a₁ = (0.0000, 0.0000, 6.5619); a₂ = (8.9353, 0.0000, 0.0000); a₃ = (-4.4677, 7.7382, 0.0000). Each atom's number in VASP's tables for this cell (a supercell has its own), its site and its fractional coordinates are:

(This output is printed above, under “Field gradients at the nuclei of Y12ZnSn4, polymorph F1”.)

(This table is printed above, under “Field gradients at the nuclei of Y12ZnSn4, polymorph F1”.)

Its holes are made in a supercell of 48 atoms, in which a hole's images lie at least 11.1 Å away. It has no gap, so the electron stays in the cell, at the Fermi level.

A hole in Y1's 1s shell, on a 3×3×3 mesh. The settings with the hole are below, and then the last cycles without it and with it.

```
ENCUT = 450
LREAL = Auto
NBANDS = 223
ISMEAR = 0
SIGMA = 0.1
METAGGA = R2SCAN
ICORELEVEL = 2
CLNT = 1
CLN = 1
CLL = 0
CLZ = 1
NELECT = 403.0

       N       E                     dE             d eps       ncg     rms          rms(c)
DAV:   6    -0.109593903322E+04   -0.13708E-03   -0.24022E-03  5730   0.961E-02    0.218E-01
DAV:   7    -0.109593904922E+04   -0.16005E-04   -0.27938E-04  4635   0.350E-02
   1 F= -.10959390E+04 E0= -.10958798E+04  d E =-.118448E+00
the core state eigenenergies are
   1-  1s -16944.0926  2s  -2333.0507  2p  -2081.1829  3s   -373.6499  3p   -290.6555
       3d   -153.6321

       N       E                     dE             d eps       ncg     rms          rms(c)
DAV:  19    -0.850974419882E+03   -0.18541E-03   -0.75431E-04  5730   0.425E-02    0.592E-01
DAV:  20    -0.850974461757E+03   -0.41875E-04   -0.62256E-05  3255   0.173E-02
   1 F= -.85097446E+03 E0= -.85091015E+03  d E =-.128633E+00
```

The transitions use 1020 bands on a 4×4×4 mesh, and are amplified 1e+07 times. These are VASP's rows round the strongest, with the energy in eV on its own scale and ε₂ along xx, yy and zz, cut of the off-diagonal columns, which aren't used:

```
  16874.758512452721      0.087596846991      0.116624273360      0.194225727750
  16874.783435490492      0.094043825603      0.130076756707      0.209510363952
  16874.808358528262      0.099642482708      0.134196662343      0.193815796526
  16874.833281566032      0.108032278924      0.141656707012      0.182839716548
  16874.858204603803      0.129741285532      0.176495880441      0.203031458555
  16874.883127641569      0.156062388799      0.223891958793      0.227557492269
  16874.908050679340      0.161147832321      0.235688431577      0.232177567007
  16874.932973717110      0.139875778400      0.198681455189      0.235122702158
  16874.957896754880      0.116920742447      0.150525093852      0.247838047727
  16874.982819792647      0.113265297518      0.124674010944      0.258891440185
  16875.007742830418      0.122160281855      0.119714645654      0.259462391263
  16875.032665868188      0.123827922843      0.117891986565      0.252448409157
  16875.057588905958      0.115863641604      0.112187149031      0.252776471903
```

In the strongest row the mean of xx, yy and zz is 0.21, so before any further broadening σ = 16874.9 eV × (0.21/1e+07) × 1361 Å³/(ħc = 1973.3 eV Å) = 0.0244 Mb, as 1 Å² is 100 Mb. The table's scale differs from the bands' by a constant, and on theirs that row is at 11.63 eV.

With the PAW file's arbitrary constant, the hole changes the energy by (-850.910) − (-1095.880) = 244.970 eV, and the lowest empty level is at 4.279 eV, with the Fermi level at 4.285. So on the scale with that constant, which isn't the photon's energy, the transitions begin at 244.964 eV. This site stands for Y1.

A hole in Y2's 1s shell, on a 3×3×3 mesh. The settings with the hole are below, and then the last cycles without it and with it.

```
ENCUT = 450
LREAL = Auto
NBANDS = 223
ISMEAR = 0
SIGMA = 0.1
METAGGA = R2SCAN
ICORELEVEL = 2
CLNT = 1
CLN = 1
CLL = 0
CLZ = 1
NELECT = 403.0

       N       E                     dE             d eps       ncg     rms          rms(c)
DAV:   6    -0.109593904305E+04   -0.23866E-03   -0.30120E-03  3411   0.102E-01    0.220E-01
DAV:   7    -0.109593905249E+04   -0.94450E-05   -0.27269E-04  2736   0.369E-02
   1 F= -.10959391E+04 E0= -.10958798E+04  d E =-.118449E+00
the core state eigenenergies are
   1-  1s -16943.8534  2s  -2332.8101  2p  -2080.9410  3s   -373.4389  3p   -290.4447
       3d   -153.4198

       N       E                     dE             d eps       ncg     rms          rms(c)
DAV:  14    -0.851271928385E+03   -0.18278E-03   -0.61577E-04  2943   0.449E-02    0.158E-01
DAV:  15    -0.851271941589E+03   -0.13204E-04   -0.25554E-04  2799   0.212E-02
   1 F= -.85127194E+03 E0= -.85120724E+03  d E =-.129400E+00
```

The transitions use 1020 bands on a 4×4×4 mesh, and are amplified 1e+07 times. These are VASP's rows round the strongest, with the energy in eV on its own scale and ε₂ along xx, yy and zz, cut of the off-diagonal columns, which aren't used:

```
  16876.399821005085      0.188582983816      0.188582983813      0.056420196555
  16876.424741066196      0.184207137592      0.184207137589      0.054473266665
  16876.449661127306      0.186045581720      0.186045581718      0.059893847362
  16876.474581188417      0.195264894953      0.195264894950      0.075107988162
  16876.499501249527      0.215025749033      0.215025749030      0.091047388459
  16876.524421310638      0.242341615523      0.242341615519      0.101205340143
  16876.549341371749      0.246242073920      0.246242073917      0.111416262449
  16876.574261432859      0.203832787208      0.203832787205      0.116817994549
  16876.599181493970      0.141267838267      0.141267838265      0.103528035264
  16876.624101555080      0.098791985965      0.098791985964      0.074989199500
  16876.649021616191      0.088015063919      0.088015063918      0.050363808902
  16876.673941677302      0.094486827259      0.094486827258      0.042196523021
  16876.698861738412      0.097505971154      0.097505971153      0.046333735394
```

In the strongest row the mean of xx, yy and zz is 0.201, so before any further broadening σ = 16876.5 eV × (0.201/1e+07) × 1361 Å³/(ħc = 1973.3 eV Å) = 0.0234 Mb, as 1 Å² is 100 Mb. The table's scale differs from the bands' by a constant, and on theirs that row is at 13.27 eV.

With the PAW file's arbitrary constant, the hole changes the energy by (-851.207) − (-1095.880) = 244.673 eV, and the lowest empty level is at 4.279 eV, with the Fermi level at 4.273. So on the scale with that constant, which isn't the photon's energy, the transitions begin at 244.678 eV. This site stands for Y2.

A hole in Sn1's 1s shell, on a 3×3×3 mesh. The settings with the hole are below, and then the last cycles without it and with it.

```
ENCUT = 450
LREAL = Auto
NBANDS = 228
ISMEAR = 0
SIGMA = 0.1
NELECT = 413.0
METAGGA = R2SCAN
ICORELEVEL = 2
CLNT = 2
CLN = 1
CLL = 0
CLZ = 1

       N       E                     dE             d eps       ncg     rms          rms(c)
DAV:   7    -0.109597008348E+04   -0.74104E-04   -0.80745E-04  6830   0.614E-02    0.566E-02
DAV:   8    -0.109597008696E+04   -0.34778E-05   -0.56025E-05  3120   0.240E-02
   1 F= -.10959701E+04 E0= -.10959109E+04  d E =-.118448E+00
the core state eigenenergies are
  31-  1s -29116.2364  2s  -4412.9896  2p  -3966.7983  3s   -855.1532  3p   -708.1295
       3d   -481.8693  4s   -132.2807  4p    -87.3484

       N       E                     dE             d eps       ncg     rms          rms(c)
DAV:  10    -0.838937749462E+03   -0.62886E-04   -0.50960E-04  5150   0.706E-02    0.700E-02
DAV:  11    -0.838937735325E+03    0.14136E-04   -0.16551E-04  4070   0.801E-02
   1 F= -.83893774E+03 E0= -.83887272E+03  d E =-.130039E+00
```

The transitions use 1020 bands on a 4×4×4 mesh, and are amplified 3e+07 times. These are VASP's rows round the strongest, with the energy in eV on its own scale and ε₂ along xx, yy and zz, cut of the off-diagonal columns, which aren't used:

```
  29017.614121586546      0.161192893912      0.188692202449      0.110229705985
  29017.638978987310      0.132637838694      0.159363710876      0.097893412835
  29017.663836388074      0.117098507222      0.149533337498      0.101595307065
  29017.688693788841      0.145547938950      0.188554428910      0.141135993855
  29017.713551189605      0.213337292322      0.273451237234      0.213148794437
  29017.738408590369      0.287227456025      0.364685958480      0.275196945548
  29017.763265991132      0.329971476103      0.407268271756      0.284756121769
  29017.788123391900      0.319434619319      0.373938223459      0.248747593960
  29017.812980792663      0.266440104113      0.293845962975      0.199668463941
  29017.837838193427      0.211560784339      0.226755817616      0.155603435565
  29017.862695594191      0.181653715628      0.200489259200      0.128886639802
  29017.887552994958      0.175224654029      0.203347370104      0.128403180810
  29017.912410395722      0.191904600010      0.227082039489      0.149278638597
```

In the strongest row the mean of xx, yy and zz is 0.341, so before any further broadening σ = 29017.8 eV × (0.341/3e+07) × 1361 Å³/(ħc = 1973.3 eV Å) = 0.0227 Mb, as 1 Å² is 100 Mb. The table's scale differs from the bands' by a constant, and on theirs that row is at 10.36 eV.

With the PAW file's arbitrary constant, the hole changes the energy by (-838.873) − (-1095.911) = 257.038 eV, and the lowest empty level is at 4.356 eV, with the Fermi level at 4.347. So on the scale with that constant, which isn't the photon's energy, the transitions begin at 257.047 eV. This site stands for Sn1.

### Y, a competing phase

Within 0.02 Å its space group is P63/mmc, and its cell of 2 atoms has these vectors in Å, which fix x, y and z: a₁ = (3.6736, 0.0000, 0.0000); a₂ = (-1.8368, 3.1814, 0.0000); a₃ = (0.0000, 0.0000, 5.6671). Each atom's number in VASP's tables for this cell (a supercell has its own), its site and its fractional coordinates are:

```
  1 Y1    0.33333 0.66667 0.25000
  2 Y1    0.66667 0.33333 0.75000
```

| Site | Atoms in the cell | Neighbours (within 1.2 times either atom's nearest, as they are or scaled by covalent radii, with no atom but hydrogen between; a cation among anions lists only those) |
| --- | --- | --- |
| Y1 | 2 | 12 Y at 3.54–3.67 Å |

Its holes are made in a supercell of 32 atoms, in which a hole's images lie at least 11.3 Å away. It has no gap, so the electron stays in the cell, at the Fermi level.

A hole in Y1's 1s shell, on a 4×4×4 mesh. The settings with the hole are below, and then the last cycles without it and with it.

```
ENCUT = 450
LREAL = Auto
NBANDS = 191
ISMEAR = 0
SIGMA = 0.1
METAGGA = R2SCAN
ICORELEVEL = 2
CLNT = 1
CLN = 1
CLL = 0
CLZ = 1
NELECT = 353.0

       N       E                     dE             d eps       ncg     rms          rms(c)
DAV:   8    -0.648796875181E+03   -0.24544E-04   -0.32306E-04  7245   0.387E-02    0.108E-01
DAV:   9    -0.648796883789E+03   -0.86084E-05   -0.36236E-05  4239   0.168E-02
   1 F= -.64879688E+03 E0= -.64865062E+03  d E =-.292529E+00
the core state eigenenergies are
   1-  1s -16945.0409  2s  -2333.9920  2p  -2082.1244  3s   -374.6041  3p   -291.6099
       3d   -154.5855

       N       E                     dE             d eps       ncg     rms          rms(c)
DAV:  13    -0.404286532000E+03    0.60999E-04   -0.88212E-04  8424   0.876E-02    0.174E-01
DAV:  14    -0.404286561277E+03   -0.29278E-04   -0.19343E-04  7398   0.340E-02
   1 F= -.40428656E+03 E0= -.40414057E+03  d E =-.291975E+00
```

The transitions use 780 bands on a 5×4×4 mesh, and are amplified 1e+07 times. These are VASP's rows round the strongest, with the energy in eV on its own scale and ε₂ along xx, yy and zz, cut of the off-diagonal columns, which aren't used:

```
  16878.082360919907      0.209740171984      0.195883874326      0.152372413368
  16878.107250906556      0.198398830174      0.196845909623      0.158222689122
  16878.132140893202      0.183966378378      0.194556224014      0.159075730675
  16878.157030879851      0.187294852641      0.202252674275      0.162860297278
  16878.181920866497      0.210600179701      0.225485161663      0.167656391857
  16878.206810853146      0.233404305091      0.246986879454      0.170618675589
  16878.231700839791      0.238273475858      0.245272796042      0.177029260915
  16878.256590826441      0.226998244305      0.226281877901      0.188804317037
  16878.281480813086      0.206896086734      0.207769683582      0.193029411403
  16878.306370799735      0.187831629415      0.193164844652      0.183500474696
  16878.331260786381      0.186298151516      0.186451135047      0.171716734052
  16878.356150773030      0.201220028745      0.191539724057      0.162010093740
  16878.381040759676      0.207657122872      0.193539654699      0.150263093912
```

In the strongest row the mean of xx, yy and zz is 0.22, so before any further broadening σ = 16878.2 eV × (0.22/1e+07) × 1060 Å³/(ħc = 1973.3 eV Å) = 0.02 Mb, as 1 Å² is 100 Mb. The table's scale differs from the bands' by a constant, and on theirs that row is at 14.95 eV.

With the PAW file's arbitrary constant, the hole changes the energy by (-404.141) − (-648.651) = 244.510 eV, and the lowest empty level is at 2.952 eV, with the Fermi level at 2.947. So on the scale with that constant, which isn't the photon's energy, the transitions begin at 244.514 eV. This site stands for Y1.

### YZn, a competing phase

Within 0.02 Å its space group is Pm-3m, and its cell of 2 atoms has these vectors in Å, which fix x, y and z: a₁ = (3.5542, 0.0000, 0.0000); a₂ = (0.0000, 3.5542, 0.0000); a₃ = (0.0000, 0.0000, 3.5542). Each atom's number in VASP's tables for this cell (a supercell has its own), its site and its fractional coordinates are:

```
  1 Zn1   0.50000 0.50000 0.50000
  2 Y1    0.00000 0.00000 0.00000
```

(This table is printed above, under “Field gradients at the nuclei of Y12ZnSn4, polymorph F1”.)

Its holes are made in a supercell of 32 atoms, in which a hole's images lie at least 10.1 Å away. It has no gap, so the electron stays in the cell, at the Fermi level.

A hole in Zn1's 1s shell, on a 4×5×4 mesh. The settings with the hole are below, and then the last cycles without it and with it.

```
ENCUT = 450
LREAL = Auto
NBANDS = 199
ISMEAR = 0
SIGMA = 0.1
METAGGA = R2SCAN
ICORELEVEL = 2
CLNT = 1
CLN = 1
CLL = 0
CLZ = 1
NELECT = 369.0

       N       E                     dE             d eps       ncg     rms          rms(c)
DAV:   8    -0.479888308903E+03    0.15627E-03   -0.12518E-03 16860   0.209E-01    0.455E-02
DAV:   9    -0.479888318806E+03   -0.99039E-05   -0.15245E-04 11955   0.106E-01
   1 F= -.47988832E+03 E0= -.47980942E+03  d E =-.157792E+00
the core state eigenenergies are
   1-  1s  -9582.5753  2s  -1172.7669  2p  -1019.6881  3s   -131.1247  3p    -84.4933

       N       E                     dE             d eps       ncg     rms          rms(c)
DAV:  11    -0.574904677032E+03   -0.85262E-04   -0.21712E-04 11505   0.447E-02    0.502E-02
DAV:  12    -0.574904700196E+03   -0.23164E-04   -0.48952E-05  9540   0.220E-02
   1 F= -.57490470E+03 E0= -.57483027E+03  d E =-.148853E+00
```

The transitions use 600 bands on a 5×5×5 mesh, and are amplified 4e+06 times. These are VASP's rows round the strongest, with the energy in eV on its own scale and ε₂ along xx, yy and zz, cut of the off-diagonal columns, which aren't used:

```
   9536.631720050436      0.228028892597      0.228028892597      0.228028892597
   9536.656438218191      0.189714897587      0.189714897587      0.189714897587
   9536.681156385948      0.368981831089      0.368981831089      0.368981831089
   9536.705874553703      0.737373911347      0.737373911347      0.737373911347
   9536.730592721460      1.149565250466      1.149565250466      1.149565250466
   9536.755310889217      1.458943713615      1.458943713615      1.458943713615
   9536.780029056972      1.547386830737      1.547386830737      1.547386830737
   9536.804747224729      1.420251887761      1.420251887761      1.420251887761
   9536.829465392484      1.291247435013      1.291247435013      1.291247435013
   9536.854183560241      1.225975991590      1.225975991590      1.225975991590
   9536.878901727998      1.029462862526      1.029462862526      1.029462862526
   9536.903619895753      0.708101315577      0.708101315577      0.708101315577
   9536.928338063510      0.472212940107      0.472212940107      0.472212940107
```

In the strongest row the mean of xx, yy and zz is 1.55, so before any further broadening σ = 9536.8 eV × (1.55/4e+06) × 718 Å³/(ħc = 1973.3 eV Å) = 0.134 Mb, as 1 Å² is 100 Mb. The table's scale differs from the bands' by a constant, and on theirs that row is at 11.84 eV.

With the PAW file's arbitrary constant, the hole changes the energy by (-574.830) − (-479.809) = -95.021 eV, and the lowest empty level is at 3.355 eV, with the Fermi level at 3.367. So on the scale with that constant, which isn't the photon's energy, the transitions begin at -95.033 eV. This site stands for Zn1.

A hole in Y1's 1s shell, on a 4×5×4 mesh. The settings with the hole are below, and then the last cycles without it and with it.

```
ENCUT = 450
LREAL = Auto
NBANDS = 199
ISMEAR = 0
SIGMA = 0.1
METAGGA = R2SCAN
ICORELEVEL = 2
CLNT = 2
CLN = 1
CLL = 0
CLZ = 1
NELECT = 369.0

       N       E                     dE             d eps       ncg     rms          rms(c)
DAV:   8    -0.479891238603E+03    0.94931E-04   -0.99770E-04 13185   0.105E-01    0.342E-02
DAV:   9    -0.479891212700E+03    0.25903E-04   -0.12202E-04 11160   0.997E-02
   1 F= -.47989121E+03 E0= -.47981230E+03  d E =-.157831E+00
the core state eigenenergies are
  17-  1s -16944.8096  2s  -2333.7821  2p  -2081.9121  3s   -374.4105  3p   -291.4166
       3d   -154.3929

       N       E                     dE             d eps       ncg     rms          rms(c)
DAV:  16    -0.235286601388E+03   -0.32900E-04   -0.46165E-04 17295   0.956E-02    0.547E-01
DAV:  17    -0.235286594890E+03    0.64983E-05   -0.41720E-05  7395   0.629E-02
   1 F= -.23528659E+03 E0= -.23520680E+03  d E =-.159580E+00
```

The transitions use 600 bands on a 5×5×5 mesh, and are amplified 1e+07 times. These are VASP's rows round the strongest, with the energy in eV on its own scale and ε₂ along xx, yy and zz, cut of the off-diagonal columns, which aren't used:

```
  16877.235669689471      0.280749162544      0.280749162544      0.280749162544
  16877.260587391800      0.172601206596      0.172601206596      0.172601206596
  16877.285505094129      0.130279569702      0.130279569702      0.130279569702
  16877.310422796461      0.195940947282      0.195940947282      0.195940947282
  16877.335340498790      0.328897397611      0.328897397611      0.328897397611
  16877.360258201119      0.463188095692      0.463188095692      0.463188095692
  16877.385175903448      0.543110630376      0.543110630376      0.543110630376
  16877.410093605780      0.513500697984      0.513500697984      0.513500697984
  16877.435011308109      0.384899529662      0.384899529662      0.384899529662
  16877.459929010438      0.263485536877      0.263485536877      0.263485536877
  16877.484846712767      0.227280427474      0.227280427474      0.227280427474
  16877.509764415099      0.243410220292      0.243410220292      0.243410220292
  16877.534682117428      0.248875316563      0.248875316563      0.248875316563
```

In the strongest row the mean of xx, yy and zz is 0.543, so before any further broadening σ = 16877.4 eV × (0.543/1e+07) × 718 Å³/(ħc = 1973.3 eV Å) = 0.0334 Mb, as 1 Å² is 100 Mb. The table's scale differs from the bands' by a constant, and on theirs that row is at 14.11 eV.

With the PAW file's arbitrary constant, the hole changes the energy by (-235.207) − (-479.812) = 244.605 eV, and the lowest empty level is at 3.204 eV, with the Fermi level at 3.208. So on the scale with that constant, which isn't the photon's energy, the transitions begin at 244.602 eV. This site stands for Y1.

### The spectra

Each is the mean over directions and sites, broadened by a Gaussian of 0.7 eV and a Lorentzian of 0.4 eV. Energies are counted from where the reference's curve first reaches half its greatest height. Two crystals' maxima need not be the same features. So the reference's whole curve is moved, in steps of 0.01 eV up to 4 either way, and scaled, until it fits the other best by least squares, leaving out the last 4 eV. The misfit is the root mean square of what is left, as a share of the curve's own, and the shift is given only where that is under 15%. Transitions are kept up to 20 eV above the lowest empty level, or until bands run out, so an edge with weak low states ends soon after its main peak. A charged cell's images would raise a tightly bound final state by their energy and lower a free one by as much, so they aren't corrected for. The error bar is the largest of the difference between two crystals' image energies, the fit's own uncertainty, taken as half the range of shifts whose misfit is within a tenth of the best, and the spectra's step of 0.05 eV. In F1-1 these sites' edges stand in for their element's other sites: Y1 and Y3 (of 4 sites).

#### Zn

The curves' zero, the half height of YZn's, lies at -93.41 eV on the scale with the file's constant. The cross-sections are in Mb per atom.

| Energy (eV) | Y12ZnSn4 (F1) | YZn |
| --- | --- | --- |
| -4.60 | 0.00026 | 0.000237 |
| -4.35 | 0.000305 | 0.000275 |
| -4.10 | 0.000358 | 0.000321 |
| -3.85 | 0.000424 | 0.000376 |
| -3.60 | 0.000509 | 0.000445 |
| -3.35 | 0.000622 | 0.000538 |
| -3.10 | 0.000778 | 0.000668 |
| -2.85 | 0.00101 | 0.000866 |
| -2.60 | 0.00138 | 0.00121 |
| -2.35 | 0.00208 | 0.00191 |
| -2.10 | 0.00357 | 0.00336 |
| -1.85 | 0.00654 | 0.00586 |
| -1.60 | 0.0114 | 0.00883 |
| -1.35 | 0.0174 | 0.011 |
| -1.10 | 0.0225 | 0.0121 |
| -0.85 | 0.0253 | 0.0138 |
| -0.60 | 0.026 | 0.0178 |
| -0.35 | 0.0257 | 0.0235 |
| -0.10 | 0.0246 | 0.0287 |
| +0.15 | 0.0227 | 0.0315 |
| +0.40 | 0.0201 | 0.0311 |
| +0.65 | 0.0177 | 0.028 |
| +0.90 | 0.0163 | 0.0237 |
| +1.15 | 0.0159 | 0.0197 |
| +1.40 | 0.0155 | 0.0163 |
| +1.65 | 0.0149 | 0.0134 |
| +1.90 | 0.0145 | 0.0113 |
| +2.15 | 0.0148 | 0.0103 |
| +2.40 | 0.0155 | 0.0108 |
| +2.65 | 0.0161 | 0.0125 |
| +2.90 | 0.0166 | 0.0152 |
| +3.15 | 0.0174 | 0.019 |
| +3.40 | 0.0196 | 0.0233 |
| +3.65 | 0.0232 | 0.0267 |
| +3.90 | 0.0279 | 0.0285 |
| +4.15 | 0.0333 | 0.0292 |
| +4.40 | 0.0396 | 0.0298 |
| +4.65 | 0.0467 | 0.0303 |
| +4.90 | 0.0534 | 0.0298 |
| +5.15 | 0.0576 | 0.0289 |
| +5.40 | 0.0583 | 0.0297 |
| +5.65 | 0.0568 | 0.0322 |
| +5.90 | 0.0537 | 0.036 |
| +6.15 | 0.0493 | 0.0423 |
| +6.40 | 0.0449 | 0.0506 |
| +6.65 | 0.042 | 0.0573 |
| +6.90 | 0.0403 | 0.0599 |
| +7.15 | 0.0388 | 0.0584 |
| +7.40 | 0.0366 | 0.0536 |
| +7.65 | 0.0343 | 0.0472 |
| +7.90 | 0.0325 | 0.0408 |
| +8.15 | 0.0313 | 0.0354 |
| +8.40 | 0.0299 | 0.0315 |
| +8.65 | 0.028 | 0.0296 |
| +8.90 | 0.0259 | 0.0295 |
| +9.15 | 0.0244 | 0.0305 |
| +9.40 | 0.0236 | 0.032 |
| +9.65 | 0.0236 | 0.0336 |
| +9.90 | 0.0244 | 0.034 |
| +10.15 | 0.0262 | 0.0322 |
| +10.40 | 0.0287 | 0.029 |
| +10.65 | 0.0313 | 0.0269 |
| +10.90 | 0.033 | 0.0263 |
| +11.15 | 0.0331 | 0.0258 |
| +11.40 | 0.0326 | 0.0249 |
| +11.65 | 0.0328 | 0.0248 |
| +11.90 | 0.0339 | 0.0262 |
| +12.15 | 0.0346 | 0.0281 |
| +12.40 | 0.034 | 0.0294 |
| +12.65 | 0.0325 | 0.0298 |
| +12.90 | 0.0311 | 0.0299 |
| +13.15 | 0.0302 | 0.0304 |
| +13.40 | 0.0297 | 0.0304 |
| +13.65 | 0.029 | 0.0288 |
| +13.90 | 0.0282 | 0.0261 |
| +14.15 | 0.0275 | 0.0237 |
| +14.40 | 0.0272 | 0.023 |
| +14.65 | 0.027 | 0.0237 |
| +14.90 | 0.0265 | 0.0239 |
| +15.15 | 0.026 | 0.0229 |
| +15.40 | 0.0257 | 0.0214 |
| +15.65 | 0.0253 | 0.0205 |
| +15.90 | 0.0247 | 0.0205 |
| +16.15 | 0.0239 | 0.0212 |
| +16.40 | 0.0231 | 0.0222 |
| +16.65 | 0.0223 | 0.0229 |
| +16.90 | 0.0217 | 0.0222 |
| +17.15 | 0.0213 | 0.0208 |

#### Y

The curves' zero, the half height of Y5Sn3's, lies at 250.94 eV on the scale with the file's constant. The cross-sections are in Mb per atom.

| Energy (eV) | Y12ZnSn4 (F1) | Y5Sn3 | Y | YZn |
| --- | --- | --- | --- | --- |
| -9.40 | 0.0000511 | 0.0000282 | 0.000107 | 0.0000529 |
| -9.15 | 0.0000606 | 0.0000335 | 0.000124 | 0.0000643 |
| -8.90 | 0.0000722 | 0.0000397 | 0.000146 | 0.0000788 |
| -8.65 | 0.0000862 | 0.0000475 | 0.000173 | 0.0000951 |
| -8.40 | 0.000103 | 0.0000574 | 0.000211 | 0.000115 |
| -8.15 | 0.000126 | 0.0000699 | 0.000262 | 0.000142 |
| -7.90 | 0.000156 | 0.0000859 | 0.000339 | 0.000177 |
| -7.65 | 0.0002 | 0.000108 | 0.000462 | 0.000233 |
| -7.40 | 0.00027 | 0.00014 | 0.000691 | 0.000328 |
| -7.15 | 0.000398 | 0.000194 | 0.00119 | 0.000528 |
| -6.90 | 0.000667 | 0.0003 | 0.00231 | 0.00096 |
| -6.65 | 0.00121 | 0.000513 | 0.00426 | 0.00171 |
| -6.40 | 0.0021 | 0.000893 | 0.00643 | 0.00254 |
| -6.15 | 0.00315 | 0.00142 | 0.00767 | 0.00299 |
| -5.90 | 0.00408 | 0.00197 | 0.00787 | 0.00303 |
| -5.65 | 0.00473 | 0.00245 | 0.00815 | 0.0032 |
| -5.40 | 0.0051 | 0.00289 | 0.00903 | 0.00381 |
| -5.15 | 0.00521 | 0.00325 | 0.00969 | 0.00456 |
| -4.90 | 0.00508 | 0.0034 | 0.00916 | 0.00505 |
| -4.65 | 0.00475 | 0.0033 | 0.00773 | 0.00535 |
| -4.40 | 0.00443 | 0.00311 | 0.00624 | 0.00566 |
| -4.15 | 0.00427 | 0.00301 | 0.00499 | 0.00596 |
| -3.90 | 0.0043 | 0.00304 | 0.00388 | 0.00627 |
| -3.65 | 0.00441 | 0.00316 | 0.00299 | 0.00673 |
| -3.40 | 0.00455 | 0.00329 | 0.00241 | 0.00723 |
| -3.15 | 0.00462 | 0.00347 | 0.00209 | 0.00741 |
| -2.90 | 0.00457 | 0.00372 | 0.00195 | 0.00707 |
| -2.65 | 0.00445 | 0.00402 | 0.00198 | 0.00648 |
| -2.40 | 0.00438 | 0.00425 | 0.00216 | 0.006 |
| -2.15 | 0.00436 | 0.00432 | 0.00248 | 0.00557 |
| -1.90 | 0.00435 | 0.00437 | 0.00286 | 0.00509 |
| -1.65 | 0.00431 | 0.00452 | 0.00325 | 0.00451 |
| -1.40 | 0.00431 | 0.00479 | 0.00356 | 0.00388 |
| -1.15 | 0.00441 | 0.0051 | 0.00378 | 0.00333 |
| -0.90 | 0.00461 | 0.00542 | 0.004 | 0.00295 |
| -0.65 | 0.00488 | 0.00575 | 0.00436 | 0.00285 |
| -0.40 | 0.00524 | 0.0061 | 0.00477 | 0.0031 |
| -0.15 | 0.00573 | 0.00655 | 0.00502 | 0.00364 |
| +0.10 | 0.00643 | 0.00722 | 0.00503 | 0.00422 |
| +0.35 | 0.00729 | 0.00823 | 0.00488 | 0.0045 |
| +0.60 | 0.0082 | 0.00968 | 0.00482 | 0.00457 |
| +0.85 | 0.00901 | 0.0114 | 0.0051 | 0.00483 |
| +1.10 | 0.00963 | 0.0129 | 0.00575 | 0.00536 |
| +1.35 | 0.01 | 0.0137 | 0.0066 | 0.00589 |
| +1.60 | 0.0102 | 0.0136 | 0.00742 | 0.00647 |
| +1.85 | 0.0105 | 0.013 | 0.00817 | 0.00717 |
| +2.10 | 0.011 | 0.0125 | 0.00902 | 0.00751 |
| +2.35 | 0.0115 | 0.0126 | 0.0101 | 0.00706 |
| +2.60 | 0.0118 | 0.0129 | 0.0112 | 0.00614 |
| +2.85 | 0.0117 | 0.0129 | 0.012 | 0.00549 |
| +3.10 | 0.0116 | 0.0127 | 0.0124 | 0.00538 |
| +3.35 | 0.0116 | 0.0125 | 0.0127 | 0.00566 |
| +3.60 | 0.0117 | 0.0121 | 0.0128 | 0.00643 |
| +3.85 | 0.0119 | 0.0116 | 0.0131 | 0.00807 |
| +4.10 | 0.012 | 0.0112 | 0.0136 | 0.0106 |
| +4.35 | 0.0122 | 0.0111 | 0.0141 | 0.0135 |
| +4.60 | 0.0124 | 0.011 | 0.0145 | 0.0159 |
| +4.85 | 0.0126 | 0.0109 | 0.0147 | 0.0175 |
| +5.10 | 0.0125 | 0.0108 | 0.0149 | 0.0182 |
| +5.35 | 0.0123 | 0.0107 | 0.0152 | 0.0176 |
| +5.60 | 0.0121 | 0.0107 | 0.0155 | 0.0159 |
| +5.85 | 0.0119 | 0.0106 | 0.0156 | 0.014 |
| +6.10 | 0.0117 | 0.0105 | 0.0152 | 0.013 |
| +6.35 | 0.0114 | 0.0104 | 0.0143 | 0.0128 |
| +6.60 | 0.0112 | 0.0103 | 0.013 | 0.0126 |
| +6.85 | 0.011 | 0.0101 | 0.0117 | 0.0121 |
| +7.10 | 0.0109 | 0.01 | 0.0107 | 0.0116 |
| +7.35 | 0.0107 | 0.00995 | 0.0102 | 0.0113 |
| +7.60 | 0.0104 | 0.00975 | 0.0098 | 0.0115 |
| +7.85 | 0.01 | 0.00945 | 0.00921 | 0.0119 |
| +8.10 | 0.00962 | 0.00916 | 0.00835 | 0.0117 |
| +8.35 | 0.00937 | 0.00903 | 0.00747 | 0.0115 |
| +8.60 | 0.00925 | 0.0091 | 0.00679 | 0.012 |
| +8.85 | 0.00919 | 0.00933 | 0.00641 | 0.013 |
| +9.10 | 0.00913 | 0.00953 | 0.00645 | 0.0134 |
| +9.35 | 0.00909 | 0.0096 | 0.00698 | 0.0128 |
| +9.60 | 0.00907 | 0.00958 | 0.00779 | 0.0119 |
| +9.85 | 0.00899 | 0.00953 | 0.00847 | 0.0112 |
| +10.10 | 0.00879 | 0.00936 | 0.00878 | 0.0104 |
| +10.35 | 0.00854 | 0.00898 | 0.00867 | 0.00952 |
| +10.60 | 0.00839 | 0.00848 | 0.00822 | 0.00865 |
| +10.85 | 0.0083 | 0.00804 | 0.00773 | 0.00774 |
| +11.10 | 0.00816 | 0.00783 | 0.00753 | 0.00696 |
| +11.35 | 0.00796 | 0.00778 | 0.00761 | 0.00648 |
| +11.60 | 0.00774 | 0.00766 | 0.00768 | 0.00631 |
| +11.85 | 0.00752 | 0.00735 | 0.00755 | 0.00658 |
| +12.10 | 0.0073 | 0.00702 | 0.00736 | 0.00713 |
| +12.35 | 0.00711 | 0.0069 | 0.00731 | 0.00743 |
| +12.60 | 0.00699 | 0.00696 |  |  |

#### Sn

The curves' zero, the half height of Y5Sn3's, lies at 259.49 eV on the scale with the file's constant. The cross-sections are in Mb per atom.

| Energy (eV) | Y12ZnSn4 (F1) | Y5Sn3 |
| --- | --- | --- |
| -5.50 | 0.0000463 | 0.0000414 |
| -5.25 | 0.0000557 | 0.0000511 |
| -5.00 | 0.0000667 | 0.0000634 |
| -4.75 | 0.0000807 | 0.000078 |
| -4.50 | 0.0000982 | 0.0000956 |
| -4.25 | 0.000121 | 0.000117 |
| -4.00 | 0.000152 | 0.000145 |
| -3.75 | 0.000197 | 0.000182 |
| -3.50 | 0.000266 | 0.000237 |
| -3.25 | 0.00039 | 0.000328 |
| -3.00 | 0.00064 | 0.000504 |
| -2.75 | 0.00111 | 0.000832 |
| -2.50 | 0.00184 | 0.00134 |
| -2.25 | 0.0027 | 0.00196 |
| -2.00 | 0.00344 | 0.00255 |
| -1.75 | 0.00392 | 0.00305 |
| -1.50 | 0.00416 | 0.00347 |
| -1.25 | 0.00434 | 0.00383 |
| -1.00 | 0.00456 | 0.00426 |
| -0.75 | 0.00484 | 0.00492 |
| -0.50 | 0.00514 | 0.00578 |
| -0.25 | 0.00542 | 0.00666 |
| +0.00 | 0.00573 | 0.00751 |
| +0.25 | 0.00609 | 0.00836 |
| +0.50 | 0.00647 | 0.00924 |
| +0.75 | 0.00693 | 0.0101 |
| +1.00 | 0.00759 | 0.0108 |
| +1.25 | 0.00848 | 0.0114 |
| +1.50 | 0.00959 | 0.0118 |
| +1.75 | 0.0109 | 0.0124 |
| +2.00 | 0.0122 | 0.013 |
| +2.25 | 0.0135 | 0.0135 |
| +2.50 | 0.0145 | 0.0141 |
| +2.75 | 0.0155 | 0.0146 |
| +3.00 | 0.0163 | 0.0147 |
| +3.25 | 0.0167 | 0.0144 |
| +3.50 | 0.0168 | 0.0139 |
| +3.75 | 0.0168 | 0.0134 |
| +4.00 | 0.017 | 0.0134 |
| +4.25 | 0.0171 | 0.0137 |
| +4.50 | 0.0171 | 0.0139 |
| +4.75 | 0.0171 | 0.014 |
| +5.00 | 0.0168 | 0.014 |
| +5.25 | 0.0163 | 0.0138 |
| +5.50 | 0.0154 | 0.0134 |
| +5.75 | 0.0143 | 0.0131 |
| +6.00 | 0.0135 | 0.013 |
| +6.25 | 0.0128 | 0.0127 |
| +6.50 | 0.012 | 0.012 |
| +6.75 | 0.0112 | 0.0111 |
| +7.00 | 0.0105 | 0.0105 |
| +7.25 | 0.0101 | 0.0103 |
| +7.50 | 0.00968 | 0.0106 |
| +7.75 | 0.0093 | 0.011 |
| +8.00 | 0.00893 | 0.0112 |
| +8.25 | 0.00858 | 0.0109 |
| +8.50 | 0.00824 | 0.0101 |
| +8.75 | 0.00795 | 0.00932 |
| +9.00 | 0.00777 | 0.00872 |
| +9.25 | 0.00774 | 0.00844 |
| +9.50 | 0.0078 | 0.00833 |
| +9.75 | 0.00785 | 0.00831 |
| +10.00 | 0.00791 | 0.00841 |
| +10.25 | 0.00802 | 0.00855 |
| +10.50 | 0.00821 | 0.0086 |
| +10.75 | 0.00842 | 0.00847 |
| +11.00 | 0.00858 | 0.00818 |
| +11.25 | 0.00856 | 0.00789 |
| +11.50 | 0.00839 | 0.00769 |
| +11.75 | 0.00814 | 0.00753 |
| +12.00 | 0.00787 | 0.00731 |
| +12.25 | 0.00765 | 0.00711 |
| +12.50 | 0.00758 | 0.00702 |
| +12.75 | 0.00763 | 0.00707 |
| +13.00 | 0.00774 | 0.00722 |
| +13.25 | 0.00787 | 0.00742 |
| +13.50 | 0.00795 | 0.00771 |
| +13.75 | 0.00788 | 0.00804 |
| +14.00 | 0.00768 | 0.00826 |
| +14.25 | 0.00753 | 0.00832 |
| +14.50 | 0.00753 | 0.00839 |
| +14.75 | 0.00761 | 0.00857 |
| +15.00 | 0.0076 | 0.0087 |
| +15.25 | 0.0075 | 0.00856 |
| +15.50 | 0.00739 | 0.00819 |
| +15.75 | 0.00736 | 0.00786 |
| +16.00 | 0.00741 | 0.00778 |
| +16.25 | 0.00751 | 0.00789 |

| Element | Phase | Fitted shift (eV) | The fit's uncertainty (eV) | Difference of image energies (eV) |
| --- | --- | --- | --- | --- |
| Sn | Y12ZnSn4 (F1) | +0.31 | 0.40 | none |

| Element | Phase | Reference | Up to five most prominent maxima, in eV (height in Mb) | Misfit to the reference (%) | Shift that aligns them (eV) |
| --- | --- | --- | --- | --- | --- |
| Zn | Y12ZnSn4 (F1) | YZn | -0.5 (0.026), +5.3 (0.0584), +12.1 (0.0346) | 21.6 | shapes differ |
| Zn | YZn | YZn | +0.2 (0.0317), +6.9 (0.0599), +9.8 (0.0341), +13.3 (0.0305), +16.6 (0.0229) | the reference |  |
| Y | Y12ZnSn4 (F1) | Y5Sn3 | -5.2 (0.00521), +4.9 (0.0126) | 15.8 | shapes differ |
| Y | Y5Sn3 | Y5Sn3 | +1.4 (0.0138), +2.7 (0.0129), +9.4 (0.0096) | the reference |  |
| Y | Y | Y5Sn3 | -5.1 (0.00969), +5.8 (0.0156), +10.1 (0.00879) | 35.6 | shapes differ |
| Y | YZn | Y5Sn3 | -3.2 (0.00742), +2.1 (0.00751), +5.1 (0.0182), +9.1 (0.0134) | 32.9 | shapes differ |
| Sn | Y12ZnSn4 (F1) | Y5Sn3 | +4.4 (0.0172), +11.1 (0.00859) | 14.9 | +0.31 ± 0.40 |
| Sn | Y5Sn3 | Y5Sn3 | +2.9 (0.0147), +4.9 (0.0141), +7.9 (0.0112), +15.0 (0.0087) | the reference |  |

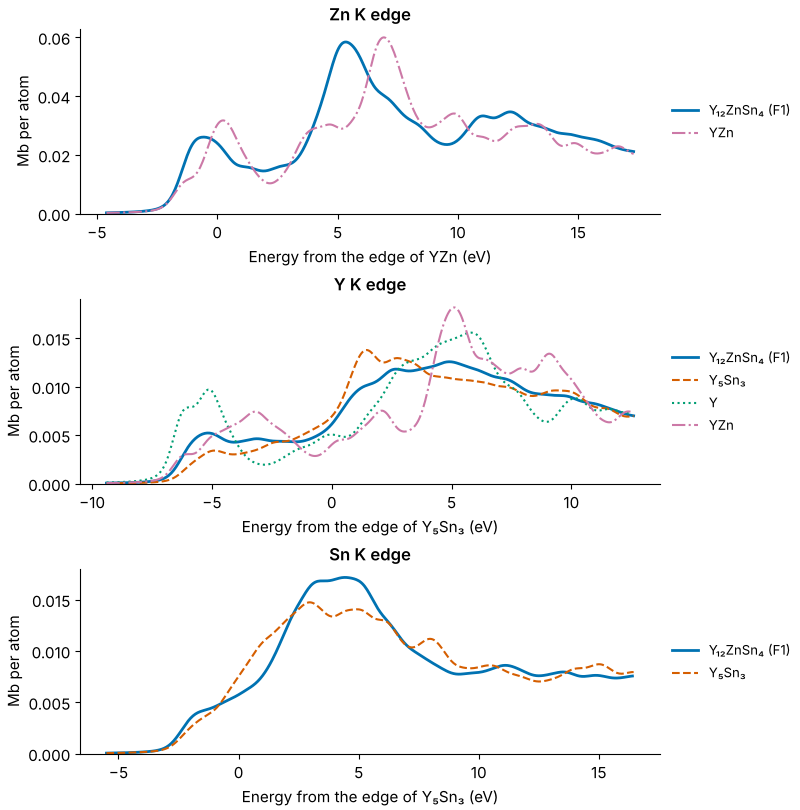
The K edges of a powder of Y12ZnSn4 (F1) and of its competing phases, with a whole core hole, in r²SCAN. Lines are broadened by a Gaussian of 0.7 eV and a Lorentzian of 0.4 eV. The hole's lifetime isn't included, and would blur a heavy element's edge much more.

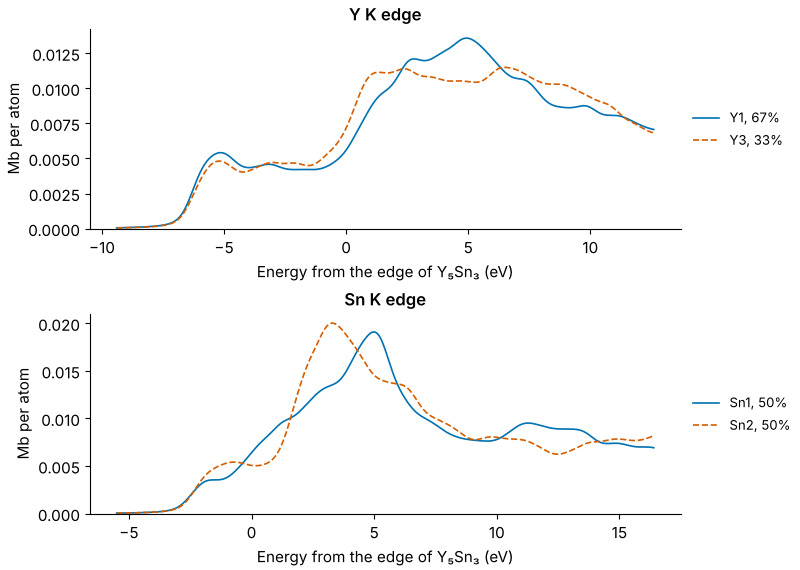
The K edges of single sites of Y12ZnSn4 (F1-1), each with the share of the element's atoms that it stands for.


Each is the whole time from the start to the converged result. Like runs can differ several times over from one machine to another.

```
```

## Surface energies, cleavage and equilibrium shape of Y₁₂ZnSn₄, polymorph F1

### Set-up

The slabs are cut from F1-1, the ordering of polymorph F1 that stands for the most weight at 300 K, 95%. Miller indices refer to the conventional C2/m cell with a = 14.139, b = 9.760 and c = 8.081 Å, α = 90.0°, β = 118.7° and γ = 90.0°.

A face's energy γ is what it costs to make a unit of its area, found from a slab with two faces: γ = (E_slab − N e_crystal)/2A, where the slab has N atoms and A is the area of one side. It sets which faces a crystal shows, where it cleaves, and how much small particles or thin films pay for their surface.

The many faces and cuts are ranked first in PET-MAD, an open machine-learned potential trained on r²SCAN, with the D3 dispersion correction added. The faces tried are the lattice's densest planes and those whose planes of atoms lie furthest apart. Each is cut between every two planes of atoms, through a plane whose atoms can be shared between the two sides, and along the path that breaks the weakest bonds, which needn't be flat. Every slab has the crystal's own composition. The lowest cuts are relaxed with their middle held, first in their own symmetry and then after a random shake of 0.1 Å.

### The ranking in PET-MAD

| Face | Spacing of lattice planes (Å) | Widest empty space between planes of atoms (Å) | Faces of its kind, with their opposites |
| --- | --- | --- | --- |
| (110) | 7.67 | 1.22 | 4 |
| (001) | 7.09 | 1.76 | 2 |
| (2 0 −1) | 6.45 | 1.36 | 2 |
| (1 1 −1) | 6.21 | 0.82 | 4 |
| (100) | 6.20 | 1.19 | 2 |
| (010) | 4.88 | 1.55 | 2 |
| (111) | 4.57 | 1.08 | 4 |
| (3 1 −1) | 4.22 | 0.44 | 4 |
| (021) | 4.02 | 0.84 | 4 |
| (1 0 −1) | 4.02 | 0.73 | 2 |
| (4 0 −3) | 2.56 | 1.56 | 2 |

For the cuts that were relaxed the program returned the following, with energies in J/m². Each relaxation has at most 90 steps, and a shake is kept only if it gains over 0.02 J/m² and 4%. A result is rejected if an atom moves over 3 Å, atoms come too close, the slab swells by 2.4 Å or its surface energy falls below −0.03 J/m², which may also drop a real reconstruction. Broken bonds are counted for one surface cell, whose area is given. A bond's cutoff is put in the widest gap among that pair's distances in the crystal, between 1.15 and 1.4 times the shortest, which gives 3.88 Å for Sn–Y, 4.53 Å for Y–Y and 3.94 Å for Y–Zn.

| Face | Atoms | Area (Å²) | Like sides | Broken bonds | Largest move (Å) | As cut | Relaxed | Shaken |
| --- | --- | --- | --- | --- | --- | --- | --- | --- |
| (001) | 34 | 69.0 | yes | 8 Sn–Y, 15 Y–Y | 0.38 | 1.236 | 1.178 | 1.178 |
| (110) | 34 | 63.8 | yes | 6 Sn–Y, 16 Y–Y | 0.35 | 1.312 | 1.234 | 1.234 |
| (1 1 −1) | 102 | 157.7 | yes | 8 Y–Zn, 40 Y–Y, 8 Sn–Y | 1.08 | 1.336 | 1.241 | 1.241 |
| (1 1 −1) | 51 | 78.8 | no | 4 Y–Zn, 20 Y–Y, 4 Sn–Y | 1.07 | 1.334 | 1.242 | 1.242 |
| (2 0 −1) | 51 | 75.9 | yes | 4 Sn–Y, 21 Y–Y | 0.37 | 1.340 | 1.274 | 1.274 |
| (021) | 68 | 121.7 | no | 13 Sn–Y, 29 Y–Y, 2 Y–Zn | 0.40 | 1.356 | 1.276 | 1.276 |
| (021) | 68 | 121.7 | yes | 12 Sn–Y, 27 Y–Y, 4 Y–Zn | 0.74 | 1.378 | 1.281 | 1.281 |
| (3 1 −1) | 68 | 115.9 | no | 27 Y–Y, 11 Sn–Y, 2 Y–Zn | 0.72 | 1.393 | 1.294 | 1.294 |
| (1 1 −1) | 102 | 157.7 | no | 42 Y–Y, 10 Sn–Y, 6 Y–Zn | 1.09 | 1.397 | 1.295 | 1.295 |
| (021) | 136 | 243.4 | no | 25 Sn–Y, 59 Y–Y, 5 Y–Zn | 0.77 | 1.389 | 1.296 | 1.296 |
| (1 1 −1) | 51 | 78.8 | no | 21 Y–Y, 5 Sn–Y, 3 Y–Zn | 0.62 | 1.404 | 1.298 | 1.298 |
| (1 1 −1) | 102 | 157.7 | no | 42 Y–Y, 10 Sn–Y, 6 Y–Zn | 0.75 | 1.407 | 1.308 | 1.308 |
| (021) | 68 | 121.7 | no | 31 Y–Y, 11 Sn–Y, 3 Y–Zn | 0.75 | 1.410 | 1.315 | 1.315 |
| (1 1 −1) | 51 | 78.8 | yes | 17 Y–Y, 12 Sn–Y | 0.43 | 1.425 | 1.317 | 1.317 |
| (111) | 51 | 107.0 | yes | 23 Y–Y, 12 Sn–Y, 2 Y–Zn | 0.27 | 1.372 | 1.317 | 1.317 |
| (111) | 51 | 107.0 | no | 23 Y–Y, 12 Sn–Y, 3 Y–Zn | 0.51 | 1.393 | 1.319 | 1.319 |
| (021) | 136 | 243.4 | no | 28 Sn–Y, 58 Y–Y, 4 Y–Zn | 0.44 | 1.400 | 1.320 | 1.320 |
| (3 1 −1) | 136 | 231.8 | no | 53 Y–Y, 23 Sn–Y, 5 Y–Zn | 0.74 | 1.415 | 1.323 | 1.323 |
| (021) | 136 | 243.4 | yes | 24 Sn–Y, 56 Y–Y, 8 Y–Zn | 0.83 | 1.404 | 1.326 | 1.326 |
| (100) | 51 | 78.9 | no | 9 Sn–Y, 17 Y–Y, 2 Y–Zn | 0.34 | 1.381 | 1.326 | 1.326 |
| (110) | 34 | 63.8 | no | 12 Y–Y, 7 Sn–Y, 3 Y–Zn | 0.36 | 1.410 | 1.326 | 1.326 |
| (110) | 34 | 63.8 | no | 8 Sn–Y, 13 Y–Y, 2 Y–Zn | 0.71 | 1.460 | 1.330 | 1.331 |
| (001) | 34 | 69.0 | no | 10 Sn–Y, 15 Y–Y | 0.57 | 1.465 | 1.347 | 1.347 |
| (110) | 34 | 63.8 | no | 13 Y–Y, 8 Sn–Y, 2 Y–Zn | 0.53 | 1.448 | 1.348 | 1.348 |
| (010) | 51 | 100.2 | no | 20 Y–Y, 4 Y–Zn, 12 Sn–Y | 0.45 | 1.448 | 1.348 | 1.348 |
| (111) | 51 | 107.0 | yes | 25 Y–Y, 14 Sn–Y | 0.59 | 1.438 | 1.350 | 1.350 |
| (3 1 −1) | 136 | 231.8 | no | 25 Sn–Y, 54 Y–Y, 4 Y–Zn | 0.82 | 1.446 | 1.351 | 1.351 |
| (3 1 −1) | 68 | 115.9 | no | 26 Y–Y, 3 Y–Zn, 12 Sn–Y | 0.54 | 1.438 | 1.352 | 1.352 |
| (010) | 51 | 100.2 | yes | 12 Sn–Y, 26 Y–Y | 0.26 | 1.410 | 1.354 | 1.354 |
| (010) | 51 | 100.2 | no | 4 Y–Zn, 12 Sn–Y, 20 Y–Y | 0.43 | 1.436 | 1.365 | 1.365 |
| (4 0 −3) | 68 | 190.7 | yes | 39 Y–Y, 24 Sn–Y, 4 Y–Zn | 0.35 | 1.408 | 1.369 | 1.368 |
| (3 1 −1) | 136 | 231.8 | yes | 8 Y–Zn, 32 Sn–Y, 44 Y–Y | 1.41 | 1.455 | 1.371 | 1.371 |
| (111) | 51 | 107.0 | no | 24 Y–Y, 13 Sn–Y, 2 Y–Zn | 0.42 | 1.458 | 1.377 | 1.377 |
| (1 0 −1) | 68 | 121.7 | no | 27 Y–Y, 16 Sn–Y, 2 Y–Zn | 0.60 | 1.446 | 1.380 | 1.380 |
| (100) | 102 | 157.7 | no | 19 Sn–Y, 34 Y–Y, 4 Y–Zn | 0.42 | 1.451 | 1.381 | 1.381 |
| (2 0 −1) | 51 | 75.9 | no | 22 Y–Y, 7 Sn–Y | 0.72 | 1.484 | 1.383 | 1.383 |
| (4 0 −3) | 68 | 190.7 | no | 48 Y–Y, 4 Y–Zn, 18 Sn–Y | 0.68 | 1.455 | 1.384 | 1.384 |
| (111) | 51 | 107.0 | no | 27 Y–Y, 11 Sn–Y, 3 Y–Zn | 0.63 | 1.472 | 1.385 | 1.385 |
| (1 0 −1) | 136 | 243.4 | no | 32 Sn–Y, 54 Y–Y, 4 Y–Zn | 0.60 | 1.460 | 1.391 | 1.391 |
| (100) | 102 | 157.7 | no | 20 Sn–Y, 34 Y–Y, 4 Y–Zn | 0.48 | 1.454 | 1.393 | 1.393 |
| (4 0 −3) | 68 | 190.7 | no | 21 Sn–Y, 44 Y–Y, 4 Y–Zn | 0.68 | 1.456 | 1.393 | 1.393 |
| (100) | 51 | 78.9 | yes | 18 Y–Y, 8 Sn–Y | 0.37 | 1.457 | 1.393 | 1.393 |
| (1 0 −1) | 136 | 243.4 | yes | 28 Sn–Y, 8 Y–Zn, 54 Y–Y | 0.40 | 1.466 | 1.399 | 1.399 |
| (1 0 −1) | 136 | 243.4 | no | 54 Y–Y, 30 Sn–Y, 6 Y–Zn | 0.61 | 1.462 | 1.399 | 1.399 |
| (1 0 −1) | 136 | 243.4 | no | 54 Y–Y, 30 Sn–Y, 6 Y–Zn | 0.39 | 1.462 | 1.403 | 1.403 |
| (010) | 51 | 100.2 | yes | 26 Y–Y, 12 Sn–Y | 0.48 | 1.494 | 1.415 | 1.415 |
| (3 1 −1) | 68 | 115.9 | yes | 10 Sn–Y, 37 Y–Y | 1.05 | 1.590 | 1.434 | 1.433 |
| (001) | 34 | 69.0 | no | 15 Y–Y, 4 Y–Zn, 7 Sn–Y | 0.39 | 1.493 | 1.444 | 1.444 |
| (2 0 −1) | 51 | 75.9 | no | 21 Y–Y, 8 Sn–Y, 1 Y–Zn | 0.62 | 1.558 | 1.448 | 1.448 |
| (001) | 34 | 69.0 | no | 11 Sn–Y, 15 Y–Y | 0.49 | 1.542 | 1.454 | 1.454 |
| (100) | 102 | 157.7 | yes | 24 Sn–Y, 8 Y–Zn, 26 Y–Y | 0.71 | 1.554 | 1.467 | 1.454 |
| (4 0 −3) | 68 | 190.7 | yes | 57 Y–Y, 16 Sn–Y | 0.45 | 1.522 | 1.469 | 1.469 |
| (1 0 −1) | 68 | 121.7 | yes | 36 Y–Y, 12 Sn–Y | 0.55 | 1.559 | 1.477 | 1.477 |
| (2 0 −1) | 51 | 75.9 | no | 9 Sn–Y, 18 Y–Y, 2 Y–Zn | 0.48 | 1.564 | 1.488 | 1.487 |
| (4 0 −3) | 68 | 190.7 | no | 38 Y–Y, 34 Sn–Y, 8 Y–Zn | 1.79 | 1.716 | 1.624 | 1.611 |

A face's best cut is its lowest, though a tie within 5% goes to one with like sides, and then to the one with fewest atoms.

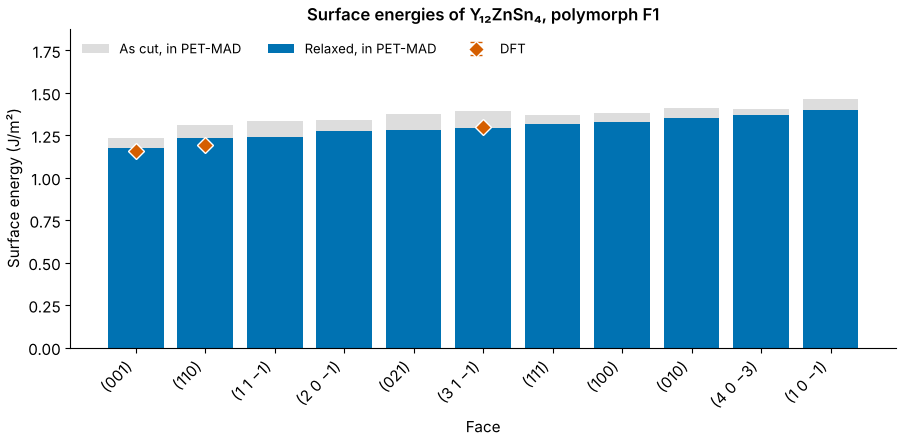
The energy of each face's best cut, before and after relaxing in PET-MAD, and in DFT for the faces that were run there, with their numerical errors where those are larger than the markers.

### The equilibrium shape

By Wulff's construction, the shape of least surface energy for its volume has each face at a distance from the centre in proportion to its γ. A face whose plane lies outside the others' doesn't appear. Where a slab's sides differ, both get their mean energy.

| Face | γ (J/m²) | Share of the area |
| --- | --- | --- |
| (001) | 1.178 | 13% |
| (110) | 1.234 | 21% |
| (1 1 −1) | 1.241 | 18% |
| (2 0 −1) | 1.274 | 7% |
| (021) | 1.281 | 10% |
| (3 1 −1) | 1.294 | 11% |
| (111) | 1.317 | 7% |
| (100) | 1.326 | 8% |
| (010) | 1.354 | 3% |
| (4 0 −3) | 1.369 | 1% |
| (1 0 −1) | 1.399 | under 1% |

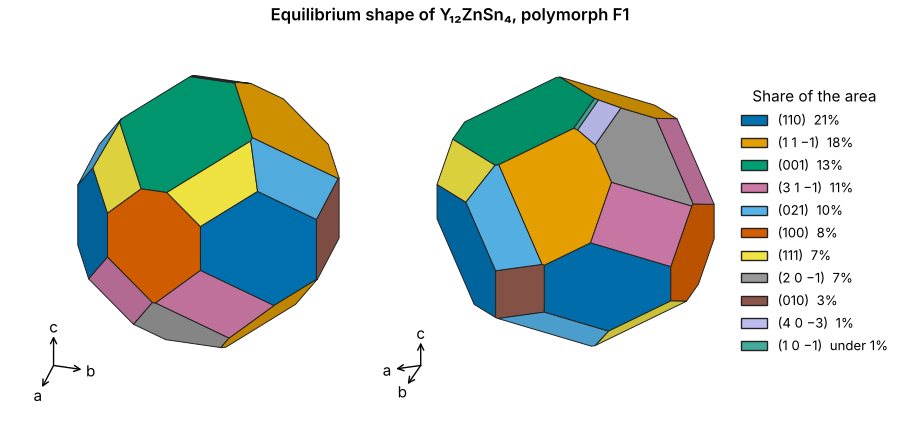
The equilibrium shape by Wulff's construction from PET-MAD's surface energies, seen from two directions. Faces that symmetry makes equal share a colour with their opposites, and the arrows are the cell's edges.

The mean over the area is Σ share × γ = 1.261 J/m², and the faces' spread about it is 4% of that. With the distances in units of γ, the shape has an area of 23.05 and a volume of 9.691, so its shape factor A/V^(2/3) is 5.07, against (36π)^(1/3) = 4.84 for a sphere. The crystal has 28.77 Å³ an atom, so a particle whose volume is that of a cube of side L has a surface energy per atom of 78.72 meV/Å² × 5.07 × 28.77 Å³/L, which is 230 meV for 5 nm, 57 meV for 20 nm and 11 meV for 100 nm.

### Slabs in DFT

The faces (001), (110) and (3 1 −1) are calculated in r²SCAN+rVV10, in VASP with a 600 eV cutoff. As it is calculated here, without spin or U, the crystal is a metal, so its levels are smeared by a Gaussian of 0.1 eV, and the energies used are energy(sigma->0). Each run starts from PET-MAD's slab. After each DFT point, the next geometry is the least of PET-MAD's energy with its slope corrected to DFT's forces, within 0.2 Å.

#### The (001) face

The slab has 34 atoms in 2 repeats of the crystal, and as cut is 13.4 Å thick between its outermost atoms, with 15.3 Å of vacuum. Its surface cell is 8.590 by 8.590 Å at 69.2°, with an area of 69.00 Å², and its k-mesh is 6×6×1. The cut breaks 8 Sn–Y bonds and 15 Y–Y bonds in each surface cell. A symmetry turns one side into the other, so the slab has no dipole. The 12 atoms nearest the middle are held.

The crystal itself is calculated first, in a cell with the same surface vectors and a 6×6×7 mesh, so that errors of the mesh cancel. VASP printed:

```
  FREE ENERGIE OF THE ION-ELECTRON SYSTEM (eV)
  ---------------------------------------------------
  free  energy   TOTEN  =      -355.68097562 eV

  energy  without entropy=     -355.60867303  energy(sigma->0) =     -355.64482432

 POSITION                                       TOTAL-FORCE (eV/Angst)
 -----------------------------------------------------------------------------------
      2.62451      1.81156      6.11009        -0.000000      0.000000      0.000000
      2.07509     -0.80388      4.21432         0.001671     -0.001470      0.009852
      8.45851      3.60225      0.91718         0.000782     -0.002084     -0.009852
      3.12940      4.23852      4.25221        -0.000427      0.000419     -0.008837
      5.31332      1.58903      0.87929         0.000427     -0.000419      0.008837
     -0.32325     -0.22312      1.79920        -0.002199     -0.001518      0.016288
      5.07279      1.42301      4.25221         0.000241     -0.000548     -0.008837
     -0.01579      2.22530      4.21432        -0.000782      0.002084      0.009852
      6.36764      6.63143      0.91718        -0.001671      0.001470     -0.009852
      6.18229      4.26729      6.20938         0.019391      0.013384      0.005468
      3.36993      4.40454      0.87929        -0.000241      0.000548      0.008837
      8.76598      6.05067      3.33231         0.002199      0.001518     -0.016288
     -0.93326     -0.64418      6.01080        -0.019391     -0.013384     -0.005468
      4.51380     -0.92556      6.11009         0.005571     -0.008072      0.000000
      6.08716      4.20164      2.96718        -0.011581     -0.007994     -0.004909
      2.35556      1.62591      2.16432         0.011581      0.007994      0.004909
      0.73523      4.54868      6.11009        -0.005571      0.008072      0.000000
 -----------------------------------------------------------------------------------
    total drift:                                0.000330      0.000474     -0.000293
```

Its 17 atoms have −355.6448 eV, or −20.92028 eV each, and its largest force is 0.024 eV/Å. Those leftover forces are taken off the slab's, and the work that they do is added back to its energy, so that only the face moves the atoms.

The slab's point 1:

```
       N       E                     dE             d eps       ncg     rms          rms(c)
DAV:   1    -0.702234145566E+03   -0.70223E+03   -0.15678E+01 10620   0.155E+01    0.128E+01
DAV:   2    -0.701323091643E+03    0.91105E+00   -0.96637E+00 12375   0.148E+01    0.757E+00
DAV:   3    -0.701284930774E+03    0.38161E-01   -0.91147E-01 11700   0.459E+00    0.610E+00
DAV:   4    -0.701282180861E+03    0.27499E-02   -0.12362E-01 11895   0.155E+00    0.637E+00
DAV:   5    -0.701314096675E+03   -0.31916E-01   -0.68730E-02 12375   0.134E+00    0.833E+00
DAV:   6    -0.701252869111E+03    0.61228E-01   -0.53423E-01 11640   0.335E+00    0.647E-01
DAV:   7    -0.701261978354E+03   -0.91092E-02   -0.63519E-02 11850   0.136E+00    0.654E-01
DAV:   8    -0.701263318124E+03   -0.13398E-02   -0.12046E-02 12480   0.517E-01    0.525E-01
DAV:   9    -0.701265408155E+03   -0.20900E-02   -0.44216E-03 10830   0.581E-01    0.384E-01
DAV:  10    -0.701267410956E+03   -0.20028E-02   -0.74411E-03 11250   0.684E-01    0.300E-01
DAV:  11    -0.701269139521E+03   -0.17286E-02   -0.18615E-03 12120   0.267E-01    0.248E-01
DAV:  12    -0.701271112474E+03   -0.19730E-02   -0.13979E-03  8595   0.174E-01    0.173E-01
DAV:  13    -0.701272774161E+03   -0.16617E-02   -0.14120E-03  9225   0.135E-01    0.129E-01
DAV:  14    -0.701274410461E+03   -0.16363E-02   -0.82958E-04  7350   0.105E-01    0.589E-02
DAV:  15    -0.701276968560E+03   -0.25581E-02   -0.25141E-03  8070   0.102E-01    0.710E-02
DAV:  16    -0.701277099835E+03   -0.13128E-03   -0.40705E-04  7185   0.934E-02    0.442E-02
DAV:  17    -0.701278024571E+03   -0.92474E-03   -0.63059E-04  8265   0.609E-02    0.384E-02
DAV:  18    -0.701278510464E+03   -0.48589E-03   -0.47045E-04  6990   0.572E-02    0.356E-02
DAV:  19    -0.701278635925E+03   -0.12546E-03   -0.11020E-04  6180   0.528E-02    0.259E-02
DAV:  20    -0.701278833804E+03   -0.19788E-03   -0.21321E-04  6825   0.366E-02    0.172E-02
DAV:  21    -0.701278908342E+03   -0.74539E-04   -0.29868E-05  5760   0.397E-02    0.205E-02
DAV:  22    -0.701278957879E+03   -0.49537E-04   -0.24405E-05  5775   0.297E-02    0.153E-02
DAV:  23    -0.701279049753E+03   -0.91874E-04   -0.40662E-05  5730   0.310E-02    0.147E-02
DAV:  24    -0.701279078527E+03   -0.28774E-04   -0.81064E-06  5100   0.213E-02    0.979E-03
DAV:  25    -0.701279158002E+03   -0.79475E-04   -0.34127E-05  5925   0.252E-02    0.514E-03
DAV:  26    -0.701279186327E+03   -0.28326E-04   -0.41982E-06  4875   0.195E-02    0.538E-03
DAV:  27    -0.701279207890E+03   -0.21563E-04   -0.31133E-06  4845   0.163E-02    0.330E-03
DAV:  28    -0.701279225611E+03   -0.17721E-04   -0.45811E-06  4815   0.185E-02    0.354E-03
DAV:  29    -0.701279231663E+03   -0.60517E-05   -0.26936E-06  4380   0.155E-02
   1 F= -.70127923E+03 E0= -.70120133E+03  d E =-.155802E+00

  FREE ENERGIE OF THE ION-ELECTRON SYSTEM (eV)
  ---------------------------------------------------
  free  energy   TOTEN  =      -701.27923166 eV

  energy  without entropy=     -701.12343003  energy(sigma->0) =     -701.20133085

 POSITION                                       TOTAL-FORCE (eV/Angst)
 -----------------------------------------------------------------------------------
      2.42972      1.67711     10.49699         0.027123      0.018722     -0.030008
     11.26203      7.77356     18.17749        -0.027123     -0.018722      0.030008
      8.68793      5.99680      8.09310        -0.111197     -0.076753     -0.235584
      5.23241      7.19729      8.71732         0.088624      0.090307      0.076792
      8.58504      2.34014      8.71732         0.115865      0.050841      0.076792
      3.21503      4.26163      8.95187        -0.222344      0.010453      0.118443
      5.12477      1.49487      8.95187        -0.069072     -0.211601      0.118443
     10.77667      7.43855     10.63331        -0.003585     -0.002475      0.162832
      6.22382      4.29596     10.87587         0.099223      0.068488      0.077063
      5.16582      7.41658     12.65078         0.084508      0.015186     -0.003758
      8.76647      2.20011     12.65078         0.044166      0.073631     -0.003758
      5.26481      1.39782     12.68867        -0.014604      0.013668     -0.043740
      3.17394      4.42699     12.68867         0.007601     -0.018501     -0.043740
      8.11947      5.60443     13.57069        -0.028985     -0.020007      0.027906
      5.57228      3.84624     15.10380         0.028985      0.020007     -0.027906
      1.92758      5.02368     15.98581        -0.007601      0.018501      0.043740
      5.38075      0.02087     15.98581         0.014604     -0.013668      0.043740
      8.52593      2.03408     16.02370        -0.084508     -0.015186      0.003758
      4.92529      7.25056     16.02370        -0.044166     -0.073631      0.003758
      7.46793      5.15471     17.79862        -0.099223     -0.068488     -0.077063
      2.91508      2.01212     18.04117         0.003585      0.002475     -0.162832
     10.47673      5.18904     19.72261         0.222344     -0.010453     -0.118443
      8.56698      7.95579     19.72261         0.069072      0.211601     -0.118443
      5.10672      7.11053     19.95716        -0.115865     -0.050841     -0.076792
      8.45934      2.25338     19.95716        -0.088624     -0.090307     -0.076792
      5.00383      3.45387     20.58138         0.111197      0.076753      0.235584
      6.13996      4.23808      7.73493        -0.089909     -0.062059      0.036253
      7.55927      7.14007     10.77984         0.061938     -0.071426     -0.033676
      9.35667      4.53607     10.77984        -0.044821      0.083241     -0.033676
     10.79829      7.45347     13.93581         0.036387      0.025116     -0.114144
      2.89347      1.99720     14.73867        -0.036387     -0.025116      0.114144
      4.33509      4.91460     17.89464         0.044821     -0.083241      0.033676
      6.13249      2.31059     17.89464        -0.061938      0.071426      0.033676
      7.55179      5.21259     20.93955         0.089909      0.062059     -0.036253
 -----------------------------------------------------------------------------------
    total drift:                               -0.000128     -0.000007     -0.000072
```

The slab's point 2, which is its lowest:

```
       N       E                     dE             d eps       ncg     rms          rms(c)
DAV:   1    -0.695779865010E+03   -0.69578E+03   -0.72771E+02  8355   0.115E+02    0.713E+00
DAV:   2    -0.701055732664E+03   -0.52759E+01   -0.48914E+01 10980   0.336E+01    0.232E+00
DAV:   3    -0.701345637740E+03   -0.28991E+00   -0.25665E+00 12480   0.118E+01    0.238E+00
DAV:   4    -0.701374783037E+03   -0.29145E-01   -0.27407E-01 12465   0.345E+00    0.214E+00
DAV:   5    -0.701380066966E+03   -0.52839E-02   -0.74971E-02 12480   0.190E+00    0.131E+00
DAV:   6    -0.701391851260E+03   -0.11784E-01   -0.60003E-02 11310   0.145E+00    0.502E-01
DAV:   7    -0.701392759369E+03   -0.90811E-03   -0.20015E-02 12270   0.769E-01    0.356E-01
DAV:   8    -0.701393300371E+03   -0.54100E-03   -0.56226E-03 12450   0.420E-01    0.256E-01
DAV:   9    -0.701393517731E+03   -0.21736E-03   -0.28815E-03 11295   0.288E-01    0.158E-01
DAV:  10    -0.701394051031E+03   -0.53330E-03   -0.13959E-03 10755   0.170E-01    0.891E-02
DAV:  11    -0.701394262094E+03   -0.21106E-03   -0.69836E-04 10365   0.125E-01    0.581E-02
DAV:  12    -0.701394387308E+03   -0.12521E-03   -0.31152E-04  8895   0.795E-02    0.400E-02
DAV:  13    -0.701394445696E+03   -0.58388E-04   -0.14055E-04  7275   0.683E-02    0.219E-02
DAV:  14    -0.701394523207E+03   -0.77511E-04   -0.86731E-05  6705   0.483E-02    0.103E-02
DAV:  15    -0.701394560252E+03   -0.37045E-04   -0.34632E-05  5640   0.474E-02    0.710E-03
DAV:  16    -0.701394592502E+03   -0.32249E-04   -0.20098E-05  5370   0.296E-02    0.387E-03
DAV:  17    -0.701394614316E+03   -0.21814E-04   -0.96832E-06  4965   0.343E-02    0.273E-03
DAV:  18    -0.701394646223E+03   -0.31907E-04   -0.16566E-05  5280   0.222E-02    0.165E-03
DAV:  19    -0.701394654543E+03   -0.83202E-05   -0.54929E-06  4875   0.297E-02
   1 F= -.70139465E+03 E0= -.70131990E+03  d E =-.149512E+00

  FREE ENERGIE OF THE ION-ELECTRON SYSTEM (eV)
  ---------------------------------------------------
  free  energy   TOTEN  =      -701.39465454 eV

  energy  without entropy=     -701.24514235  energy(sigma->0) =     -701.31989845

 POSITION                                       TOTAL-FORCE (eV/Angst)
 -----------------------------------------------------------------------------------
      2.44786      1.68962     10.52517        -0.007083     -0.004889     -0.002377
     11.24390      7.76105     18.14931         0.007083      0.004889      0.002377
      8.57427      5.91835      8.02239         0.005861      0.004046      0.042821
      5.23137      7.20419      8.77519        -0.005225      0.024097      0.007364
      8.59112      2.33672      8.77519         0.020678     -0.013431      0.007364
      3.14057      4.24830      8.98752         0.006778     -0.010245      0.002397
      5.08590      1.42999      8.98752        -0.007176      0.009970      0.002397
     10.76395      7.42977     10.68105        -0.044073     -0.030421      0.029926
      6.20691      4.28429     10.90505        -0.010084     -0.006960     -0.005315
      5.16582      7.41658     12.65078         0.102501      0.021330      0.033677
      8.76647      2.20011     12.65078         0.056292      0.088276      0.033677
      5.26481      1.39782     12.68867        -0.049765     -0.056334     -0.020907
      3.17394      4.42699     12.68867        -0.070320     -0.026554     -0.020907
      8.11947      5.60443     13.57069        -0.038407     -0.026510      0.161384
      5.57228      3.84624     15.10380         0.038407      0.026510     -0.161384
      1.92758      5.02368     15.98581         0.070320      0.026554      0.020907
      5.38075      0.02087     15.98581         0.049765      0.056334      0.020907
      8.52593      2.03408     16.02370        -0.102501     -0.021330     -0.033677
      4.92529      7.25056     16.02370        -0.056292     -0.088276     -0.033677
      7.48484      5.16638     17.76943         0.010084      0.006960      0.005315
      2.92780      2.02090     17.99343         0.044073      0.030421     -0.029926
     10.55118      5.20237     19.68696        -0.006778      0.010245     -0.002397
      8.60586      8.02068     19.68696         0.007176     -0.009970     -0.002397
      5.10064      7.11395     19.89929        -0.020678      0.013431     -0.007364
      8.46038      2.24648     19.89929         0.005225     -0.024097     -0.007364
      5.11748      3.53231     20.65209        -0.005861     -0.004046     -0.042821
      6.05118      4.17680      7.78295        -0.003397     -0.002345     -0.020231
      7.57540      7.09549     10.79208        -0.003582     -0.007538     -0.018995
      9.32071      4.56697     10.79208        -0.008319     -0.000676     -0.018995
     10.79829      7.45347     13.93581         0.042103      0.029062     -0.080156
      2.89347      1.99720     14.73867        -0.042103     -0.029062      0.080156
      4.37105      4.88370     17.88240         0.008319      0.000676      0.018995
      6.11635      2.35517     17.88240         0.003582      0.007538      0.018995
      7.64057      5.27387     20.89153         0.003397      0.002345      0.020231
 -----------------------------------------------------------------------------------
    total drift:                               -0.000135     -0.000013      0.000042
```

For each point the relaxation's driver returned the following. Its force is the largest on a free atom, after the crystal's are taken off.

| Point | Energy (eV) | Work added back (eV) | Largest force (eV/Å) | Surface energy (J/m²) | Expected further fall (J/m²) | Electronic cycles |
| --- | --- | --- | --- | --- | --- | --- |
| 1 | −701.2013 | −0.0142 | 0.259 | 1.1697 | 0.0131 | 29 |
| 2 | −701.3199 | −0.0080 | 0.058 | 1.1566 | 0.0003 | 19 |

At the lowest point, γ = (E_slab + W − N e_crystal)/2A = (−701.3199 + (−0.0080) − 34 × (−20.92028))/(2 × 69.00) = 0.07219 eV/Å², or 1.157 J/m². PET-MAD gave 1.178. The largest force on a held atom is 0.17 eV/Å. The relaxation ends here, since a further step is expected to gain under 0.004 J/m².

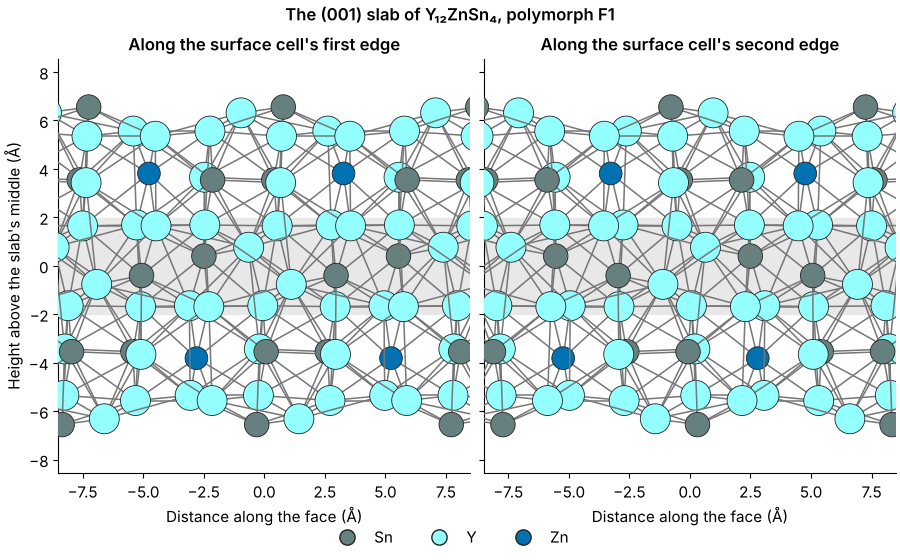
The (001) slab at its lowest point in DFT, seen edge on from two directions, with vacuum above and below. The grey band spans the atoms that were held where the crystal has them.

To test the thickness, the same cut is relaxed in PET-MAD with more repeats and a deeper skin of free atoms, in the cut's own symmetry. It returned:

| Atoms | Thickness (Å) | Energy (eV) | Crystal's energy per atom (eV) | γ (J/m²) |
| --- | --- | --- | --- | --- |
| 34 | 13.37 | −171.6228 | −5.346093 | 1.1778 |
| 51 | 20.46 | −262.5137 | −5.346093 | 1.1770 |
| 68 | 27.55 | −353.4124 | −5.346093 | 1.1752 |

To test the mesh, the first point is run again on 8×8×1, with the crystal on 8×8×10. The crystal's energy and then the slab's:

```
  FREE ENERGIE OF THE ION-ELECTRON SYSTEM (eV)
  ---------------------------------------------------
  free  energy   TOTEN  =      -355.68088680 eV

  energy  without entropy=     -355.60874202  energy(sigma->0) =     -355.64481441

  FREE ENERGIE OF THE ION-ELECTRON SYSTEM (eV)
  ---------------------------------------------------
  free  energy   TOTEN  =      -701.28027481 eV

  energy  without entropy=     -701.12633030  energy(sigma->0) =     -701.20330256
```

With −0.0146 eV of work added back, they give 1.1694 J/m² against 1.1697, a change of −0.0003.

Once relaxed it has Sn and Y outermost. The atom that moved most is Zn 2, by 0.34 Å. The atoms are numbered in the order of VASP's output. In the table x and y lie in the face and z is the height above the slab's middle, all in Å. The move is from the atom's place in the crystal, and a positive outward move is away from the middle. Neighbours are counted out to the bonds' cutoffs.

| Atom | x | y | z | Move | Outward | Neighbours in the crystal, as cut and relaxed |
| --- | --- | --- | --- | --- | --- | --- |
| Zn 1 | 2.448 | 1.690 | −3.812 | 0.343 | +0.268 | 8, 8, 8 |
| Zn 2 | 11.244 | 7.761 | 3.812 | 0.343 | +0.268 | 8, 8, 8 |
| Y 3 | 8.574 | 5.918 | −6.315 | 0.233 | −0.007 | 15, 9, 9 |
| Y 4 | 5.231 | 7.204 | −5.562 | 0.166 | +0.122 | 13, 10, 10 |
| Y 5 | 8.591 | 2.337 | −5.562 | 0.166 | +0.122 | 13, 10, 10 |
| Y 6 | 3.141 | 4.248 | −5.350 | 0.055 | −0.052 | 13, 10, 10 |
| Y 7 | 5.086 | 1.430 | −5.350 | 0.055 | −0.052 | 13, 10, 10 |
| Y 8 | 10.764 | 7.430 | −3.656 | 0.075 | +0.013 | 14, 13, 13 |
| Y 9 | 6.207 | 4.284 | −3.432 | 0.033 | −0.013 | 14, 14, 14 |
| Y 10 | 5.166 | 7.417 | −1.686 | held |  | 13, 13, 13 |
| Y 11 | 8.766 | 2.200 | −1.686 | held |  | 13, 13, 13 |
| Y 12 | 5.265 | 1.398 | −1.649 | held |  | 13, 13, 13 |
| Y 13 | 3.174 | 4.427 | −1.649 | held |  | 13, 13, 13 |
| Y 14 | 8.119 | 5.604 | −0.767 | held |  | 15, 15, 15 |
| Y 15 | 5.572 | 3.846 | 0.767 | held |  | 15, 15, 15 |
| Y 16 | 1.928 | 5.024 | 1.649 | held |  | 13, 13, 13 |
| Y 17 | 5.381 | 0.021 | 1.649 | held |  | 13, 13, 13 |
| Y 18 | 8.526 | 2.034 | 1.686 | held |  | 13, 13, 13 |
| Y 19 | 4.925 | 7.251 | 1.686 | held |  | 13, 13, 13 |
| Y 20 | 7.485 | 5.166 | 3.432 | 0.033 | −0.013 | 14, 14, 14 |
| Y 21 | 2.928 | 2.021 | 3.656 | 0.075 | +0.013 | 14, 13, 13 |
| Y 22 | 10.551 | 5.202 | 5.350 | 0.055 | −0.052 | 13, 10, 10 |
| Y 23 | 8.606 | 8.021 | 5.350 | 0.055 | −0.052 | 13, 10, 10 |
| Y 24 | 5.101 | 7.114 | 5.562 | 0.166 | +0.122 | 13, 10, 10 |
| Y 25 | 8.460 | 2.246 | 5.562 | 0.166 | +0.122 | 13, 10, 10 |
| Y 26 | 5.117 | 3.532 | 6.315 | 0.233 | −0.007 | 15, 9, 9 |
| Sn 27 | 6.051 | 4.177 | −6.554 | 0.140 | −0.133 | 10, 6, 6 |
| Sn 28 | 7.575 | 7.095 | −3.545 | 0.019 | +0.001 | 8, 8, 8 |
| Sn 29 | 9.321 | 4.567 | −3.545 | 0.019 | +0.001 | 8, 8, 8 |
| Sn 30 | 10.798 | 7.453 | −0.401 | held |  | 10, 10, 10 |
| Sn 31 | 2.893 | 1.997 | 0.401 | held |  | 10, 10, 10 |
| Sn 32 | 4.371 | 4.884 | 3.545 | 0.019 | +0.001 | 8, 8, 8 |
| Sn 33 | 6.116 | 2.355 | 3.545 | 0.019 | +0.001 | 8, 8, 8 |
| Sn 34 | 7.641 | 5.274 | 6.554 | 0.140 | −0.133 | 10, 6, 6 |

These are the cut slab's bonds that have an atom within 2 Å of the outermost ones, with the same pairs of atoms after relaxing.

| Bond | Count | Mean and range as cut (Å) | Relaxed (Å) |
| --- | --- | --- | --- |
| Sn–Y | 24 | 3.207 (3.05 to 3.41) | 3.139 (3.03 to 3.29) |
| Y–Y | 48 | 3.702 (3.42 to 4.26) | 3.709 (3.42 to 4.07) |
| Y–Zn | 8 | 3.187 (3.10 to 3.28) | 3.071 (3.06 to 3.08) |

The surface stress f is the face's pull on the crystal along it. VASP printed these stresses for the slab's lowest point and then for the crystal, where a negative one is tension. x and y are those of the coordinates above, in which the surface cell's edges are (8.590, 0.000) and (3.046, 8.032) Å.

```
  Direction    XX          YY          ZZ          XY          YZ          ZX
  in kB      -4.77288    -4.93201    -0.77883     0.20979     0.14090     0.20416

  Direction    XX          YY          ZZ          XY          YZ          ZX
  in kB      -0.03750     0.10351    -0.81328    -0.18591    -0.05163    -0.07487
```

With the slab's cell of 1978.4 Å³, and the 978.2 Å³ that its atoms fill in the crystal, f = −0.01 (σ_slab V_slab − σ_crystal V_crystal)/2A in N/m. So f_xx = −0.01 × (−4.773 × 1978.4 − (−0.037) × 978.2)/(2 × 69.00) = 0.68 N/m, and likewise f_yy = 0.71 and f_xy = −0.04. Its principal values are 0.65 and 0.74 N/m. A positive value means that the face would shrink, and each is the mean of the slab's two sides.

At point 1, one step from the lowest, the slab's stress was:

```
  Direction    XX          YY          ZZ          XY          YZ          ZX
  in kB      -6.38951    -6.26232    -2.28699    -0.16768     1.14198     1.65450
```

That step changes a principal value by at most 0.25 N/m.

At the starting geometry the slab's stress and the crystal's on the finer mesh were:

```
  Direction    XX          YY          ZZ          XY          YZ          ZX
  in kB      -6.37789    -6.23908    -2.28190    -0.18301     1.14593     1.66023

  Direction    XX          YY          ZZ          XY          YZ          ZX
  in kB      -0.02897     0.11057    -0.81145    -0.18397    -0.05829    -0.08452
```

There f_xx, f_yy and f_xy are 0.91, 0.91 and 0.01 N/m on the usual mesh, and 0.91, 0.90 and 0.01 on the finer. The largest change of a principal value is 0.00 N/m.

The error bar of this face's principal stresses, in N/m, is 0.246 for the last step and 0.004 for the mesh, which combine as √(0.246² + 0.004²) = 0.246. It leaves out the thickness and the held atoms.

By Tersoff and Hamann's rule, an STM's current follows the density of the states between the Fermi level and the bias, at the tip. The tip is set to follow the density that those states have on average 2.5 Å above the outermost atom, or 8 times their largest near 5 Å if that is more. From VASP's partial densities the program returned:

| States | Window on the slab's zero (eV) | Levels in it | Density followed (e/Å³) | Lowest and highest tip (Å) | Corrugation (Å) |
| --- | --- | --- | --- | --- | --- |
| filled | −0.20 to 0.30 | 105 | 3.06e−04 | 2.04 and 2.89 | 0.85 |
| empty | 0.30 to 0.80 | 104 | 6.30e−04 | 1.88 and 2.94 | 1.06 |

The tip is kept between −2.0 and 5 Å. An image that rests on few levels depends on the k-mesh.

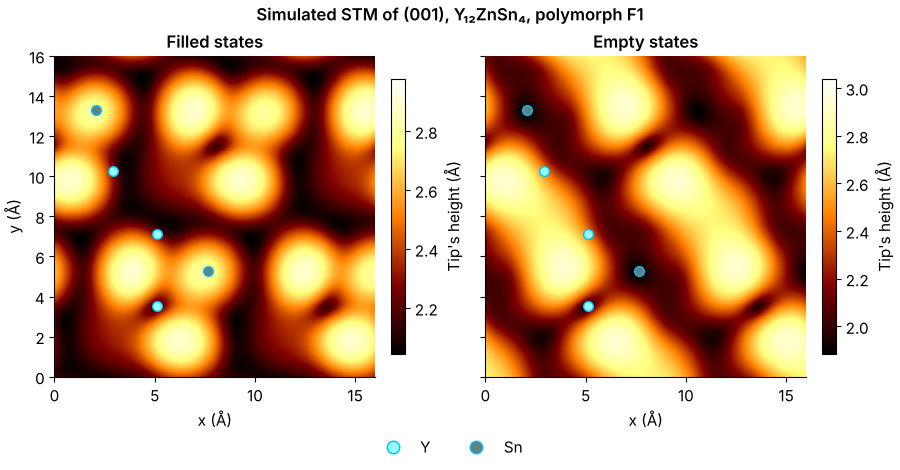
The (001) slab's upper side in a simulated constant-current STM, from its filled and empty states within 0.5 eV of the Fermi level. Heights are from the outermost atom, and the atoms within 1.2 Å of that are marked in the left half.

#### The (110) face

The slab has 34 atoms in 2 repeats of the crystal, and as cut is 14.1 Å thick between its outermost atoms, with 15.3 Å of vacuum. Its surface cell is 8.081 by 8.590 Å at 66.7°, with an area of 63.77 Å², and its k-mesh is 7×6×1. The cut breaks 6 Sn–Y bonds and 16 Y–Y bonds in each surface cell. A symmetry turns one side into the other, so the slab has no dipole. The 14 atoms nearest the middle are held.

The crystal itself is calculated first, in a cell with the same surface vectors and a 7×6×7 mesh, so that errors of the mesh cancel. VASP printed:

```
  FREE ENERGIE OF THE ION-ELECTRON SYSTEM (eV)
  ---------------------------------------------------
  free  energy   TOTEN  =      -355.68104686 eV

  energy  without entropy=     -355.60893322  energy(sigma->0) =     -355.64499004

 POSITION                                       TOTAL-FORCE (eV/Angst)
 -----------------------------------------------------------------------------------
      4.68657      1.16202      3.83484        -0.000000     -0.000000      0.000000
      3.95424      4.35134      3.66697         0.008440     -0.003002      0.005041
      5.41890      0.24885      6.89525        -0.008440      0.005605     -0.001733
      2.19536     -0.43147      2.91212        -0.007446      0.003165     -0.003074
      7.17779      2.75550      4.75756         0.007446     -0.003165      0.003074
      2.62518      5.25784      0.61181         0.014757     -0.004316      0.003396
      2.19536      1.68414      5.60062        -0.007446      0.003732     -0.002353
      3.95424      2.07519      0.77443         0.008440     -0.005605      0.001733
      8.81370      5.86366      4.00271        -0.008440      0.003002     -0.005041
      6.09258      6.03554      6.20929        -0.006967     -0.018985      0.014939
      7.17779      0.63989      2.06906         0.007446     -0.003732      0.002353
      2.06140      4.95717      7.05787        -0.014757      0.004316     -0.003396
      6.67536      4.17946      1.46039         0.006967      0.018985     -0.014939
      4.68657      3.21872      6.44850        -0.000000      0.006139      0.007801
     -0.09064     -0.55226      5.18381         0.001477      0.011030     -0.008680
      1.38242      2.87629      2.48587        -0.001477     -0.011030      0.008680
      8.08137      6.99628      1.22118        -0.000000     -0.006139     -0.007801
 -----------------------------------------------------------------------------------
    total drift:                               -0.000408      0.000202      0.000255
```

Its 17 atoms have −355.6450 eV, or −20.92029 eV each, and its largest force is 0.025 eV/Å. Those leftover forces are taken off the slab's, and the work that they do is added back to its energy, so that only the face moves the atoms.

The slab's point 1:

```
       N       E                     dE             d eps       ncg     rms          rms(c)
DAV:   1    -0.702343903709E+03   -0.70234E+03   -0.13626E+01 18120   0.144E+01    0.897E+00
DAV:   2    -0.701827848902E+03    0.51605E+00   -0.51284E+00 21120   0.110E+01    0.740E+00
DAV:   3    -0.701785636532E+03    0.42212E-01   -0.75990E-01 19650   0.419E+00    0.631E+00
DAV:   4    -0.701765814536E+03    0.19822E-01   -0.15701E-01 21015   0.189E+00    0.600E+00
DAV:   5    -0.701759759909E+03    0.60546E-02   -0.18081E-01 20760   0.205E+00    0.286E+00
DAV:   6    -0.701760647996E+03   -0.88809E-03   -0.99892E-02 20310   0.125E+00    0.866E-01
DAV:   7    -0.701765932689E+03   -0.52847E-02   -0.18577E-02 21015   0.819E-01    0.321E-01
DAV:   8    -0.701768729117E+03   -0.27964E-02   -0.64545E-03 18780   0.521E-01    0.163E-01
DAV:   9    -0.701769645623E+03   -0.91651E-03   -0.23883E-03 19890   0.225E-01    0.117E-01
DAV:  10    -0.701770776259E+03   -0.11306E-02   -0.14462E-03 13770   0.160E-01    0.848E-02
DAV:  11    -0.701772935550E+03   -0.21593E-02   -0.21240E-03 13890   0.143E-01    0.560E-02
DAV:  12    -0.701774280665E+03   -0.13451E-02   -0.13572E-03 12900   0.995E-02    0.388E-02
DAV:  13    -0.701776159779E+03   -0.18791E-02   -0.23193E-03 13350   0.100E-01    0.342E-02
DAV:  14    -0.701776666145E+03   -0.50637E-03   -0.56691E-04 12825   0.844E-02    0.230E-02
DAV:  15    -0.701777476573E+03   -0.81043E-03   -0.11265E-03 12255   0.669E-02    0.246E-02
DAV:  16    -0.701777690637E+03   -0.21406E-03   -0.26857E-04 11880   0.647E-02    0.158E-02
DAV:  17    -0.701777909813E+03   -0.21918E-03   -0.28452E-04 11730   0.488E-02    0.109E-02
DAV:  18    -0.701778040930E+03   -0.13112E-03   -0.82336E-05 10290   0.458E-02    0.125E-02
DAV:  19    -0.701778120633E+03   -0.79704E-04   -0.10702E-04 10770   0.376E-02    0.799E-03
DAV:  20    -0.701778274617E+03   -0.15398E-03   -0.64814E-05 10050   0.360E-02    0.560E-03
DAV:  21    -0.701778315507E+03   -0.40890E-04   -0.12147E-05  8280   0.286E-02    0.386E-03
DAV:  22    -0.701778410786E+03   -0.95278E-04   -0.48328E-05 10485   0.315E-02    0.381E-03
DAV:  23    -0.701778445463E+03   -0.34678E-04   -0.69492E-06  8250   0.260E-02    0.276E-03
DAV:  24    -0.701778463719E+03   -0.18256E-04   -0.38953E-06  8070   0.225E-02    0.150E-03
DAV:  25    -0.701778483802E+03   -0.20082E-04   -0.50589E-06  8250   0.228E-02    0.145E-03
DAV:  26    -0.701778501573E+03   -0.17772E-04   -0.13765E-05  9030   0.212E-02    0.120E-03
DAV:  27    -0.701778503108E+03   -0.15344E-05   -0.24617E-06  7365   0.221E-02
   1 F= -.70177850E+03 E0= -.70169895E+03  d E =-.159109E+00

  FREE ENERGIE OF THE ION-ELECTRON SYSTEM (eV)
  ---------------------------------------------------
  free  energy   TOTEN  =      -701.77850311 eV

  energy  without entropy=     -701.61939369  energy(sigma->0) =     -701.69894840

 POSITION                                       TOTAL-FORCE (eV/Angst)
 -----------------------------------------------------------------------------------
      4.66314      1.18742     10.99267        -0.039882      0.016468      0.091454
      4.71001      7.17193     18.42307         0.039882     -0.016468     -0.091454
      2.64325      5.37152      7.84045         0.211015     -0.094288      0.037957
      3.96578      2.04781      8.15979         0.112422      0.000224      0.053377
      6.72871      4.36172      8.48725        -0.222931     -0.179956     -0.054893
      7.12043      0.69399      9.23301         0.005075     -0.005024     -0.083524
      5.62366      7.46816      9.90429        -0.008420      0.005102     -0.043066
      3.99274      4.42501     10.73058        -0.095628      0.019570      0.048227
      8.78459      5.92828     10.95749        -0.002416     -0.071330      0.122682
      7.17779      2.75550     11.79575        -0.050416      0.179025      0.153715
      2.19536      1.68414     12.63881        -0.047505     -0.050252      0.007965
      6.09258      6.03554     13.24748        -0.006535      0.039011     -0.091867
      5.41890      0.24885     13.93344         0.099636     -0.057886      0.079476
     10.14277      4.95717     14.09606        -0.059734      0.028556     -0.157855
      7.31175      3.40219     15.31968         0.059734     -0.028556      0.157855
      0.55945      0.21954     15.48230        -0.099636      0.057886     -0.079476
      3.28057      2.32382     16.16826         0.006535     -0.039011      0.091867
      7.17779      6.67522     16.77693         0.047505      0.050252     -0.007965
     10.27673      5.60386     17.61999         0.050416     -0.179025     -0.153715
      8.66992      2.43108     18.45825         0.002416      0.071330     -0.122682
      5.38041      3.93435     18.68516         0.095628     -0.019570     -0.048227
      3.74949      0.89120     19.51145         0.008420     -0.005102      0.043066
     10.33408      7.66537     20.18273        -0.005075      0.005024      0.083524
      2.64443      3.99763     20.92849         0.222931      0.179956      0.054893
      5.40737      6.31154     21.25595        -0.112422     -0.000224     -0.053377
      6.72989      2.98784     21.57529        -0.211015      0.094288     -0.037957
      8.14899      7.00087      7.96604         0.017924      0.035162     -0.238832
      1.35563      2.94237      9.57419        -0.064434      0.050728     -0.067527
      3.30415      7.33871     12.22200         0.143101      0.047799      0.093140
      4.68657      3.21872     13.48669         0.009631     -0.044692     -0.073540
      4.68657      5.14063     15.92905        -0.009631      0.044692      0.073540
      6.06899      1.02064     17.19374        -0.143101     -0.047799     -0.093140
      8.01752      5.41699     19.84155         0.064434     -0.050728      0.067527
      1.22416      1.35849     21.44970        -0.017924     -0.035162      0.238832
 -----------------------------------------------------------------------------------
    total drift:                               -0.000210     -0.000069      0.000101
```

The slab's point 2, which is its lowest:

```
       N       E                     dE             d eps       ncg     rms          rms(c)
DAV:   1    -0.693452334874E+03   -0.69345E+03   -0.10418E+03 15240   0.160E+02    0.919E+00
DAV:   2    -0.701286336081E+03   -0.78340E+01   -0.74803E+01 19350   0.294E+01    0.368E+00
DAV:   3    -0.701812991858E+03   -0.52666E+00   -0.51630E+00 21120   0.142E+01    0.253E+00
DAV:   4    -0.701866090753E+03   -0.53099E-01   -0.52632E-01 21105   0.408E+00    0.204E+00
DAV:   5    -0.701872955455E+03   -0.68647E-02   -0.88591E-02 21000   0.201E+00    0.132E+00
DAV:   6    -0.701881379570E+03   -0.84241E-02   -0.48495E-02 19845   0.122E+00    0.330E-01
DAV:   7    -0.701883836760E+03   -0.24572E-02   -0.14134E-02 21120   0.584E-01    0.234E-01
DAV:   8    -0.701884710736E+03   -0.87398E-03   -0.43339E-03 21120   0.395E-01    0.148E-01
DAV:   9    -0.701885304609E+03   -0.59387E-03   -0.18022E-03 19545   0.193E-01    0.967E-02
DAV:  10    -0.701885654768E+03   -0.35016E-03   -0.78760E-04 15405   0.156E-01    0.621E-02
DAV:  11    -0.701885894524E+03   -0.23976E-03   -0.54533E-04 15285   0.101E-01    0.328E-02
DAV:  12    -0.701885968894E+03   -0.74369E-04   -0.18995E-04 11865   0.738E-02    0.284E-02
DAV:  13    -0.701886053098E+03   -0.84205E-04   -0.10332E-04 10620   0.576E-02    0.167E-02
DAV:  14    -0.701886131740E+03   -0.78641E-04   -0.85910E-05 11640   0.533E-02    0.814E-03
DAV:  15    -0.701886153454E+03   -0.21715E-04   -0.26991E-05  9270   0.427E-02    0.649E-03
DAV:  16    -0.701886195539E+03   -0.42085E-04   -0.30738E-05  9900   0.344E-02    0.302E-03
DAV:  17    -0.701886204863E+03   -0.93244E-05   -0.85680E-06  8250   0.352E-02
   1 F= -.70188620E+03 E0= -.70181165E+03  d E =-.149118E+00

  FREE ENERGIE OF THE ION-ELECTRON SYSTEM (eV)
  ---------------------------------------------------
  free  energy   TOTEN  =      -701.88620486 eV

  energy  without entropy=     -701.73708699  energy(sigma->0) =     -701.81164593

 POSITION                                       TOTAL-FORCE (eV/Angst)
 -----------------------------------------------------------------------------------
      4.65834      1.16095     11.04173        -0.013824      0.011509      0.006985
      4.71481      7.19841     18.37400         0.013824     -0.011509     -0.006985
      2.71406      5.30037      7.82304        -0.002658      0.006711      0.016963
      3.99318      1.97916      8.22345         0.007375     -0.023611      0.001582
      6.65208      4.29040      8.47590         0.002856      0.022346     -0.033513
      7.10246      0.63067      9.20110         0.008681     -0.007503     -0.006056
      5.64076      7.43405      9.87312         0.023823      0.013123      0.012217
      3.93683      4.42701     10.75468        -0.016379      0.000541     -0.006665
      8.77142      5.90476     10.94706        -0.019505      0.012506     -0.017336
      7.17779      2.75550     11.79575        -0.086353      0.111456      0.012884
      2.19536      1.68414     12.63881        -0.094775     -0.093498     -0.035075
      6.09258      6.03554     13.24748        -0.008076      0.044863     -0.119156
      5.41890      0.24885     13.93344         0.118913     -0.085912      0.142843
     10.14277      4.95717     14.09606        -0.065445      0.036008     -0.173056
      7.31175      3.40219     15.31968         0.065445     -0.036008      0.173056
      0.55945      0.21954     15.48230        -0.118913      0.085912     -0.142843
      3.28057      2.32382     16.16826         0.008076     -0.044863      0.119156
      7.17779      6.67522     16.77693         0.094775      0.093498      0.035075
     10.27673      5.60386     17.61999         0.086353     -0.111456     -0.012884
      8.68309      2.45460     18.46868         0.019505     -0.012506      0.017336
      5.43632      3.93235     18.66106         0.016379     -0.000541      0.006665
      3.73239      0.92531     19.54262        -0.023823     -0.013123     -0.012217
     10.35205      7.72869     20.21464        -0.008681      0.007503      0.006056
      2.72107      4.06895     20.93984        -0.002856     -0.022346      0.033513
      5.37997      6.38020     21.19229        -0.007375      0.023611     -0.001582
      6.65908      3.05898     21.59270         0.002658     -0.006711     -0.016963
      8.15890      6.91422      7.83410         0.023170     -0.044969      0.054021
      1.32253      2.92046      9.53321         0.005737     -0.049995     -0.030908
      3.30415      7.33871     12.22200         0.124817      0.045645      0.057618
      4.68657      3.21872     13.48669         0.008438     -0.064262     -0.051421
      4.68657      5.14063     15.92905        -0.008438      0.064262      0.051421
      6.06899      1.02064     17.19374        -0.124817     -0.045645     -0.057618
      8.05062      5.43889     19.88253        -0.005737      0.049995      0.030908
      1.21425      1.44514     21.58164        -0.023170      0.044969     -0.054021
 -----------------------------------------------------------------------------------
    total drift:                                0.000106      0.000241      0.000044
```

For each point the relaxation's driver returned the following. Its force is the largest on a free atom, after the crystal's are taken off.

| Point | Energy (eV) | Work added back (eV) | Largest force (eV/Å) | Surface energy (J/m²) | Expected further fall (J/m²) | Electronic cycles |
| --- | --- | --- | --- | --- | --- | --- |
| 1 | −701.6989 | 0.0142 | 0.303 | 1.2066 | 0.0130 | 27 |
| 2 | −701.8116 | 0.0150 | 0.073 | 1.1926 | 0.0006 | 17 |

At the lowest point, γ = (E_slab + W − N e_crystal)/2A = (−701.8116 + (0.0150) − 34 × (−20.92029))/(2 × 63.77) = 0.07443 eV/Å², or 1.193 J/m². PET-MAD gave 1.234. The largest force on a held atom is 0.20 eV/Å. The relaxation ends here, since a further step is expected to gain under 0.004 J/m².

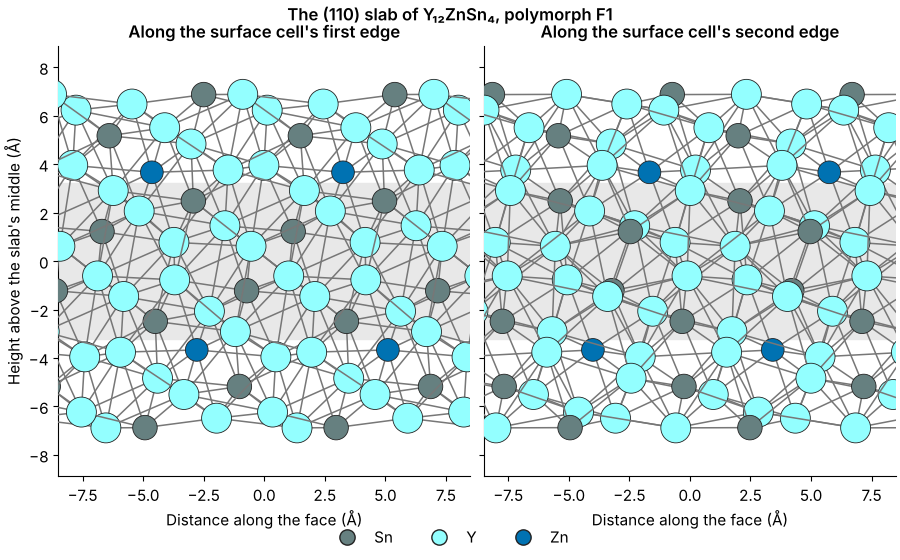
The (110) slab at its lowest point in DFT, seen edge on from two directions, with vacuum above and below. The grey band spans the atoms that were held where the crystal has them.

To test the thickness, the same cut is relaxed in PET-MAD with more repeats and a deeper skin of free atoms, in the cut's own symmetry. It returned:

| Atoms | Thickness (Å) | Energy (eV) | Crystal's energy per atom (eV) | γ (J/m²) |
| --- | --- | --- | --- | --- |
| 34 | 14.12 | −171.9460 | −5.346248 | 1.2344 |
| 51 | 21.79 | −262.8592 | −5.346248 | 1.2310 |
| 68 | 29.46 | −353.7720 | −5.346248 | 1.2277 |

Once relaxed it has Y and Sn outermost. The atom that moved most is Sn 34, by 0.44 Å. The atoms are numbered in the order of VASP's output. In the table x and y lie in the face and z is the height above the slab's middle, all in Å. The move is from the atom's place in the crystal, and a positive outward move is away from the middle. Neighbours are counted out to the bonds' cutoffs.

| Atom | x | y | z | Move | Outward | Neighbours in the crystal, as cut and relaxed |
| --- | --- | --- | --- | --- | --- | --- |
| Zn 1 | 4.658 | 1.161 | −3.666 | 0.171 | −0.169 | 8, 8, 8 |
| Zn 2 | 4.715 | 7.198 | 3.666 | 0.171 | −0.169 | 8, 8, 8 |
| Y 3 | 2.714 | 5.300 | −6.885 | 0.199 | −0.173 | 15, 9, 9 |
| Y 4 | 3.993 | 1.979 | −6.484 | 0.424 | −0.411 | 13, 8, 8 |
| Y 5 | 6.652 | 4.290 | −6.232 | 0.116 | +0.023 | 14, 10, 10 |
| Y 6 | 7.102 | 0.631 | −5.507 | 0.121 | −0.094 | 13, 10, 10 |
| Y 7 | 5.641 | 7.434 | −4.835 | 0.096 | +0.077 | 13, 12, 12 |
| Y 8 | 3.937 | 4.427 | −3.953 | 0.092 | −0.050 | 13, 13, 13 |
| Y 9 | 8.771 | 5.905 | −3.761 | 0.111 | +0.094 | 13, 13, 13 |
| Y 10 | 7.178 | 2.756 | −2.912 | held |  | 13, 13, 13 |
| Y 11 | 2.195 | 1.684 | −2.069 | held |  | 13, 13, 13 |
| Y 12 | 6.093 | 6.036 | −1.460 | held |  | 14, 14, 14 |
| Y 13 | 5.419 | 0.249 | −0.774 | held |  | 13, 13, 13 |
| Y 14 | 10.143 | 4.957 | −0.612 | held |  | 15, 15, 15 |
| Y 15 | 7.312 | 3.402 | 0.612 | held |  | 15, 15, 15 |
| Y 16 | 0.559 | 0.220 | 0.774 | held |  | 13, 13, 13 |
| Y 17 | 3.281 | 2.324 | 1.460 | held |  | 14, 14, 14 |
| Y 18 | 7.178 | 6.675 | 2.069 | held |  | 13, 13, 13 |
| Y 19 | 10.277 | 5.604 | 2.912 | held |  | 13, 13, 13 |
| Y 20 | 8.683 | 2.455 | 3.761 | 0.111 | +0.094 | 13, 13, 13 |
| Y 21 | 5.436 | 3.932 | 3.953 | 0.092 | −0.050 | 13, 13, 13 |
| Y 22 | 3.732 | 0.925 | 4.835 | 0.096 | +0.077 | 13, 12, 12 |
| Y 23 | 10.352 | 7.729 | 5.507 | 0.121 | −0.094 | 13, 10, 10 |
| Y 24 | 2.721 | 4.069 | 6.232 | 0.116 | +0.023 | 14, 10, 10 |
| Y 25 | 5.380 | 6.380 | 6.484 | 0.424 | −0.411 | 13, 8, 8 |
| Y 26 | 6.659 | 3.059 | 6.885 | 0.199 | −0.173 | 15, 9, 9 |
| Sn 27 | 8.159 | 6.914 | −6.874 | 0.440 | +0.425 | 8, 6, 6 |
| Sn 28 | 1.323 | 2.920 | −5.175 | 0.075 | −0.009 | 10, 9, 9 |
| Sn 29 | 3.304 | 7.339 | −2.486 | held |  | 10, 10, 10 |
| Sn 30 | 4.687 | 3.219 | −1.221 | held |  | 8, 8, 8 |
| Sn 31 | 4.687 | 5.141 | 1.221 | held |  | 8, 8, 8 |
| Sn 32 | 6.069 | 1.021 | 2.486 | held |  | 10, 10, 10 |
| Sn 33 | 8.051 | 5.439 | 5.175 | 0.075 | −0.009 | 10, 9, 9 |
| Sn 34 | 1.214 | 1.445 | 6.874 | 0.440 | +0.425 | 8, 6, 6 |

These are the cut slab's bonds that have an atom within 2 Å of the outermost ones, with the same pairs of atoms after relaxing.

| Bond | Count | Mean and range as cut (Å) | Relaxed (Å) |
| --- | --- | --- | --- |
| Sn–Y | 32 | 3.231 (3.05 to 3.43) | 3.252 (3.08 to 3.52) |
| Y–Y | 38 | 3.724 (3.39 to 4.35) | 3.652 (3.29 to 4.31) |
| Y–Zn | 4 | 3.187 (3.10 to 3.28) | 3.057 (3.01 to 3.11) |

The surface stress f is the face's pull on the crystal along it. VASP printed these stresses for the slab's lowest point and then for the crystal, where a negative one is tension. x and y are those of the coordinates above, in which the surface cell's edges are (8.081, 0.000) and (3.395, 7.891) Å.

```
  Direction    XX          YY          ZZ          XY          YZ          ZX
  in kB      -7.13485    -5.22044    -0.17842    -1.45936     0.42812    -0.15340

  Direction    XX          YY          ZZ          XY          YZ          ZX
  in kB      -0.57733    -0.13905     0.01007     0.25380     0.30816    -0.19967
```

With the slab's cell of 1875.8 Å³, and the 978.2 Å³ that its atoms fill in the crystal, f = −0.01 (σ_slab V_slab − σ_crystal V_crystal)/2A in N/m. So f_xx = −0.01 × (−7.135 × 1875.8 − (−0.577) × 978.2)/(2 × 63.77) = 1.01 N/m, and likewise f_yy = 0.76 and f_xy = 0.23. Its principal values are 0.62 and 1.15 N/m. A positive value means that the face would shrink, and each is the mean of the slab's two sides.

At point 1, one step from the lowest, the slab's stress was:

```
  Direction    XX          YY          ZZ          XY          YZ          ZX
  in kB      -5.45254    -3.55835     1.32674    -1.18811     1.52103    -0.31910
```

That step changes a principal value by at most 0.28 N/m.

The error bar of this face's principal stresses, in N/m, is 0.281 for the last step and 0.004 for the mesh, as tested on (001), which combine as √(0.281² + 0.004²) = 0.281. It leaves out the thickness and the held atoms.

By Tersoff and Hamann's rule, an STM's current follows the density of the states between the Fermi level and the bias, at the tip. The tip is set to follow the density that those states have on average 2.5 Å above the outermost atom, or 8 times their largest near 5 Å if that is more. From VASP's partial densities the program returned:

| States | Window on the slab's zero (eV) | Levels in it | Density followed (e/Å³) | Lowest and highest tip (Å) | Corrugation (Å) |
| --- | --- | --- | --- | --- | --- |
| filled | 0.09 to 0.59 | 182 | 8.42e−04 | 1.46 and 3.23 | 1.77 |
| empty | 0.59 to 1.09 | 190 | 1.63e−03 | 0.98 and 3.25 | 2.27 |

The tip is kept between −2.0 and 5 Å. An image that rests on few levels depends on the k-mesh.

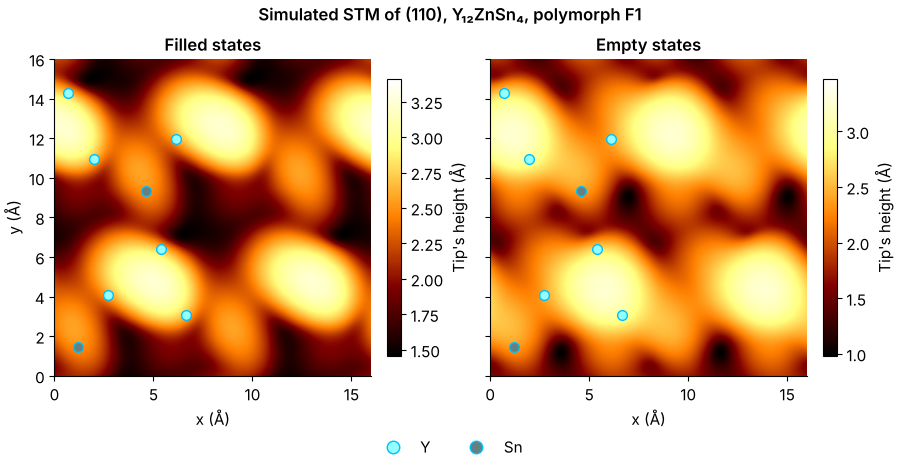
The (110) slab's upper side in a simulated constant-current STM, from its filled and empty states within 0.5 eV of the Fermi level. Heights are from the outermost atom, and the atoms within 1.2 Å of that are marked in the left half.

#### The (3 1 −1) face

The slab has 68 atoms in 4 repeats of the crystal, and as cut is 16.5 Å thick between its outermost atoms, with 15.3 Å of vacuum. Its surface cell is 9.178 by 12.671 Å at 94.8°, with an area of 115.88 Å², and its k-mesh is 4×3×1. The cut breaks 27 Y–Y bonds, 11 Sn–Y bonds and 2 Y–Zn bonds in each surface cell. For speed the projectors are applied in real space, here and in the crystal's run. Its two sides differ, so a dipole correction is applied, and the energy is the mean of the two. The 25 atoms nearest the middle are held.

The crystal itself is calculated first, in a cell with the same surface vectors and a 4×3×8 mesh, so that errors of the mesh cancel. VASP printed:

```
  FREE ENERGIE OF THE ION-ELECTRON SYSTEM (eV)
  ---------------------------------------------------
  free  energy   TOTEN  =      -355.68010412 eV

  energy  without entropy=     -355.60745595  energy(sigma->0) =     -355.64378004

 POSITION                                       TOTAL-FORCE (eV/Angst)
 -----------------------------------------------------------------------------------
     -3.51892     14.59260      2.11029         0.000000     -0.000000      0.000000
      0.37305      7.08431      0.22161         0.010209      0.005812     -0.000400
     -0.40280     13.90102      1.37014        -0.009121     -0.007302      0.001285
     -0.05084      7.06852      3.78906        -0.006175     -0.005510      0.000137
      3.25318      9.49015      0.43152         0.006175      0.005510     -0.000137
      6.13571      7.36880      0.64386         0.010661      0.010965      0.005355
      5.75678     11.68423      1.04795        -0.007013     -0.004361     -0.000545
      2.54273     15.28418      2.85044         0.009121      0.007302     -0.001285
      2.82930      9.47437      3.99897        -0.010209     -0.005812      0.000400
      3.24902      6.34560      2.47005         0.014446     -0.002896     -0.022637
     -2.55444      4.87445      3.17263         0.007013      0.004361      0.000545
     -2.93337      9.18988      3.57672        -0.010661     -0.010965     -0.005355
     -0.04667     10.21308      1.75053        -0.014446      0.002896      0.022637
     -1.75058     12.17070      3.54857         0.003674     -0.005032      0.002988
      0.70467      4.34683      2.23259        -0.010500     -0.001436      0.010492
      2.49768     12.21185      1.98799         0.010500      0.001436     -0.010492
      4.95293      4.38797      0.67201        -0.003674      0.005032     -0.002988
 -----------------------------------------------------------------------------------
    total drift:                                0.000420     -0.000309      0.000105
```

Its 17 atoms have −355.6438 eV, or −20.92022 eV each, and its largest force is 0.027 eV/Å. Those leftover forces are taken off the slab's, and the work that they do is added back to its energy, so that only the face moves the atoms.

The slab's point 1:

```
       N       E                     dE             d eps       ncg     rms          rms(c)
DAV:   1    -0.233296914582E+04   -0.23330E+04   -0.81305E+02 13020   0.318E+02    0.145E+02
DAV:   2    -0.240383256360E+04   -0.70863E+02   -0.87683E+03 12780   0.214E+02    0.182E+02
DAV:   3    -0.143155677967E+04    0.97228E+03   -0.27986E+03 13155   0.243E+02    0.987E+01
DAV:   4    -0.135134941439E+04    0.80207E+02   -0.14709E+03 13185   0.180E+02    0.426E+01
DAV:   5    -0.138983249908E+04   -0.38483E+02   -0.50422E+02 13260   0.592E+01    0.281E+01
DAV:   6    -0.140028363025E+04   -0.10451E+02   -0.23089E+02 13140   0.497E+01    0.225E+01
DAV:   7    -0.140812414139E+04   -0.78405E+01   -0.11419E+02 13260   0.334E+01    0.228E+01
DAV:   8    -0.141130303535E+04   -0.31789E+01   -0.55875E+01 13440   0.242E+01    0.213E+01
DAV:   9    -0.141285579439E+04   -0.15528E+01   -0.32696E+01 13005   0.303E+01    0.206E+01
DAV:  10    -0.141181766551E+04    0.10381E+01   -0.16608E+01 13170   0.132E+01    0.200E+01
DAV:  11    -0.141181741491E+04    0.25060E-03   -0.85217E+00 13335   0.745E+00    0.191E+01
DAV:  12    -0.141204909930E+04   -0.23168E+00   -0.70705E+00 13020   0.750E+00    0.171E+01
DAV:  13    -0.141084471336E+04    0.12044E+01   -0.79090E+00 12900   0.824E+00    0.169E+01
DAV:  14    -0.140698161266E+04    0.38631E+01   -0.17370E+01 12615   0.147E+01    0.203E+01
DAV:  15    -0.140675793637E+04    0.22368E+00   -0.34544E+00 13350   0.486E+00    0.202E+01
DAV:  16    -0.140691937985E+04   -0.16144E+00   -0.96376E-01 13440   0.302E+00    0.208E+01
DAV:  17    -0.140643625375E+04    0.48313E+00   -0.20255E+00 12540   0.616E+00    0.212E+01
DAV:  18    -0.140493189133E+04    0.15044E+01   -0.23080E+00 13050   0.594E+00    0.139E+01
DAV:  19    -0.140465909791E+04    0.27279E+00   -0.66122E-01 12660   0.233E+00    0.112E+01
DAV:  20    -0.140463545725E+04    0.23641E-01   -0.21964E-01 13440   0.137E+00    0.107E+01
DAV:  21    -0.140465365688E+04   -0.18200E-01   -0.11043E-01 13335   0.855E-01    0.108E+01
DAV:  22    -0.140469846654E+04   -0.44810E-01   -0.65440E-02 11055   0.620E-01    0.110E+01
DAV:  23    -0.140441829699E+04    0.28017E+00   -0.21196E-01 11955   0.160E+00    0.909E+00
DAV:  24    -0.140439083534E+04    0.27462E-01   -0.21972E-01 12330   0.245E+00    0.850E+00
DAV:  25    -0.140429723095E+04    0.93604E-01   -0.15322E-01 12885   0.163E+00    0.824E+00
DAV:  26    -0.140428120583E+04    0.16025E-01   -0.42963E-02 13350   0.816E-01    0.795E+00
DAV:  27    -0.140421144151E+04    0.69764E-01   -0.10500E-01 12390   0.238E+00    0.825E+00
DAV:  28    -0.140389597900E+04    0.31546E+00   -0.42540E-01 12810   0.217E+00    0.585E+00
DAV:  29    -0.140384865607E+04    0.47323E-01   -0.10903E-01 13200   0.126E+00    0.470E+00
DAV:  30    -0.140385171371E+04   -0.30576E-02   -0.24926E-02 13005   0.610E-01    0.452E+00
DAV:  31    -0.140383458049E+04    0.17133E-01   -0.22175E-02 11190   0.744E-01    0.414E+00
DAV:  32    -0.140386077534E+04   -0.26195E-01   -0.32961E-02 12585   0.927E-01    0.476E+00
DAV:  33    -0.140380249782E+04    0.58278E-01   -0.14909E-01 12165   0.207E+00    0.307E+00
DAV:  34    -0.140379719208E+04    0.53057E-02   -0.72396E-02 12525   0.113E+00    0.216E+00
DAV:  35    -0.140379633257E+04    0.85951E-03   -0.20949E-02 13440   0.524E-01    0.188E+00
DAV:  36    -0.140379487679E+04    0.14558E-02   -0.86404E-03 12540   0.497E-01    0.171E+00
DAV:  37    -0.140379391129E+04    0.96550E-03   -0.18966E-02 12390   0.523E-01    0.120E+00
DAV:  38    -0.140379752597E+04   -0.36147E-02   -0.18060E-02 13350   0.528E-01    0.898E-01
DAV:  39    -0.140380298100E+04   -0.54550E-02   -0.22835E-02 11565   0.648E-01    0.105E+00
DAV:  40    -0.140380098178E+04    0.19992E-02   -0.45933E-03 13035   0.347E-01    0.989E-01
DAV:  41    -0.140380053703E+04    0.44475E-03   -0.12379E-03  9975   0.161E-01    0.956E-01
DAV:  42    -0.140379699616E+04    0.35409E-02   -0.65726E-03 10290   0.383E-01    0.573E-01
DAV:  43    -0.140379802926E+04   -0.10331E-02   -0.67111E-03 12060   0.417E-01    0.621E-01
DAV:  44    -0.140379842172E+04   -0.39246E-03   -0.19183E-03 12240   0.210E-01    0.684E-01
DAV:  45    -0.140379817553E+04    0.24619E-03   -0.13945E-03  8355   0.143E-01    0.596E-01
DAV:  46    -0.140379690836E+04    0.12672E-02   -0.58943E-03  9765   0.301E-01    0.420E-01
DAV:  47    -0.140379666095E+04    0.24741E-03   -0.27092E-03  9165   0.189E-01    0.448E-01
DAV:  48    -0.140379655322E+04    0.10773E-03   -0.41965E-04  9270   0.131E-01    0.374E-01
DAV:  49    -0.140379708857E+04   -0.53535E-03   -0.10628E-03  8130   0.913E-02    0.382E-01
DAV:  50    -0.140379687605E+04    0.21252E-03   -0.50915E-04  9240   0.124E-01    0.281E-01
DAV:  51    -0.140379684278E+04    0.33271E-04   -0.26188E-04  8670   0.821E-02    0.225E-01
DAV:  52    -0.140379686215E+04   -0.19371E-04   -0.30541E-04  7440   0.680E-02    0.146E-01
DAV:  53    -0.140379712021E+04   -0.25806E-03   -0.14286E-04  6720   0.595E-02    0.128E-01
DAV:  54    -0.140379735393E+04   -0.23372E-03   -0.34261E-04  7665   0.983E-02    0.527E-02
DAV:  55    -0.140379744562E+04   -0.91686E-04   -0.15143E-04  7530   0.605E-02    0.375E-02
DAV:  56    -0.140379760089E+04   -0.15527E-03   -0.79276E-05  6270   0.425E-02    0.338E-02
DAV:  57    -0.140379781573E+04   -0.21484E-03   -0.12092E-04  6510   0.416E-02    0.286E-02
DAV:  58    -0.140379791225E+04   -0.96523E-04   -0.58023E-05  5820   0.442E-02    0.322E-02
DAV:  59    -0.140379800510E+04   -0.92849E-04   -0.58136E-05  5895   0.340E-02    0.335E-02
DAV:  60    -0.140379805437E+04   -0.49269E-04   -0.22245E-05  5400   0.369E-02    0.277E-02
DAV:  61    -0.140379808546E+04   -0.31095E-04   -0.12919E-05  4920   0.255E-02    0.273E-02
DAV:  62    -0.140379811862E+04   -0.33154E-04   -0.30831E-05  5460   0.400E-02    0.180E-02
DAV:  63    -0.140379814777E+04   -0.29155E-04   -0.20997E-05  5160   0.252E-02    0.152E-02
DAV:  64    -0.140379817083E+04   -0.23055E-04   -0.15466E-05  5205   0.248E-02    0.134E-02
DAV:  65    -0.140379819618E+04   -0.25347E-04   -0.89336E-06  4875   0.221E-02    0.126E-02
DAV:  66    -0.140379821476E+04   -0.18581E-04   -0.24754E-05  5385   0.226E-02
   1 F= -.14037982E+04 E0= -.14036174E+04  d E =-.361643E+00

  FREE ENERGIE OF THE ION-ELECTRON SYSTEM (eV)
  ---------------------------------------------------
  free  energy   TOTEN  =     -1403.79821476 eV

  energy  without entropy=    -1403.43657168  energy(sigma->0) =    -1403.61739322

 dipolmoment           0.000000      0.000000      0.252289 electrons x Angstroem

 POSITION                                       TOTAL-FORCE (eV/Angst)
 -----------------------------------------------------------------------------------
      6.63836      1.80072      9.04848         0.071633      0.148635      0.050076
      1.67020      7.48564     12.93292         0.050891      0.049026      0.074519
      6.85933      0.37868     17.15349        -0.000026      0.014997     -0.060026
      1.94087      5.99746     21.17591        -0.028291      0.005092     -0.037286
      5.12462     11.62684      7.98646         0.060624      0.008107     -0.020338
      0.50260      1.40796      8.11202        -0.126614     -0.069412      0.039806
      0.00114     10.27353      8.41749        -0.123292     -0.150409     -0.088575
      3.27467      6.37251      8.95483        -0.070868     -0.138886     -0.024206
      3.71287      2.75905      9.43085         0.060901      0.134153     -0.044919
      6.77559      4.79077      9.61316        -0.127428      0.049501     -0.028227
      6.27699      9.10430     10.14122        -0.092152      0.063109      0.091252
      0.07321      7.05409     10.38051         0.047920      0.081598      0.076407
      2.87061      9.50688     10.47677        -0.088454      0.087292      0.127878
      4.35676     12.54966     11.15242         0.059707      0.097693      0.077578
      8.41625      2.40575     11.35526        -0.078968     -0.085016      0.046247
      2.03789      0.32072     11.47959        -0.008431      0.006012     -0.089331
      1.80859      4.57197     11.88915        -0.055872      0.061995      0.051465
      4.77445      6.75260     12.09367         0.011003      0.110863      0.087705
      5.16656      3.12450     12.56124        -0.001338     -0.068749      0.067725
      7.37572     11.86516     13.29268        -0.113315     -0.143307      0.003071
      7.73185      8.17722     13.67307        -0.012316      0.131618     -0.126741
      1.57227     10.39401     13.99525         0.027999      0.030411     -0.180151
      2.25576      2.08292     14.39935         0.069539     -0.031537      0.088726
      4.07587     12.58808     14.61169        -0.007686      0.008594      0.172504
      8.01842      2.36741     14.82160         0.003589      0.045677      0.065932
      0.51111      5.49691     15.26481        -0.048756      0.004849     -0.065942
      3.39125      7.90275     15.47472         0.035261     -0.011143     -0.172499
      6.27377      5.78140     15.68706         0.008396     -0.000198     -0.012177
      5.89485     10.09683     16.09116         0.011110      0.001627      0.048376
     -0.26474     12.31362     16.41334         0.021237      0.017963     -0.037454
      0.09139      8.62568     16.79373        -0.085624      0.009417      0.081532
      3.38708      4.75820     17.51326        -0.008382      0.001566      0.069330
      3.74321      1.07026     17.89364        -0.020274      0.065363      0.082840
      6.76139      3.28705     18.21583        -0.097250      0.011325     -0.125614
      6.38246      7.60248     18.61993         0.094496     -0.004743     -0.222219
      0.08723      5.48113     18.83227        -0.021009     -0.062111      0.196189
      2.94343      7.93060     18.95207        -0.016568     -0.006884      0.039680
      4.66538     11.07470     19.45376        -0.023096     -0.022399     -0.023126
      8.59547      0.81070     19.68174        -0.006224      0.013072     -0.052598
      1.22717     11.27245     19.87121         0.118893      0.049981      0.005624
      1.91656      2.95851     20.36272        -0.055868      0.019953      0.055495
      4.86136      5.18714     20.63406         0.022077      0.113344     -0.147010
      5.27701      1.54191     21.07992        -0.042013      0.002065      0.046091
      7.60377     10.44735     21.73991         0.031544      0.155178      0.077931
      7.56688      6.74834     22.21097        -0.082588     -0.171726     -0.101272
      1.69506      8.73363     22.46894        -0.050058      0.023319     -0.016173
      2.50534      0.33321     22.80187        -0.218001     -0.026837     -0.001351
      4.35696     10.96935     23.02972         0.031663     -0.131793     -0.025276
      8.13989      1.14107     23.19280         0.112902     -0.077348      0.138865
      0.73652      4.57640     23.44889        -0.059195     -0.236026     -0.021792
      4.02083      6.55608     23.55849         0.033469     -0.098159      0.082402
      6.35640      3.97401     24.03822         0.325515     -0.003264     -0.058446
      2.17437     12.40827      8.65977         0.080529     -0.072475     -0.127025
      0.78502      4.33688      8.93577         0.163244      0.033042     -0.109116
      7.29460     12.18429     10.11758         0.133105     -0.139598      0.053432
     -0.08197      9.90335     11.48323        -0.032695      0.094138     -0.033649
      7.67617      5.14207     12.77765         0.017425     -0.057562     -0.092514
      4.83137      9.86639     13.05522        -0.051341     -0.279530     -0.083708
      3.43854      5.06374     14.37120         0.135058      0.052644     -0.001612
      5.09099      2.80058     15.71521         0.000664      0.050602     -0.011645
      2.63574     10.62445     17.03119        -0.031602     -0.025525     -0.087272
      0.84273      2.75943     17.27580         0.047382      0.018153      0.040975
      7.56525     10.58330     18.59178         0.118303     -0.009646      0.031004
      0.01322      8.28942     20.00553        -0.032516      0.091759     -0.043284
      7.83252      3.63061     21.20496        -0.040905      0.003600     -0.014099
      4.97231      8.46205     21.29127        -0.004131      0.029809      0.163714
      3.49620      3.38984     23.03509        -0.021138      0.011802      0.145524
      5.19702      1.11537     24.30865        -0.021791      0.115337     -0.093224
 -----------------------------------------------------------------------------------
    total drift:                                0.001604      0.018977     -0.044636
```

The slab's point 2, which is its lowest:

```
       N       E                     dE             d eps       ncg     rms          rms(c)
DAV:   1    -0.139682919695E+04   -0.13968E+04   -0.99430E+02  9810   0.783E+01    0.783E+00
DAV:   2    -0.140343353674E+04   -0.66043E+01   -0.60160E+01 12030   0.299E+01    0.328E+00
DAV:   3    -0.140388476571E+04   -0.45123E+00   -0.38622E+00 13440   0.113E+01    0.288E+00
DAV:   4    -0.140396346158E+04   -0.78696E-01   -0.78860E-01 13440   0.367E+00    0.310E+00
DAV:   5    -0.140398102528E+04   -0.17564E-01   -0.87420E-01 13380   0.310E+00    0.324E+00
DAV:   6    -0.140396008557E+04    0.20940E-01   -0.38461E-01 13290   0.170E+00    0.136E+00
DAV:   7    -0.140397218560E+04   -0.12100E-01   -0.84616E-02 13125   0.973E-01    0.708E-01
DAV:   8    -0.140397878415E+04   -0.65985E-02   -0.34747E-02 13230   0.724E-01    0.878E-01
DAV:   9    -0.140397891025E+04   -0.12610E-03   -0.13346E-02 13440   0.434E-01    0.614E-01
DAV:  10    -0.140397941309E+04   -0.50284E-03   -0.73763E-03 13080   0.289E-01    0.318E-01
DAV:  11    -0.140397969777E+04   -0.28469E-03   -0.56664E-03 10425   0.255E-01    0.113E-01
DAV:  12    -0.140398015736E+04   -0.45959E-03   -0.19420E-03 11115   0.143E-01    0.172E-01
DAV:  13    -0.140398036360E+04   -0.20624E-03   -0.78835E-04  8010   0.105E-01    0.165E-01
DAV:  14    -0.140398043593E+04   -0.72335E-04   -0.68422E-04  8235   0.941E-02    0.704E-02
DAV:  15    -0.140398047863E+04   -0.42704E-04   -0.27496E-04  6345   0.684E-02    0.336E-02
DAV:  16    -0.140398050340E+04   -0.24763E-04   -0.11544E-04  5925   0.443E-02    0.329E-02
DAV:  17    -0.140398050469E+04   -0.12901E-05   -0.63287E-05  5700   0.429E-02
   1 F= -.14039805E+04 E0= -.14038071E+04  d E =-.346893E+00

  FREE ENERGIE OF THE ION-ELECTRON SYSTEM (eV)
  ---------------------------------------------------
  free  energy   TOTEN  =     -1403.98050469 eV

  energy  without entropy=    -1403.63361139  energy(sigma->0) =    -1403.80705804

 dipolmoment           0.000000      0.000000      0.216108 electrons x Angstroem

 POSITION                                       TOTAL-FORCE (eV/Angst)
 -----------------------------------------------------------------------------------
      6.66489      1.89940      9.03901        -0.005588      0.013824      0.023775
      1.67020      7.48564     12.93292         0.049104      0.051776      0.097781
      6.85933      0.37868     17.15349        -0.011003      0.003874     -0.051802
      1.90417      5.97260     21.21211        -0.004133      0.019558     -0.009340
      5.22098     11.70851      7.97633         0.016029      0.001092      0.016462
      0.45749      1.37811      8.10335        -0.011033     -0.026645     -0.025681
     -0.03204     10.22504      8.36960         0.005095      0.040991      0.004332
      3.23095      6.36164      8.97750         0.028355     -0.030476     -0.006478
      3.71531      2.78352      9.38778         0.014623      0.001243     -0.016615
      6.72536      4.86176      9.62669         0.011220      0.017943     -0.024332
      6.25342      9.13153     10.17604        -0.028672      0.012197      0.013402
      0.07107      7.07460     10.40881         0.000495      0.006098      0.016835
      2.83844      9.56579     10.50355         0.008645      0.002570     -0.017423
      4.39124     12.59891     11.15047        -0.003128     -0.048052     -0.015101
      8.39664      2.38971     11.34887        -0.014273      0.013265      0.002908
      2.06998      0.33280     11.43492         0.026333      0.009387      0.018046
      1.78501      4.57752     11.89765        -0.000129     -0.006709     -0.013411
      4.75965      6.79487     12.12982        -0.009992     -0.024631     -0.001378
      5.15213      3.12298     12.56156        -0.011679      0.014279      0.016911
      7.37572     11.86516     13.29268        -0.087281     -0.103095      0.121853
      7.73185      8.17722     13.67307        -0.003360      0.113404     -0.149261
      1.57227     10.39401     13.99525         0.002860      0.045795     -0.199563
      2.25576      2.08292     14.39935         0.049271     -0.057230      0.056455
      4.07587     12.58808     14.61169        -0.010432      0.010530      0.150253
      8.01842      2.36741     14.82160        -0.012575      0.061888      0.057908
      0.51111      5.49691     15.26481        -0.075823      0.007141     -0.076283
      3.39125      7.90275     15.47472         0.019667     -0.005534     -0.079516
      6.27377      5.78140     15.68706         0.005670     -0.006413     -0.023800
      5.89485     10.09683     16.09116         0.007553     -0.005996      0.037580
     -0.26474     12.31362     16.41334         0.034044      0.008758     -0.035028
      0.09139      8.62568     16.79373        -0.061650      0.023284      0.075172
      3.38708      4.75820     17.51326        -0.042808      0.004241      0.035251
      3.74321      1.07026     17.89364        -0.024846      0.060375      0.099661
      6.76139      3.28705     18.21583        -0.104493     -0.016658     -0.126414
      6.38246      7.60248     18.61993         0.063848      0.003858     -0.179892
      0.08723      5.48113     18.83227        -0.021015     -0.043318      0.215395
      2.94597      7.92832     18.98329         0.001318     -0.007324      0.013601
      4.66774     11.04238     19.45631         0.001164     -0.007053     -0.007444
      8.60194      0.80037     19.68118        -0.000012      0.022690      0.054876
      1.25738     11.28304     19.88614         0.007186     -0.001680      0.003203
      1.92408      2.97555     20.37517        -0.011328     -0.045925     -0.018942
      4.86566      5.20413     20.59366        -0.028950     -0.040153      0.011239
      5.24877      1.50414     21.07775         0.015591      0.006545      0.034133
      7.60684     10.47391     21.76725        -0.012834     -0.010484     -0.021018
      7.59780      6.63509     22.13093        -0.009913     -0.051992     -0.003111
      1.68360      8.71511     22.46275         0.048455      0.010465     -0.001832
      2.40904      0.34415     22.81471        -0.025802      0.003890      0.001231
      4.32487     10.94134     23.02653         0.007098     -0.005920     -0.023055
      8.12699      1.05612     23.27597         0.020625      0.014372     -0.064966
      0.72348      4.37640     23.42540        -0.006002     -0.056842     -0.030274
      4.02336      6.46080     23.56972        -0.000390      0.013385      0.010661
      6.45003      3.91889     24.02917         0.020957      0.014505      0.015776
      2.20450     12.37218      8.60688        -0.003907     -0.005347     -0.013641
      0.80397      4.33684      8.90783        -0.024665     -0.010364      0.049320
      7.35020     12.15068     10.15664        -0.032245     -0.001715     -0.035109
     -0.09882      9.93601     11.47458         0.005282     -0.005218     -0.002932
      7.66541      5.12892     12.76443         0.016588      0.017483      0.005734
      4.83137      9.86639     13.05522        -0.044540     -0.130169     -0.046363
      3.43854      5.06374     14.37120         0.110249      0.044663      0.011571
      5.09099      2.80058     15.71521         0.005490      0.041044     -0.014342
      2.63574     10.62445     17.03119        -0.029140     -0.036501     -0.089480
      0.84273      2.75943     17.27580         0.045540      0.013090      0.054970
      7.56525     10.58330     18.59178         0.183810     -0.007272      0.080617
      0.00585      8.31557     19.99614        -0.013336      0.000965      0.035785
      7.80279      3.54476     21.18910        -0.001793      0.019120      0.011657
      4.99715      8.43318     21.35676        -0.010531     -0.007733     -0.003897
      3.54487      3.36298     23.07923         0.009403     -0.002912      0.018920
      5.15841      1.10750     24.28221        -0.042265      0.039779     -0.045547
 -----------------------------------------------------------------------------------
    total drift:                                0.014046      0.023062      0.028624
```

For each point the relaxation's driver returned the following. Its force is the largest on a free atom, after the crystal's are taken off.

| Point | Energy (eV) | Work added back (eV) | Largest force (eV/Å) | Surface energy (J/m²) | Expected further fall (J/m²) | Electronic cycles |
| --- | --- | --- | --- | --- | --- | --- |
| 1 | −1403.6174 | 0.0008 | 0.323 | 1.3106 | 0.0120 | 66 |
| 2 | −1403.8071 | 0.0027 | 0.074 | 1.2976 | 0.0007 | 17 |

At the lowest point, γ = (E_slab + W − N e_crystal)/2A = (−1403.8071 + (0.0027) − 68 × (−20.92022))/(2 × 115.88) = 0.08099 eV/Å², or 1.298 J/m². PET-MAD gave 1.294. The largest force on a held atom is 0.22 eV/Å. The relaxation ends here, since a further step is expected to gain under 0.004 J/m².

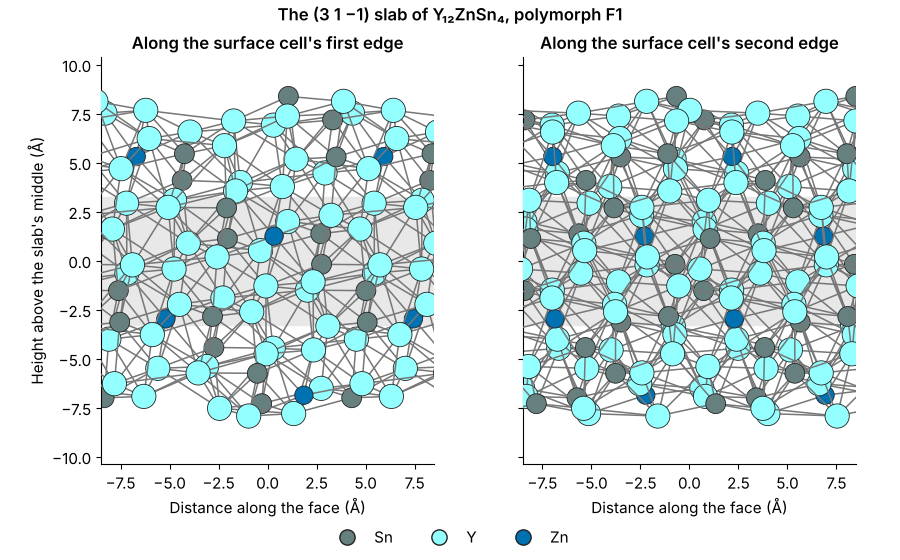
The (3 1 −1) slab at its lowest point in DFT, seen edge on from two directions, with vacuum above and below. The grey band spans the atoms that were held where the crystal has them.

To test the thickness, the same cut is relaxed in PET-MAD with more repeats and a deeper skin of free atoms, in the cut's own symmetry. It returned:

| Atoms | Thickness (Å) | Energy (eV) | Crystal's energy per atom (eV) | γ (J/m²) |
| --- | --- | --- | --- | --- |
| 68 | 16.51 | −344.7541 | −5.345114 | 1.2937 |
| 85 | 20.73 | −435.6574 | −5.345114 | 1.2911 |

Once relaxed it has Sn and Y outermost on top and Y below. The atom that moved most is Y 5, by 0.63 Å. The atoms are numbered in the order of VASP's output. In the table x and y lie in the face and z is the height above the slab's middle, all in Å. The move is from the atom's place in the crystal, and a positive outward move is away from the middle. Neighbours are counted out to the bonds' cutoffs.

| Atom | x | y | z | Move | Outward | Neighbours in the crystal, as cut and relaxed |
| --- | --- | --- | --- | --- | --- | --- |
| Zn 1 | 6.665 | 1.899 | −6.864 | 0.338 | −0.327 | 8, 6, 6 |
| Zn 2 | 1.670 | 7.486 | −2.970 | held |  | 8, 8, 8 |
| Zn 3 | 6.859 | 0.379 | 1.250 | held |  | 8, 8, 8 |
| Zn 4 | 1.904 | 5.973 | 5.309 | 0.202 | −0.162 | 8, 8, 8 |
| Y 5 | 5.221 | 11.709 | −7.927 | 0.628 | −0.326 | 13, 7, 8 |
| Y 6 | 0.457 | 1.378 | −7.800 | 0.262 | −0.131 | 13, 9, 9 |
| Y 7 | −0.032 | 10.225 | −7.534 | 0.025 | −0.017 | 14, 9, 9 |
| Y 8 | 3.231 | 6.362 | −6.926 | 0.098 | +0.095 | 14, 8, 8 |
| Y 9 | 3.715 | 2.784 | −6.515 | 0.179 | +0.065 | 13, 10, 10 |
| Y 10 | 6.725 | 4.862 | −6.276 | 0.180 | +0.148 | 13, 10, 10 |
| Y 11 | 6.253 | 9.132 | −5.727 | 0.059 | +0.003 | 15, 13, 13 |
| Y 12 | 0.071 | 7.075 | −5.494 | 0.123 | −0.018 | 13, 11, 11 |
| Y 13 | 2.838 | 9.566 | −5.400 | 0.134 | +0.097 | 13, 12, 13 |
| Y 14 | 4.391 | 12.599 | −4.753 | 0.152 | −0.106 | 13, 13, 13 |
| Y 15 | 8.397 | 2.390 | −4.554 | 0.105 | −0.095 | 13, 13, 13 |
| Y 16 | 2.070 | 0.333 | −4.468 | 0.109 | +0.032 | 15, 15, 15 |
| Y 17 | 1.785 | 4.578 | −4.006 | 0.032 | −0.027 | 13, 13, 13 |
| Y 18 | 4.760 | 6.795 | −3.773 | 0.068 | +0.063 | 13, 13, 13 |
| Y 19 | 5.152 | 3.123 | −3.342 | 0.023 | +0.012 | 14, 14, 14 |
| Y 20 | 7.376 | 11.865 | −2.611 | held |  | 14, 14, 14 |
| Y 21 | 7.732 | 8.177 | −2.230 | held |  | 13, 13, 13 |
| Y 22 | 1.572 | 10.394 | −1.908 | held |  | 13, 13, 13 |
| Y 23 | 2.256 | 2.083 | −1.504 | held |  | 15, 15, 15 |
| Y 24 | 4.076 | 12.588 | −1.291 | held |  | 13, 13, 13 |
| Y 25 | 8.018 | 2.367 | −1.082 | held |  | 13, 13, 13 |
| Y 26 | 0.511 | 5.497 | −0.638 | held |  | 13, 13, 13 |
| Y 27 | 3.391 | 7.903 | −0.428 | held |  | 13, 13, 13 |
| Y 28 | 6.274 | 5.781 | −0.216 | held |  | 15, 15, 15 |
| Y 29 | 5.895 | 10.097 | 0.188 | held |  | 13, 13, 13 |
| Y 30 | −0.265 | 12.314 | 0.510 | held |  | 13, 13, 13 |
| Y 31 | 0.091 | 8.626 | 0.891 | held |  | 14, 14, 14 |
| Y 32 | 3.387 | 4.758 | 1.610 | held |  | 14, 14, 14 |
| Y 33 | 3.743 | 1.070 | 1.990 | held |  | 13, 13, 13 |
| Y 34 | 6.761 | 3.287 | 2.313 | held |  | 13, 13, 13 |
| Y 35 | 6.382 | 7.602 | 2.717 | held |  | 15, 15, 15 |
| Y 36 | 0.087 | 5.481 | 2.929 | held |  | 13, 13, 13 |
| Y 37 | 2.946 | 7.928 | 3.080 | 0.075 | −0.059 | 13, 13, 13 |
| Y 38 | 4.668 | 11.042 | 3.553 | 0.049 | −0.029 | 13, 13, 13 |
| Y 39 | 8.602 | 0.800 | 3.778 | 0.026 | −0.014 | 13, 13, 13 |
| Y 40 | 1.257 | 11.283 | 3.983 | 0.045 | −0.022 | 15, 15, 15 |
| Y 41 | 1.924 | 2.976 | 4.472 | 0.067 | +0.063 | 13, 13, 13 |
| Y 42 | 4.866 | 5.204 | 4.690 | 0.071 | −0.040 | 13, 13, 13 |
| Y 43 | 5.249 | 1.504 | 5.175 | 0.072 | +0.063 | 14, 14, 14 |
| Y 44 | 7.607 | 10.474 | 5.864 | 0.220 | +0.033 | 14, 12, 12 |
| Y 45 | 7.598 | 6.635 | 6.228 | 0.276 | +0.017 | 13, 11, 12 |
| Y 46 | 1.684 | 8.715 | 6.560 | 0.099 | +0.026 | 13, 10, 10 |
| Y 47 | 2.409 | 0.344 | 6.912 | 0.154 | −0.026 | 15, 11, 11 |
| Y 48 | 4.325 | 10.941 | 7.123 | 0.129 | −0.026 | 13, 9, 10 |
| Y 49 | 8.127 | 1.056 | 7.373 | 0.278 | +0.013 | 13, 9, 9 |
| Y 50 | 0.723 | 4.376 | 7.522 | 0.550 | −0.281 | 13, 9, 9 |
| Y 51 | 4.023 | 6.461 | 7.667 | 0.621 | −0.346 | 13, 7, 9 |
| Y 52 | 6.450 | 3.919 | 8.126 | 0.295 | −0.099 | 15, 9, 9 |
| Sn 53 | 2.204 | 12.372 | −7.296 | 0.335 | −0.017 | 10, 7, 7 |
| Sn 54 | 0.804 | 4.337 | −6.995 | 0.124 | −0.073 | 10, 7, 7 |
| Sn 55 | 7.350 | 12.151 | −5.747 | 0.080 | −0.006 | 8, 8, 8 |
| Sn 56 | −0.099 | 9.936 | −4.429 | 0.035 | +0.020 | 8, 8, 8 |
| Sn 57 | 7.665 | 5.129 | −3.139 | 0.056 | +0.046 | 10, 10, 10 |
| Sn 58 | 4.831 | 9.866 | −2.848 | held |  | 10, 10, 10 |
| Sn 59 | 3.439 | 5.064 | −1.532 | held |  | 8, 8, 8 |
| Sn 60 | 5.091 | 2.801 | −0.188 | held |  | 8, 8, 8 |
| Sn 61 | 2.636 | 10.624 | 1.128 | held |  | 10, 10, 10 |
| Sn 62 | 0.843 | 2.759 | 1.373 | held |  | 10, 10, 10 |
| Sn 63 | 7.565 | 10.583 | 2.689 | held |  | 8, 8, 8 |
| Sn 64 | 0.006 | 8.316 | 4.093 | 0.069 | +0.060 | 8, 8, 8 |
| Sn 65 | 7.803 | 3.545 | 5.286 | 0.072 | −0.063 | 10, 10, 10 |
| Sn 66 | 4.997 | 8.433 | 5.454 | 0.210 | −0.140 | 10, 9, 9 |
| Sn 67 | 3.545 | 3.363 | 7.176 | 0.292 | +0.267 | 8, 7, 7 |
| Sn 68 | 5.158 | 1.107 | 8.379 | 0.179 | +0.126 | 8, 5, 5 |

These are the cut slab's bonds that have an atom within 2 Å of the outermost ones, with the same pairs of atoms after relaxing.

| Bond | Count | Mean and range as cut (Å) | Relaxed (Å) |
| --- | --- | --- | --- |
| Sn–Y | 38 | 3.226 (3.05 to 3.43) | 3.198 (3.01 to 3.50) |
| Y–Y | 63 | 3.725 (3.39 to 4.35) | 3.735 (3.34 to 4.41) |
| Y–Zn | 9 | 3.177 (3.10 to 3.28) | 3.061 (2.93 to 3.21) |

The surface stress f is the face's pull on the crystal along it. VASP printed these stresses for the slab's lowest point and then for the crystal, where a negative one is tension. x and y are those of the coordinates above, in which the surface cell's edges are (9.178, 0.000) and (−1.062, 12.627) Å.

```
  Direction    XX          YY          ZZ          XY          YZ          ZX
  in kB      -5.16363    -7.00143    -0.42287     0.53591    -0.23119     0.04614

  Direction    XX          YY          ZZ          XY          YZ          ZX
  in kB      -0.50334    -0.14295    -0.05571    -0.47430    -0.08690     0.13363
```

With the slab's cell of 3685.8 Å³, and the 1956.4 Å³ that its atoms fill in the crystal, f = −0.01 (σ_slab V_slab − σ_crystal V_crystal)/2A in N/m. So f_xx = −0.01 × (−5.164 × 3685.8 − (−0.503) × 1956.4)/(2 × 115.88) = 0.78 N/m, and likewise f_yy = 1.10 and f_xy = −0.13. Its principal values are 0.74 and 1.14 N/m. A positive value means that the face would shrink, and each is the mean of the slab's two sides.

At point 1, one step from the lowest, the slab's stress was:

```
  Direction    XX          YY          ZZ          XY          YZ          ZX
  in kB      -5.24906    -6.76971     0.21735     0.38540    -0.82851     0.47663
```

That step changes a principal value by at most 0.05 N/m.

The error bar of this face's principal stresses, in N/m, is 0.046 for the last step and 0.004 for the mesh, as tested on (001), which combine as √(0.046² + 0.004²) = 0.046. It leaves out the thickness and the held atoms.

By Tersoff and Hamann's rule, an STM's current follows the density of the states between the Fermi level and the bias, at the tip. The tip is set to follow the density that those states have on average 2.5 Å above the outermost atom, or 8 times their largest near 5 Å if that is more. From VASP's partial densities the program returned:

| States | Window on the slab's zero (eV) | Levels in it | Density followed (e/Å³) | Lowest and highest tip (Å) | Corrugation (Å) |
| --- | --- | --- | --- | --- | --- |
| filled | 0.13 to 0.63 | 127 | 3.68e−04 | 1.45 and 3.20 | 1.75 |
| empty | 0.63 to 1.13 | 116 | 5.57e−04 | 1.10 and 3.13 | 2.03 |

The tip is kept between −2.0 and 5 Å. An image that rests on few levels depends on the k-mesh.

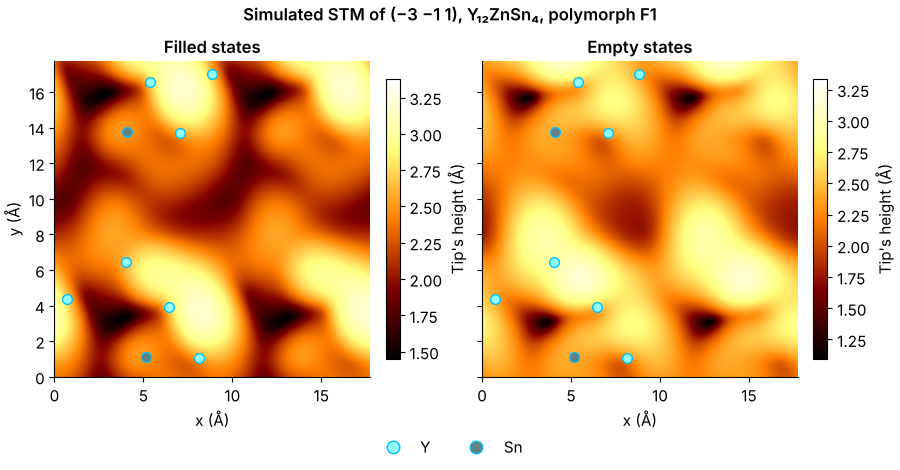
The (3 1 −1) slab's upper side, which is (−3 −1 1), in a simulated constant-current STM, from its filled and empty states within 0.5 eV of the Fermi level. Heights are from the outermost atom, and the atoms within 1.2 Å of that are marked in the left half.

### What the slabs give

| Face | DFT (J/m²) | PET-MAD (J/m²) | Ratio | 2γ in DFT (meV/Å²) |
| --- | --- | --- | --- | --- |
| (001) | 1.157 | 1.178 | 0.98 | 144.4 |
| (110) | 1.193 | 1.234 | 0.97 | 148.9 |
| (3 1 −1) | 1.298 | 1.294 | 1.00 | 162.0 |

The errors of (001) in J/m² are 0.000 for further relaxation, 0.003 for the thickness and 0.000 for the mesh, which combine as √(0.000² + 0.003² + 0.000²) = 0.003 (rounded up to 0.01). The errors of (110) in J/m² are 0.001 for further relaxation, 0.007 for the thickness and 0.000 for the mesh, which combine as √(0.001² + 0.007² + 0.000²) = 0.007. The errors of (3 1 −1) in J/m² are 0.001 for further relaxation, 0.003 for the thickness and 0.000 for the mesh, which combine as √(0.001² + 0.003² + 0.000²) = 0.003 (rounded up to 0.01). The mesh's was found on (001), and is taken for every face. The error bars cover further relaxation, the thickness and the mesh. They don't cover the functional's own error.

The least work that parts the crystal along (001) is that of making two faces, 2γ = 2.313 J/m². A real crack takes more.

### Result

Of the 3 faces calculated in r²SCAN+rVV10, the lowest is (001) at 1.16 ± 0.01 J/m², with Sn and Y outermost. Its cut breaks 8 Sn–Y bonds and 15 Y–Y bonds in each surface cell. Making two such faces takes 2γ = 2.31 J/m², or 144 meV/Å². Next come (110) at 1.19 ± 0.01 and (3 1 −1) at 1.30 ± 0.01 J/m². PET-MAD gives 1.18, 1.23 and 1.29 for these. The error bars cover further relaxation, the thickness and the mesh. They don't cover the functional's own error. In PET-MAD the 11 faces run from 1.18 to 1.40 J/m².

By PET-MAD's energies the equilibrium crystal has the most area on (110) (21% of its area), (1 1 −1) (18%) and (001) (13%), with a mean of 1.26 J/m².

### Limits

The faces are clean, in vacuum and at 0 K, and have the crystal's own composition. A rearrangement that one shake missed, a reconstruction in a larger cell, another termination or adsorbed molecules could lower them. The two sides of (3 1 −1) differ, so its energy is their mean.

## Adsorption of small molecules on Y₁₂ZnSn₄, polymorph F1

### Set-up

The slabs are cut from F1-1, the ordering of polymorph F1 that stands for the most weight at 300 K, 95%. Its indices are those of the surface energies.

The adsorption energy is E = E_both − E_slab − E_molecule, which is negative where the molecule binds. It bears on how the crystal takes to air, and on its use as a sensor or a catalyst.

The face is (001), on its best cut. It is in a slab of 34 atoms whose surface cell is 8.59 by 8.59 Å at 69.2°, with one molecule in it. The sites are searched in PET-MAD, an open machine-learned potential trained on r²SCAN, with the D3 dispersion correction added. In each try the molecule is turned at random, lowered at a random place until it touches, and relaxed together with 11 of the slab's atoms. Those over 4 Å under the top are held. Water is also started split, as OH and H. A molecule counts as split if its own bonds have changed. After each try the molecule is taken away and the face relaxed again. If that lies over 0.05 eV under the clean face, the molecule has also set off a change of the face, and E_slab is the changed face's energy. A try doesn't count if it gains over 6 eV, if it only swaps an H with the slab, or if the molecule or a piece of it ends over 4.5 Å from the slab.

### The search

PET-MAD returned −171.6219 eV for the clean slab, and the following for the molecules alone.

| Molecule | Energy (eV) | Bonds (Å) |
| --- | --- | --- |
| H₂O | −15.3019 | O–H 0.96, O–H 0.96 |
| CO₂ | −24.7570 | C–O 1.16, C–O 1.16 |
| CO | −16.0395 | O–C 1.13 |
| NH₃ | −20.7768 | N–H 1.01, N–H 1.01, N–H 1.01 |

#### H₂O

The contacts are the shortest distance from each of the molecule's elements to the slab, and name the molecule's atom first. The height is its mean above the face's outermost atom.

| Started | Ended | Energy (eV) | E_slab (eV) | Adsorption energy (eV) | Its bonds (Å) | Closest contacts (Å) | Height (Å) | Face's largest move (Å) | Counts |
| --- | --- | --- | --- | --- | --- | --- | --- | --- | --- |
| split | split | −190.8871 | −171.6219 | −3.963 | O–H 0.96 | H–Y 2.21, O–Y 2.31 | 0.17 | 0.13 | yes |
| split | split | −190.8271 | −171.6219 | −3.903 | O–H 0.97 | O–Y 2.22, H–Y 2.24 | 0.39 | 0.17 | yes |
| split | split | −190.8262 | −171.6219 | −3.902 | O–H 0.97 | O–Y 2.22, H–Y 2.25 | 0.39 | 0.16 | yes |
| split | split | −190.6762 | −171.6219 | −3.752 | O–H 1.02 | H–Y 2.22, O–Y 2.27 | −0.28 | 0.17 | yes |
| split | split | −190.6449 | −171.6219 | −3.721 | O–H 0.96 | O–Y 2.22, H–Y 2.24 | 0.19 | 0.17 | yes |
| split | split | −190.6379 | −171.6219 | −3.714 | O–H 0.96 | O–Y 2.22, H–Y 2.25 | 0.16 | 0.16 | yes |
| split | split | −190.6088 | −171.6219 | −3.685 | O–H 0.96 | H–Y 2.22, O–Y 2.22 | 0.28 | 0.20 | yes |
| split | split | −190.5252 | −171.6219 | −3.601 | O–H 0.96 | H–Zn 1.99, O–Y 2.35 | 0.13 | 0.40 | yes |
| split | split | −190.5088 | −171.6219 | −3.585 | O–H 0.97 | O–Y 2.20, H–Y 2.21 | −0.07 | 0.29 | yes |
| split | split | −190.1364 | −171.6219 | −3.213 | O–H 0.97 | H–Y 2.25, O–Y 2.29 | 0.08 | 0.19 | yes |
| split | split | −189.8458 | −171.6219 | −2.922 | O–H 0.97 | O–Y 2.24, H–Y 2.24 | 0.16 | 0.19 | yes |
| split | split | −189.6931 | −171.6219 | −2.769 | O–H 0.97 | H–Y 2.12, O–Y 2.27 | 0.37 | 0.45 | yes |
| split | split | −189.3893 | −171.6219 | −2.465 | O–H 0.95 | H–Zn 1.98, O–Y 2.04 | 0.98 | 0.40 | yes, though still falling |
| split | split | −188.5901 | −171.6219 | −1.666 | O–H 0.97 | H–Sn 1.75, O–Y 2.26 | 1.06 | 0.37 | yes |
| whole | whole | −188.0047 | −171.6219 | −1.081 | O–H 0.96, O–H 0.98 | O–Y 2.36, H–Y 2.68 | 2.40 | 0.10 | yes |
| whole | whole | −187.9944 | −171.6219 | −1.071 | O–H 0.96, O–H 0.98 | O–Y 2.37, H–Y 2.70 | 2.31 | 0.09 | yes |
| whole | whole | −187.9208 | −171.6219 | −0.997 | O–H 0.97, O–H 0.98 | O–Y 2.38, H–Y 2.74 | 1.46 | 0.09 | yes |
| whole | whole | −187.9199 | −171.6219 | −0.996 | O–H 0.98, O–H 0.98 | O–Y 2.38, H–Y 2.74 | 1.42 | 0.08 | yes |
| whole | whole | −187.9196 | −171.6219 | −0.996 | O–H 0.97, O–H 0.98 | O–Y 2.38, H–Y 2.82 | 1.97 | 0.07 | yes |
| whole | whole | −187.9185 | −171.6219 | −0.995 | O–H 0.97, O–H 0.98 | O–Y 2.38, H–Y 2.74 | 1.46 | 0.09 | yes |
| whole | whole | −187.9181 | −171.6219 | −0.994 | O–H 0.97, O–H 0.98 | O–Y 2.38, H–Y 2.73 | 1.49 | 0.10 | yes |
| whole | whole | −187.9064 | −171.6219 | −0.983 | O–H 0.97, O–H 0.97 | O–Y 2.39, H–Y 2.86 | 2.06 | 0.08 | yes |
| whole | whole | −187.8587 | −171.6219 | −0.935 | O–H 0.96, O–H 0.98 | O–Y 2.38, H–Y 2.77 | 1.78 | 0.11 | yes |
| whole | whole | −187.8556 | −171.6219 | −0.932 | O–H 0.97, O–H 0.98 | O–Y 2.39, H–Y 2.74 | 1.74 | 0.11 | yes |
| whole | whole | −187.8459 | −171.6219 | −0.922 | O–H 0.96, O–H 0.98 | O–Y 2.38, H–Y 2.78 | 1.78 | 0.11 | yes |
| whole | whole | −187.7659 | −171.6219 | −0.842 | O–H 0.97, O–H 0.99 | O–Y 2.43, H–Y 2.72 | 1.46 | 0.16 | yes |
| whole | whole | −187.7649 | −171.6219 | −0.841 | O–H 0.97, O–H 0.99 | O–Y 2.44, H–Y 2.71 | 1.46 | 0.17 | yes |
| whole | whole | −187.6594 | −171.6219 | −0.736 | O–H 0.97, O–H 0.99 | O–Y 2.46, H–Y 2.70 | 1.58 | 0.20 | yes |

#### CO₂

| Started | Ended | Energy (eV) | E_slab (eV) | Adsorption energy (eV) | Its bonds (Å) | Closest contacts (Å) | Height (Å) | Face's largest move (Å) | Counts |
| --- | --- | --- | --- | --- | --- | --- | --- | --- | --- |
| whole | whole | −200.9062 | −171.6219 | −4.527 | C–O 1.35, C–O 1.40 | O–Y 2.12, C–Y 2.29 | −0.38 | 0.35 | yes |
| whole | whole | −198.9573 | −171.6219 | −2.578 | C–O 1.27, C–O 1.28 | O–Y 2.21, C–Y 2.39 | 1.74 | 0.56 | yes, though still falling |
| whole | whole | −197.2346 | −171.6219 | −0.856 | C–O 1.20, C–O 1.29 | O–Y 2.19, C–Sn 2.47 | 1.74 | 0.16 | yes |
| whole | whole | −197.0141 | −171.6219 | −0.635 | C–O 1.15, C–O 1.17 | O–Y 2.48, C–Y 3.33 | 2.31 | 0.06 | yes |
| whole | whole | −197.0029 | −171.6219 | −0.624 | C–O 1.15, C–O 1.17 | O–Y 2.49, C–Y 3.33 | 2.75 | 0.08 | yes |
| whole | whole | −196.8983 | −171.6219 | −0.519 | C–O 1.15, C–O 1.17 | O–Y 2.50, C–Y 3.43 | 2.52 | 0.11 | yes |
| whole | whole | −196.8942 | −171.6219 | −0.515 | C–O 1.15, C–O 1.17 | O–Y 2.52, C–Y 3.44 | 2.54 | 0.14 | yes |
| whole | whole | −196.8849 | −171.6219 | −0.506 | C–O 1.15, C–O 1.18 | O–Y 2.51, C–Y 3.34 | 2.46 | 0.10 | yes |
| whole | whole | −196.7767 | −171.6219 | −0.398 | C–O 1.15, C–O 1.17 | O–Y 2.52, C–Y 3.44 | 2.21 | 0.08 | yes |
| whole | whole | −196.7553 | −171.6219 | −0.376 | C–O 1.15, C–O 1.17 | O–Y 2.61, C–Y 3.40 | 2.22 | 0.17 | yes |
| whole | whole | −196.7437 | −171.6219 | −0.365 | C–O 1.15, C–O 1.18 | O–Y 2.66, C–Y 3.51 | 2.21 | 0.15 | yes |
| whole | whole | −196.7237 | −171.6219 | −0.345 | C–O 1.15, C–O 1.17 | O–Y 2.68, C–Y 3.43 | 2.12 | 0.17 | yes, though still falling |
| whole | whole | −196.6988 | −171.6219 | −0.320 | C–O 1.16, C–O 1.16 | C–Sn 3.78, O–Sn 3.96 | 3.50 | 0.05 | yes |
| whole | whole | −196.6619 | −171.6219 | −0.283 | C–O 1.16, C–O 1.16 | C–Sn 4.01, O–Sn 4.03 | 3.12 | 0.07 | yes |

#### CO

| Started | Ended | Energy (eV) | E_slab (eV) | Adsorption energy (eV) | Its bonds (Å) | Closest contacts (Å) | Height (Å) | Face's largest move (Å) | Counts |
| --- | --- | --- | --- | --- | --- | --- | --- | --- | --- |
| whole | whole | −191.6642 | −171.6219 | −4.003 | O–C 1.44 | O–Y 2.20, C–Y 2.27 | −0.63 | 0.28 | yes |
| whole | whole | −191.1832 | −171.6219 | −3.522 | O–C 1.40 | O–Y 2.22, C–Y 2.25 | −0.14 | 0.25 | yes |
| whole | whole | −190.3217 | −171.6219 | −2.660 | O–C 1.34 | C–Y 2.18, O–Y 2.22 | 0.63 | 0.25 | yes, though still falling |
| whole | whole | −190.3213 | −171.6219 | −2.660 | O–C 1.34 | C–Y 2.18, O–Y 2.21 | 0.61 | 0.25 | yes |
| whole | whole | −190.3212 | −171.6219 | −2.660 | O–C 1.34 | C–Y 2.18, O–Y 2.22 | 0.63 | 0.25 | yes |
| whole | whole | −190.1159 | −171.6219 | −2.455 | O–C 1.32 | C–Y 2.17, O–Y 2.27 | 0.53 | 0.28 | yes |
| whole | whole | −190.1071 | −171.6219 | −2.446 | O–C 1.33 | C–Y 2.17, O–Y 2.26 | 0.50 | 0.25 | yes |
| whole | whole | −189.1771 | −171.6219 | −1.516 | O–C 1.21 | C–Y 2.30, O–Y 2.34 | 0.86 | 0.16 | yes |
| whole | whole | −188.7806 | −171.6219 | −1.119 | O–C 1.19 | C–Y 2.35, O–Y 3.16 | 0.90 | 0.19 | yes, though still falling |
| whole | whole | −188.7458 | −171.6219 | −1.084 | O–C 1.18 | C–Y 2.39, O–Y 3.55 | 1.19 | 0.16 | yes, though still falling |
| whole | whole | −188.6569 | −171.6219 | −0.996 | O–C 1.17 | C–Y 2.40, O–Y 3.57 | 1.46 | 0.28 | yes, though still falling |
| whole | whole | −188.6354 | −171.6219 | −0.974 | O–C 1.17 | C–Y 2.38, O–Y 3.46 | 1.18 | 0.20 | yes, though still falling |
| whole | whole | −188.5458 | −171.6219 | −0.884 | O–C 1.15 | C–Y 2.43, O–Y 3.57 | 1.65 | 0.12 | yes, though still falling |
| whole | whole | −187.8434 | −171.6219 | −0.182 | O–C 1.17 | O–Y 2.45, C–Y 2.97 | 1.80 | 0.14 | yes, though still falling |

#### NH₃

| Started | Ended | Energy (eV) | E_slab (eV) | Adsorption energy (eV) | Its bonds (Å) | Closest contacts (Å) | Height (Å) | Face's largest move (Å) | Counts |
| --- | --- | --- | --- | --- | --- | --- | --- | --- | --- |
| whole | whole | −193.6109 | −171.6219 | −1.212 | N–H 1.02, N–H 1.02, N–H 1.02 | N–Y 2.47, H–Y 2.97 | 2.43 | 0.08 | yes |
| whole | whole | −193.6036 | −171.6219 | −1.205 | N–H 1.02, N–H 1.02, N–H 1.02 | N–Y 2.48, H–Y 2.93 | 2.52 | 0.08 | yes |
| whole | whole | −193.6033 | −171.6219 | −1.205 | N–H 1.02, N–H 1.02, N–H 1.02 | N–Y 2.48, H–Y 2.92 | 2.53 | 0.09 | yes |
| whole | whole | −193.4734 | −171.6219 | −1.075 | N–H 1.02, N–H 1.02, N–H 1.02 | N–Y 2.48, H–Y 2.91 | 1.86 | 0.13 | yes |
| whole | whole | −193.4724 | −171.6219 | −1.074 | N–H 1.02, N–H 1.02, N–H 1.02 | N–Y 2.48, H–Y 2.93 | 1.85 | 0.13 | yes |
| whole | whole | −193.4716 | −171.6219 | −1.073 | N–H 1.02, N–H 1.02, N–H 1.02 | N–Y 2.47, H–Y 2.92 | 1.82 | 0.12 | yes |
| whole | whole | −193.4712 | −171.6219 | −1.072 | N–H 1.02, N–H 1.02, N–H 1.02 | N–Y 2.47, H–Y 2.91 | 1.80 | 0.12 | yes |
| whole | whole | −193.4677 | −171.6219 | −1.069 | N–H 1.02, N–H 1.02, N–H 1.02 | N–Y 2.47, H–Y 2.93 | 1.85 | 0.13 | yes |
| whole | whole | −193.4672 | −171.6219 | −1.068 | N–H 1.02, N–H 1.02, N–H 1.02 | N–Y 2.47, H–Y 2.92 | 1.84 | 0.12 | yes |
| whole | whole | −193.4655 | −171.6219 | −1.067 | N–H 1.02, N–H 1.02, N–H 1.02 | N–Y 2.48, H–Y 2.94 | 1.85 | 0.15 | yes |
| whole | whole | −193.2414 | −171.6219 | −0.843 | N–H 1.01, N–H 1.02, N–H 1.02 | N–Y 2.54, H–Y 2.90 | 1.83 | 0.26 | yes |
| whole | whole | −193.2406 | −171.6219 | −0.842 | N–H 1.01, N–H 1.02, N–H 1.02 | N–Y 2.54, H–Y 2.96 | 1.83 | 0.25 | yes |
| whole | whole | −193.2378 | −171.6219 | −0.839 | N–H 1.01, N–H 1.02, N–H 1.02 | N–Y 2.54, H–Y 2.97 | 1.78 | 0.24 | yes |
| whole | whole | −192.5816 | −171.6219 | −0.183 | N–H 1.01, N–H 1.01, N–H 1.02 | H–Sn 2.90, N–Sn 3.91 | 2.56 | 0.07 | yes |

For the most strongly bound try, CO₂, E = −200.9062 − (−171.6219) − (−24.7570) = −4.527 eV.

### The check in DFT

These lowest tries are run as they are in r²SCAN+rVV10, with a dipole correction, a 600 eV cutoff and a 5×5×1 mesh. Forces remain, since DFT relaxes nothing here and the held atoms never moved. For the clean slab VASP printed:

```
       N       E                     dE             d eps       ncg     rms          rms(c)
DAV:   1    -0.972554459170E+03   -0.97255E+03   -0.57912E+02 12090   0.146E+02    0.805E+01
DAV:   2    -0.412384361596E+04   -0.31513E+04   -0.35218E+04 11790   0.497E+02    0.941E+02
DAV:   3    -0.378356182242E+04    0.34028E+03   -0.99409E+03 12420   0.524E+02    0.702E+02
DAV:   4    -0.100912884515E+04    0.27744E+04   -0.52191E+03 12480   0.363E+02    0.157E+02
DAV:   5    -0.551880542558E+03    0.45725E+03   -0.34280E+03 12015   0.276E+02    0.966E+01
DAV:   6    -0.611093531482E+03   -0.59213E+02   -0.11289E+03 12450   0.138E+02    0.740E+01
DAV:   7    -0.620718012920E+03   -0.96245E+01   -0.54808E+02 12450   0.103E+02    0.507E+01
DAV:   8    -0.650988615125E+03   -0.30271E+02   -0.40450E+02 12465   0.836E+01    0.311E+01
DAV:   9    -0.674730368132E+03   -0.23742E+02   -0.29467E+02 12285   0.663E+01    0.171E+01
DAV:  10    -0.695685322527E+03   -0.20955E+02   -0.18121E+02 12465   0.393E+01    0.226E+01
DAV:  11    -0.705329108464E+03   -0.96438E+01   -0.89976E+01 12480   0.234E+01    0.303E+01
DAV:  12    -0.710319751621E+03   -0.49906E+01   -0.47228E+01 12405   0.168E+01    0.348E+01
DAV:  13    -0.713980740649E+03   -0.36610E+01   -0.27475E+01 12480   0.133E+01    0.390E+01
DAV:  14    -0.715261406071E+03   -0.12807E+01   -0.15994E+01 11895   0.961E+00    0.417E+01
DAV:  15    -0.714670647032E+03    0.59076E+00   -0.86222E+00 12435   0.703E+00    0.420E+01
DAV:  16    -0.708473329680E+03    0.61973E+01   -0.91395E+00 11745   0.793E+00    0.342E+01
DAV:  17    -0.706441318408E+03    0.20320E+01   -0.45486E+00 11415   0.982E+00    0.282E+01
DAV:  18    -0.703729702163E+03    0.27116E+01   -0.13997E+01 11145   0.821E+00    0.181E+01
DAV:  19    -0.704164929083E+03   -0.43523E+00   -0.21152E+00 11850   0.898E+00    0.173E+01
DAV:  20    -0.704238154267E+03   -0.73225E-01   -0.55711E-01 12450   0.351E+00    0.173E+01
DAV:  21    -0.704303707968E+03   -0.65554E-01   -0.20310E-01 11910   0.261E+00    0.173E+01
DAV:  22    -0.704448094644E+03   -0.14439E+00   -0.26896E-01 11535   0.627E+00    0.177E+01
DAV:  23    -0.704041725864E+03    0.40637E+00   -0.28426E-01 10965   0.120E+01    0.168E+01
DAV:  24    -0.703607007807E+03    0.43472E+00   -0.78357E-01 11160   0.164E+01    0.156E+01
DAV:  25    -0.704189482063E+03   -0.58247E+00   -0.39714E+00 11520   0.922E+00    0.148E+01
DAV:  26    -0.704771538123E+03   -0.58206E+00   -0.23785E+00 12030   0.673E+00    0.156E+01
DAV:  27    -0.704857550543E+03   -0.86012E-01   -0.46210E-01 11655   0.282E+00    0.164E+01
DAV:  28    -0.704714906855E+03    0.14264E+00   -0.20071E-01 11100   0.262E+00    0.163E+01
DAV:  29    -0.702556887677E+03    0.21580E+01   -0.45289E+00 10380   0.855E+00    0.125E+01
DAV:  30    -0.702545097325E+03    0.11790E-01   -0.19979E+00 12030   0.111E+01    0.974E+00
DAV:  31    -0.704228202736E+03   -0.16831E+01   -0.34086E+00 12300   0.622E+00    0.150E+01
DAV:  32    -0.704248177829E+03   -0.19975E-01   -0.41805E-01 11235   0.208E+00    0.159E+01
DAV:  33    -0.704104641925E+03    0.14354E+00   -0.84429E-02 12480   0.139E+00    0.153E+01
DAV:  34    -0.703857444303E+03    0.24720E+00   -0.94327E-02 11805   0.138E+00    0.147E+01
DAV:  35    -0.704742409151E+03   -0.88496E+00   -0.71562E-01 11190   0.302E+00    0.193E+01
DAV:  36    -0.704507155222E+03    0.23525E+00   -0.25486E-01 11550   0.187E+00    0.196E+01
DAV:  37    -0.704384411875E+03    0.12274E+00   -0.54495E-02 12060   0.151E+00    0.191E+01
DAV:  38    -0.704549285610E+03   -0.16487E+00   -0.91086E-02 11340   0.127E+00    0.213E+01
DAV:  39    -0.704081562892E+03    0.46772E+00   -0.44326E-01 11130   0.328E+00    0.232E+01
DAV:  40    -0.703078479550E+03    0.10031E+01   -0.70467E-01 11145   0.325E+00    0.203E+01
DAV:  41    -0.703075552589E+03    0.29270E-02   -0.73088E-02 11925   0.875E-01    0.196E+01
DAV:  42    -0.703142915208E+03   -0.67363E-01   -0.15242E-02 11895   0.596E-01    0.198E+01
DAV:  43    -0.703153562099E+03   -0.10647E-01   -0.40718E-03  9795   0.228E-01    0.198E+01
DAV:  44    -0.703140284423E+03    0.13278E-01   -0.35295E-03  7905   0.285E-01    0.198E+01
DAV:  45    -0.703026957708E+03    0.11333E+00   -0.14043E-02 10845   0.103E+00    0.193E+01
DAV:  46    -0.702799673129E+03    0.22728E+00   -0.52056E-02 11175   0.118E+00    0.193E+01
DAV:  47    -0.701585154750E+03    0.12145E+01   -0.15994E+01 10605   0.125E+01    0.120E+01
DAV:  48    -0.701621182439E+03   -0.36028E-01   -0.16009E+00 10995   0.395E+00    0.129E+01
DAV:  49    -0.701629203532E+03   -0.80211E-02   -0.41044E-01 12480   0.263E+00    0.125E+01
DAV:  50    -0.701636570877E+03   -0.73673E-02   -0.10239E-01 12465   0.149E+00    0.122E+01
DAV:  51    -0.701540987385E+03    0.95583E-01   -0.16299E-01 12405   0.195E+00    0.107E+01
DAV:  52    -0.701434767265E+03    0.10622E+00   -0.45589E-01 11625   0.318E+00    0.716E+00
DAV:  53    -0.701415138899E+03    0.19628E-01   -0.18710E-01 12120   0.188E+00    0.620E+00
DAV:  54    -0.701402628233E+03    0.12511E-01   -0.43116E-02 11760   0.897E-01    0.597E+00
DAV:  55    -0.701383720991E+03    0.18907E-01   -0.16149E-02 11925   0.708E-01    0.577E+00
DAV:  56    -0.701382338206E+03    0.13828E-02   -0.82206E-02 11775   0.834E-01    0.574E+00
DAV:  57    -0.701369476927E+03    0.12861E-01   -0.95179E-02 11940   0.930E-01    0.581E+00
DAV:  58    -0.701373004573E+03   -0.35276E-02   -0.50419E-03 11220   0.269E-01    0.582E+00
DAV:  59    -0.701373473334E+03   -0.46876E-03   -0.13600E-03  8955   0.194E-01    0.585E+00
DAV:  60    -0.701373393484E+03    0.79850E-04   -0.48034E-04  6420   0.116E-01    0.586E+00
DAV:  61    -0.701372208626E+03    0.11849E-02   -0.54134E-04  6180   0.130E-01    0.580E+00
DAV:  62    -0.701374868418E+03   -0.26598E-02   -0.33795E-02 10710   0.104E+00    0.632E+00
DAV:  63    -0.701359146508E+03    0.15722E-01   -0.19321E-02 11730   0.980E-01    0.539E+00
DAV:  64    -0.701358802531E+03    0.34398E-03   -0.10774E-02 11985   0.562E-01    0.503E+00
DAV:  65    -0.701350129336E+03    0.86732E-02   -0.99687E-03 11925   0.521E-01    0.445E+00
DAV:  66    -0.701344296181E+03    0.58332E-02   -0.73656E-03 11970   0.478E-01    0.417E+00
DAV:  67    -0.701349822474E+03   -0.55263E-02   -0.60312E-02 11970   0.941E-01    0.493E+00
DAV:  68    -0.701349375767E+03    0.44671E-03   -0.57721E-03 11295   0.332E-01    0.503E+00
DAV:  69    -0.701348821384E+03    0.55438E-03   -0.83807E-04  9315   0.188E-01    0.498E+00
DAV:  70    -0.701348519602E+03    0.30178E-03   -0.54757E-04  6135   0.134E-01    0.499E+00
DAV:  71    -0.701345273790E+03    0.32458E-02   -0.75987E-03 10725   0.406E-01    0.488E+00
DAV:  72    -0.701340899091E+03    0.43747E-02   -0.94608E-03 11865   0.722E-01    0.440E+00
DAV:  73    -0.701337863263E+03    0.30358E-02   -0.35691E-03 11505   0.389E-01    0.421E+00
DAV:  74    -0.701336417119E+03    0.14461E-02   -0.64884E-04  8520   0.241E-01    0.413E+00
DAV:  75    -0.701322099688E+03    0.14317E-01   -0.13323E-02 11955   0.180E+00    0.330E+00
DAV:  76    -0.701309562800E+03    0.12537E-01   -0.34387E-02 11760   0.128E+00    0.243E+00
DAV:  77    -0.701307207343E+03    0.23555E-02   -0.28615E-02 10905   0.949E-01    0.177E+00
DAV:  78    -0.701305353285E+03    0.18541E-02   -0.14008E-02 12300   0.671E-01    0.117E+00
DAV:  79    -0.701305500969E+03   -0.14768E-03   -0.83772E-03 11580   0.480E-01    0.906E-01
DAV:  80    -0.701305363182E+03    0.13779E-03   -0.45563E-03 11070   0.396E-01    0.742E-01
DAV:  81    -0.701305243132E+03    0.12005E-03   -0.17992E-03 10410   0.240E-01    0.620E-01
DAV:  82    -0.701305123972E+03    0.11916E-03   -0.10451E-03  8775   0.194E-01    0.465E-01
DAV:  83    -0.701305060416E+03    0.63556E-04   -0.74700E-04  8085   0.137E-01    0.375E-01
DAV:  84    -0.701305153394E+03   -0.92977E-04   -0.49464E-04  8505   0.112E-01    0.296E-01
DAV:  85    -0.701305273460E+03   -0.12007E-03   -0.22508E-04  6090   0.126E-01    0.232E-01
DAV:  86    -0.701305351265E+03   -0.77805E-04   -0.32363E-04  6900   0.967E-02    0.180E-01
DAV:  87    -0.701305440299E+03   -0.89034E-04   -0.21412E-04  6570   0.115E-01    0.147E-01
DAV:  88    -0.701305445600E+03   -0.53013E-05   -0.13798E-04  5385   0.978E-02
   1 F= -.70130545E+03 E0= -.70122863E+03  d E =-.153641E+00

  FREE ENERGIE OF THE ION-ELECTRON SYSTEM (eV)
  ---------------------------------------------------
  free  energy   TOTEN  =      -701.30544560 eV

  energy  without entropy=     -701.15180464  energy(sigma->0) =     -701.22862512

 dipolmoment           0.000000      0.000000     -0.009010 electrons x Angstroem
```

With CO₂:

```
       N       E                     dE             d eps       ncg     rms          rms(c)
DAV:   1    -0.771900863382E+03   -0.77190E+03   -0.97445E+01 12240   0.462E+01    0.448E+01
DAV:   2    -0.828946580692E+03   -0.57046E+02   -0.32655E+02 11865   0.104E+02    0.831E+01
DAV:   3    -0.730954200694E+03    0.97992E+02   -0.14309E+02 12825   0.785E+01    0.223E+01
DAV:   4    -0.741933212720E+03   -0.10979E+02   -0.40242E+01 12840   0.408E+01    0.366E+01
DAV:   5    -0.736353585918E+03    0.55796E+01   -0.58563E+01 13245   0.301E+01    0.255E+01
DAV:   6    -0.731365868755E+03    0.49877E+01   -0.16780E+01 12540   0.128E+01    0.127E+01
DAV:   7    -0.731808264673E+03   -0.44240E+00   -0.24633E+00 13035   0.556E+00    0.121E+01
DAV:   8    -0.731853648755E+03   -0.45384E-01   -0.63367E-01 12945   0.672E+00    0.106E+01
DAV:   9    -0.731725569423E+03    0.12808E+00   -0.60249E-01 12855   0.331E+00    0.905E+00
DAV:  10    -0.731384979711E+03    0.34059E+00   -0.86198E-01 12495   0.459E+00    0.698E+00
DAV:  11    -0.731331150692E+03    0.53829E-01   -0.33704E-01 13080   0.356E+00    0.598E+00
DAV:  12    -0.731219666449E+03    0.11148E+00   -0.16605E-01 13095   0.219E+00    0.378E+00
DAV:  13    -0.731206959010E+03    0.12707E-01   -0.14437E-01 12915   0.149E+00    0.305E+00
DAV:  14    -0.731170854311E+03    0.36105E-01   -0.87093E-02 12585   0.115E+00    0.212E+00
DAV:  15    -0.731164750270E+03    0.61040E-02   -0.26593E-02 12555   0.867E-01    0.199E+00
DAV:  16    -0.731150841893E+03    0.13908E-01   -0.78758E-02 10650   0.125E+00    0.146E+00
DAV:  17    -0.731152893194E+03   -0.20513E-02   -0.14059E-02 12015   0.542E-01    0.141E+00
DAV:  18    -0.731149399374E+03    0.34938E-02   -0.59094E-03 11400   0.360E-01    0.131E+00
DAV:  19    -0.731147445502E+03    0.19539E-02   -0.58631E-03 10755   0.390E-01    0.136E+00
DAV:  20    -0.731147947412E+03   -0.50191E-03   -0.37669E-03 11085   0.298E-01    0.110E+00
DAV:  21    -0.731148095362E+03   -0.14795E-03   -0.12652E-02 11415   0.557E-01    0.598E-01
DAV:  22    -0.731147087574E+03    0.10078E-02   -0.60812E-03 11490   0.562E-01    0.417E-01
DAV:  23    -0.731147414844E+03   -0.32727E-03   -0.20103E-03 11430   0.186E-01    0.228E-01
DAV:  24    -0.731148022855E+03   -0.60801E-03   -0.65569E-04  7995   0.194E-01    0.163E-01
DAV:  25    -0.731148817049E+03   -0.79419E-03   -0.16106E-03  8940   0.159E-01    0.100E-01
DAV:  26    -0.731149379972E+03   -0.56292E-03   -0.35208E-04  7335   0.115E-01    0.969E-02
DAV:  27    -0.731149931047E+03   -0.55107E-03   -0.13794E-04  6240   0.838E-02    0.923E-02
DAV:  28    -0.731150196475E+03   -0.26543E-03   -0.13997E-04  6105   0.946E-02    0.517E-02
DAV:  29    -0.731150363384E+03   -0.16691E-03   -0.12750E-04  5760   0.669E-02    0.259E-02
DAV:  30    -0.731150435474E+03   -0.72090E-04   -0.22644E-05  5070   0.746E-02    0.244E-02
DAV:  31    -0.731150629056E+03   -0.19358E-03   -0.95438E-05  6015   0.609E-02    0.188E-02
DAV:  32    -0.731150770866E+03   -0.14181E-03   -0.45263E-05  5610   0.635E-02    0.138E-02
DAV:  33    -0.731150874363E+03   -0.10350E-03   -0.10967E-04  6030   0.555E-02    0.151E-02
DAV:  34    -0.731150882887E+03   -0.85236E-05   -0.14883E-05  4935   0.635E-02
   1 F= -.73115088E+03 E0= -.73108341E+03  d E =-.134954E+00

  FREE ENERGIE OF THE ION-ELECTRON SYSTEM (eV)
  ---------------------------------------------------
  free  energy   TOTEN  =      -731.15088289 eV

  energy  without entropy=     -731.01592852  energy(sigma->0) =     -731.08340570

 dipolmoment           0.000000      0.000000      0.015473 electrons x Angstroem

 POSITION                                       TOTAL-FORCE (eV/Angst)
 -----------------------------------------------------------------------------------
      2.06940      2.62458     20.72349        -0.207901      0.058241     -0.384553
      2.04520      1.24343     20.50098         0.283668     -0.039661      0.305552
      3.27828      3.07627     21.13203        -0.019247     -0.212096      0.153210
      2.42972      1.67711     10.77370         0.031184      0.017665     -0.031844
     11.15216      7.49909     18.30945        -0.049307      0.059361      0.089591
      8.68793      5.99680      8.36981        -0.104461     -0.071274     -0.229850
      5.23241      7.19729      8.99403         0.091837      0.092150      0.083855
      8.58504      2.34014      8.99403         0.119543      0.043212      0.082024
      3.21503      4.26163      9.22858        -0.222624      0.004934      0.123072
      5.12477      1.49487      9.22858        -0.070543     -0.206757      0.124090
     10.77667      7.43855     10.91002         0.000054     -0.004233      0.146399
      6.22382      4.29596     11.15258         0.109935      0.068320      0.048799
      5.16582      7.41658     12.92749         0.066843      0.026894     -0.016241
      8.76647      2.20011     12.92749         0.051404      0.060694     -0.024203
      5.26481      1.39782     12.96538        -0.013328      0.006027     -0.036388
      3.17394      4.42699     12.96538         0.008448     -0.005584     -0.041779
      8.11947      5.60443     13.84740         0.000195      0.007840      0.069558
      5.57228      3.84624     15.38051         0.017689      0.068737     -0.112927
      1.92758      5.02368     16.26252         0.057332     -0.058487      0.015738
      5.38075      0.02087     16.26252         0.002437      0.178749     -0.057554
      8.52593      2.03408     16.30041        -0.127404     -0.117838      0.002015
      4.92529      7.25056     16.30041         0.027373     -0.087710     -0.228544
      7.52511      5.21619     18.05632        -0.246758     -0.239388     -0.016656
      2.93558      2.00723     18.38476        -0.130757      0.282371     -0.045015
      2.00050      4.93418     20.20056         0.045312     -0.109979     -0.039947
      8.73744      7.98062     19.96697         0.113707      0.092071     -0.083701
      5.11597      7.15479     20.10604        -0.059008     -0.019433     -0.051217
      8.49831      2.20234     20.07786        -0.006044     -0.072899     -0.021914
      5.31498      3.61622     20.94543         0.035015     -0.013595      0.081557
      6.13996      4.23808      8.01164        -0.090458     -0.060395      0.027224
      7.55927      7.14007     11.05655         0.052838     -0.078946     -0.047170
      9.35667      4.53607     11.05655        -0.057993      0.074817     -0.028352
     10.79829      7.45347     14.21252         0.027224      0.010145     -0.165035
      2.89347      1.99720     15.01538        -0.004357      0.027803      0.102821
      4.32945      4.90862     18.15825         0.129629     -0.011046     -0.014925
      6.08460      2.36218     18.13380         0.094118      0.121376      0.053422
      7.70582      5.39622     21.16709         0.044406      0.107914      0.168887
 -----------------------------------------------------------------------------------
    total drift:                                0.015048      0.007535     -0.006223
```

For CO₂ alone:

```
  FREE ENERGIE OF THE ION-ELECTRON SYSTEM (eV)
  ---------------------------------------------------
  free  energy   TOTEN  =       -25.19075556 eV

  energy  without entropy=      -25.19075556  energy(sigma->0) =      -25.19075556
```

So E = −731.0834 − (−701.2286) − (−25.1908) = −4.664 eV, against PET-MAD's −4.527. The largest force on the molecule's atoms is 0.44 eV/Å.

With CO:

```
       N       E                     dE             d eps       ncg     rms          rms(c)
DAV:   1    -0.133670471821E+04   -0.13367E+04   -0.15148E+03 12480   0.318E+02    0.102E+02
DAV:   2    -0.525306601920E+04   -0.39164E+04   -0.56137E+04 11460   0.490E+02    0.134E+03
DAV:   3    -0.537541017003E+04   -0.12234E+03   -0.17543E+04 12480   0.703E+02    0.845E+02
DAV:   4    -0.105501236601E+04    0.43204E+04   -0.43319E+03 12480   0.496E+02    0.205E+02
DAV:   5    -0.119529239070E+03    0.93548E+03   -0.82217E+03 12105   0.522E+02    0.976E+01
DAV:   6    -0.405773091090E+03   -0.28624E+03   -0.41034E+03 12405   0.444E+02    0.556E+01
DAV:   7    -0.637588376940E+03   -0.23182E+03   -0.21986E+03 12345   0.160E+02    0.314E+01
DAV:   8    -0.748328761539E+03   -0.11074E+03   -0.11454E+03 12285   0.145E+02    0.607E+01
DAV:   9    -0.802563586995E+03   -0.54235E+02   -0.51594E+02 11940   0.661E+01    0.827E+01
DAV:  10    -0.821507057868E+03   -0.18943E+02   -0.23702E+02 12480   0.471E+01    0.934E+01
DAV:  11    -0.852611706935E+03   -0.31105E+02   -0.14223E+02 12480   0.309E+01    0.104E+02
DAV:  12    -0.859225906841E+03   -0.66142E+01   -0.78974E+01 12450   0.250E+01    0.110E+02
DAV:  13    -0.879061331400E+03   -0.19835E+02   -0.54047E+01 12375   0.207E+01    0.117E+02
DAV:  14    -0.876322796624E+03    0.27385E+01   -0.28342E+01 12240   0.173E+01    0.119E+02
DAV:  15    -0.884664119699E+03   -0.83413E+01   -0.16893E+01 12435   0.110E+01    0.122E+02
DAV:  16    -0.899122578666E+03   -0.14458E+02   -0.12764E+01 11820   0.136E+01    0.127E+02
DAV:  17    -0.818792646338E+03    0.80330E+02   -0.48249E+01 11565   0.227E+01    0.104E+02
DAV:  18    -0.787372231398E+03    0.31420E+02   -0.28754E+01 11760   0.284E+01    0.879E+01
DAV:  19    -0.761977654746E+03    0.25395E+02   -0.30720E+01 11655   0.217E+01    0.736E+01
DAV:  20    -0.736309386223E+03    0.25668E+02   -0.64652E+01 11490   0.224E+01    0.563E+01
DAV:  21    -0.738629590502E+03   -0.23202E+01   -0.15692E+01 12210   0.185E+01    0.566E+01
DAV:  22    -0.737816263423E+03    0.81333E+00   -0.48906E+00 12465   0.839E+00    0.555E+01
DAV:  23    -0.737427190440E+03    0.38907E+00   -0.19721E+00 12135   0.756E+00    0.535E+01
DAV:  24    -0.733716495609E+03    0.37107E+01   -0.31411E+00 11010   0.905E+00    0.477E+01
DAV:  25    -0.732460834528E+03    0.12557E+01   -0.32874E+00 12315   0.100E+01    0.432E+01
DAV:  26    -0.728410305630E+03    0.40505E+01   -0.89049E+00 12120   0.148E+01    0.374E+01
DAV:  27    -0.726509702987E+03    0.19006E+01   -0.55020E+00 12180   0.124E+01    0.328E+01
DAV:  28    -0.727474224542E+03   -0.96452E+00   -0.15680E+00 12405   0.100E+01    0.328E+01
DAV:  29    -0.727765962920E+03   -0.29174E+00   -0.46597E-01 12375   0.269E+00    0.335E+01
DAV:  30    -0.727214935610E+03    0.55103E+00   -0.88381E-01 10770   0.513E+00    0.304E+01
DAV:  31    -0.725702170600E+03    0.15128E+01   -0.63746E+00 10815   0.134E+01    0.221E+01
DAV:  32    -0.725260728930E+03    0.44144E+00   -0.80145E+00 11625   0.170E+01    0.169E+01
DAV:  33    -0.725601914143E+03   -0.34119E+00   -0.27676E+00 12330   0.767E+00    0.162E+01
DAV:  34    -0.725694314928E+03   -0.92401E-01   -0.14991E+00 12480   0.631E+00    0.160E+01
DAV:  35    -0.725276590627E+03    0.41772E+00   -0.75364E-01 11265   0.583E+00    0.156E+01
DAV:  36    -0.724993444684E+03    0.28315E+00   -0.21597E+00 11835   0.111E+01    0.146E+01
DAV:  37    -0.725213764258E+03   -0.22032E+00   -0.13561E+00 12150   0.734E+00    0.135E+01
DAV:  38    -0.724541870647E+03    0.67189E+00   -0.11695E+00 11895   0.912E+00    0.123E+01
DAV:  39    -0.723210177230E+03    0.13317E+01   -0.16963E+00 11550   0.103E+01    0.978E+00
DAV:  40    -0.722853598526E+03    0.35658E+00   -0.98330E-01 11925   0.536E+00    0.859E+00
DAV:  41    -0.722861012646E+03   -0.74141E-02   -0.24083E-01 12120   0.219E+00    0.855E+00
DAV:  42    -0.722803553050E+03    0.57460E-01   -0.11368E-01 12405   0.149E+00    0.854E+00
DAV:  43    -0.722825174521E+03   -0.21621E-01   -0.46802E-02 11265   0.108E+00    0.853E+00
DAV:  44    -0.722682669247E+03    0.14251E+00   -0.35979E-01 11130   0.479E+00    0.764E+00
DAV:  45    -0.722996148744E+03   -0.31348E+00   -0.14888E+00 11295   0.597E+00    0.883E+00
DAV:  46    -0.722872845304E+03    0.12330E+00   -0.36916E-01 11310   0.244E+00    0.880E+00
DAV:  47    -0.723787389017E+03   -0.91454E+00   -0.23636E+01 10725   0.255E+01    0.208E+01
DAV:  48    -0.724152950488E+03   -0.36556E+00   -0.38034E+00 11325   0.664E+00    0.237E+01
DAV:  49    -0.723823286870E+03    0.32966E+00   -0.96162E-01 12450   0.449E+00    0.223E+01
DAV:  50    -0.723698666832E+03    0.12462E+00   -0.58800E-01 11850   0.332E+00    0.219E+01
DAV:  51    -0.723162501719E+03    0.53617E+00   -0.13500E+00 12210   0.421E+00    0.207E+01
DAV:  52    -0.724303128016E+03   -0.11406E+01   -0.16243E+01 11880   0.185E+01    0.140E+01
DAV:  53    -0.723972572577E+03    0.33056E+00   -0.20638E+00 11625   0.466E+00    0.131E+01
DAV:  54    -0.723728784598E+03    0.24379E+00   -0.75456E-01 12255   0.327E+00    0.132E+01
DAV:  55    -0.723712200787E+03    0.16584E-01   -0.93343E-01 11115   0.314E+00    0.124E+01
DAV:  56    -0.724090045686E+03   -0.37784E+00   -0.57419E-01 12105   0.285E+00    0.121E+01
DAV:  57    -0.722863010445E+03    0.12270E+01   -0.70370E+00 11595   0.891E+00    0.148E+01
DAV:  58    -0.722818333460E+03    0.44677E-01   -0.83975E-01 11985   0.390E+00    0.147E+01
DAV:  59    -0.722668692771E+03    0.14964E+00   -0.18206E-01 12480   0.261E+00    0.139E+01
DAV:  60    -0.722365052052E+03    0.30364E+00   -0.40995E-01 12240   0.341E+00    0.124E+01
DAV:  61    -0.722205750874E+03    0.15930E+00   -0.48127E-01 12180   0.271E+00    0.105E+01
DAV:  62    -0.723034263551E+03   -0.82851E+00   -0.72620E+00 11670   0.114E+01    0.146E+01
DAV:  63    -0.722310724282E+03    0.72354E+00   -0.23401E+00 11685   0.434E+00    0.113E+01
DAV:  64    -0.722221435034E+03    0.89289E-01   -0.42660E-01 12405   0.273E+00    0.982E+00
DAV:  65    -0.722272307226E+03   -0.50872E-01   -0.25141E-01 11460   0.268E+00    0.918E+00
DAV:  66    -0.722322632934E+03   -0.50326E-01   -0.92619E-02 12000   0.155E+00    0.937E+00
DAV:  67    -0.721932538189E+03    0.39009E+00   -0.13850E+00 10770   0.528E+00    0.742E+00
DAV:  68    -0.721919476265E+03    0.13062E-01   -0.55403E-01 11700   0.301E+00    0.510E+00
DAV:  69    -0.721795012979E+03    0.12446E+00   -0.72881E-01 12180   0.242E+00    0.329E+00
DAV:  70    -0.721787865196E+03    0.71478E-02   -0.14712E-01 11895   0.189E+00    0.308E+00
DAV:  71    -0.721780955711E+03    0.69095E-02   -0.64994E-02 12180   0.156E+00    0.257E+00
DAV:  72    -0.721784778308E+03   -0.38226E-02   -0.88694E-02 11835   0.129E+00    0.216E+00
DAV:  73    -0.721779601554E+03    0.51768E-02   -0.58237E-02 11460   0.801E-01    0.189E+00
DAV:  74    -0.721779514253E+03    0.87300E-04   -0.15583E-02 11100   0.582E-01    0.160E+00
DAV:  75    -0.721781909390E+03   -0.23951E-02   -0.18244E-02 11595   0.676E-01    0.143E+00
DAV:  76    -0.721784373877E+03   -0.24645E-02   -0.13075E-02 11115   0.585E-01    0.134E+00
DAV:  77    -0.721786486486E+03   -0.21126E-02   -0.13462E-02 11265   0.829E-01    0.138E+00
DAV:  78    -0.721783313146E+03    0.31733E-02   -0.10201E-02 11295   0.520E-01    0.125E+00
DAV:  79    -0.721784079712E+03   -0.76657E-03   -0.37998E-03 10050   0.298E-01    0.117E+00
DAV:  80    -0.721783403048E+03    0.67666E-03   -0.14774E-03  9090   0.227E-01    0.104E+00
DAV:  81    -0.721783400796E+03    0.22524E-05   -0.15818E-03 10920   0.284E-01    0.796E-01
DAV:  82    -0.721782672499E+03    0.72830E-03   -0.10899E-02 11040   0.590E-01    0.390E-01
DAV:  83    -0.721783088053E+03   -0.41555E-03   -0.27684E-03 10860   0.355E-01    0.316E-01
DAV:  84    -0.721783024413E+03    0.63640E-04   -0.47893E-04  8130   0.155E-01    0.256E-01
DAV:  85    -0.721782906741E+03    0.11767E-03   -0.10568E-03  8580   0.186E-01    0.209E-01
DAV:  86    -0.721782815787E+03    0.90954E-04   -0.75225E-04  9180   0.154E-01    0.154E-01
DAV:  87    -0.721782846917E+03   -0.31130E-04   -0.13657E-03  7695   0.202E-01    0.126E-01
DAV:  88    -0.721782850422E+03   -0.35050E-05   -0.34764E-04  5010   0.113E-01
   1 F= -.72178285E+03 E0= -.72171480E+03  d E =-.136104E+00

  FREE ENERGIE OF THE ION-ELECTRON SYSTEM (eV)
  ---------------------------------------------------
  free  energy   TOTEN  =      -721.78285042 eV

  energy  without entropy=     -721.64674643  energy(sigma->0) =     -721.71479843

 dipolmoment           0.000000      0.000000      0.017458 electrons x Angstroem

 POSITION                                       TOTAL-FORCE (eV/Angst)
 -----------------------------------------------------------------------------------
      2.43505      2.77108     20.53682        -0.266120      0.209822      0.080074
      2.14958      1.36209     20.49248         0.319700     -0.246820     -0.111192
      2.42972      1.67711     10.77370         0.031806      0.019754     -0.031789
     11.18404      7.63220     18.33822        -0.020665     -0.002977      0.054066
      8.68793      5.99680      8.36981        -0.103294     -0.078139     -0.238869
      5.23241      7.19729      8.99403         0.084726      0.087307      0.088086
      8.58504      2.34014      8.99403         0.113372      0.051739      0.085179
      3.21503      4.26163      9.22858        -0.215960      0.001650      0.122628
      5.12477      1.49487      9.22858        -0.074573     -0.199734      0.129509
     10.77667      7.43855     10.91002         0.001674      0.006242      0.144952
      6.22382      4.29596     11.15258         0.109814      0.069878      0.056153
      5.16582      7.41658     12.92749         0.077224      0.014381     -0.005441
      8.76647      2.20011     12.92749         0.038547      0.064271     -0.036095
      5.26481      1.39782     12.96538        -0.014457      0.005064     -0.039715
      3.17394      4.42699     12.96538        -0.006603      0.007993     -0.055735
      8.11947      5.60443     13.84740         0.004073      0.007211      0.065445
      5.57228      3.84624     15.38051         0.015877     -0.012824      0.066052
      1.92758      5.02368     16.26252         0.037734      0.078452     -0.049616
      5.38075      0.02087     16.26252         0.082065      0.110499      0.002588
      8.52593      2.03408     16.30041        -0.206917     -0.060465      0.088344
      4.92529      7.25056     16.30041         0.001730     -0.104188     -0.222051
      7.51321      5.18683     18.05819        -0.254203     -0.183808     -0.033466
      2.95517      2.02506     18.29836        -0.069687      0.073720      0.021220
      1.99951      4.95563     20.10280        -0.107516     -0.177076     -0.009741
      8.71808      7.91221     19.99656         0.113636      0.068733     -0.126056
      5.10915      7.22020     20.13533        -0.117321     -0.071160     -0.049833
      8.62741      2.24787     20.20252         0.191516      0.035021     -0.005832
      4.92879      3.47717     20.91484         0.045960     -0.001961      0.062503
      6.13996      4.23808      8.01164        -0.093560     -0.063802      0.025938
      7.55927      7.14007     11.05655         0.050852     -0.087418     -0.038483
      9.35667      4.53607     11.05655        -0.061275      0.085854     -0.033155
     10.79829      7.45347     14.21252         0.039932      0.022823     -0.170407
      2.89347      1.99720     15.01538         0.006964      0.012142      0.005076
      4.35746      4.92013     18.14716         0.153658      0.043801     -0.032550
      6.13414      2.32697     18.20496         0.073083      0.086268      0.044634
      7.54180      5.26320     21.14580         0.018208      0.127747      0.147580
 -----------------------------------------------------------------------------------
    total drift:                                0.018681     -0.003154     -0.017644
```

For CO alone:

```
  FREE ENERGIE OF THE ION-ELECTRON SYSTEM (eV)
  ---------------------------------------------------
  free  energy   TOTEN  =       -16.20059487 eV

  energy  without entropy=      -16.20059487  energy(sigma->0) =      -16.20059487
```

So E = −721.7148 − (−701.2286) − (−16.2006) = −4.286 eV, against PET-MAD's −4.003. The largest force on the molecule's atoms is 0.42 eV/Å.

With H₂O, split:

```
       N       E                     dE             d eps       ncg     rms          rms(c)
DAV:   1    -0.132005752263E+04   -0.13201E+04   -0.14639E+03 12000   0.242E+02    0.130E+02
DAV:   2    -0.716159962039E+04   -0.58415E+04   -0.79391E+04 10920   0.423E+02    0.130E+03
DAV:   3    -0.712638297883E+04    0.35217E+02   -0.23102E+04 12480   0.866E+02    0.840E+02
DAV:   4    -0.172762753097E+04    0.53988E+04   -0.56019E+03 12465   0.757E+02    0.260E+02
DAV:   5    -0.736797400688E+02    0.16539E+04   -0.97162E+03 11880   0.845E+02    0.134E+02
DAV:   6    -0.365294067721E+03   -0.29161E+03   -0.64405E+03 12435   0.627E+02    0.673E+01
DAV:   7    -0.646311144179E+03   -0.28102E+03   -0.31985E+03 12405   0.254E+02    0.386E+01
DAV:   8    -0.731810709654E+03   -0.85500E+02   -0.11322E+03 12225   0.167E+02    0.474E+01
DAV:   9    -0.753539709849E+03   -0.21729E+02   -0.36154E+02 12465   0.689E+01    0.525E+01
DAV:  10    -0.757219591653E+03   -0.36799E+01   -0.13372E+02 12480   0.447E+01    0.473E+01
DAV:  11    -0.748000679419E+03    0.92189E+01   -0.13725E+02 12345   0.478E+01    0.353E+01
DAV:  12    -0.746001988597E+03    0.19987E+01   -0.51849E+01 11730   0.427E+01    0.327E+01
DAV:  13    -0.740657050246E+03    0.53449E+01   -0.21313E+01 12000   0.240E+01    0.305E+01
DAV:  14    -0.737898903967E+03    0.27581E+01   -0.89943E+00 12480   0.146E+01    0.278E+01
DAV:  15    -0.734435702459E+03    0.34632E+01   -0.11101E+01 12480   0.125E+01    0.243E+01
DAV:  16    -0.733172559383E+03    0.12631E+01   -0.43803E+00 12465   0.875E+00    0.237E+01
DAV:  17    -0.732984745753E+03    0.18781E+00   -0.13087E+00 11640   0.375E+00    0.233E+01
DAV:  18    -0.732522310905E+03    0.46243E+00   -0.19606E+00 12165   0.480E+00    0.221E+01
DAV:  19    -0.730198425039E+03    0.23239E+01   -0.15016E+01 11475   0.117E+01    0.224E+01
DAV:  20    -0.726176853029E+03    0.40216E+01   -0.45968E+00 11475   0.154E+01    0.196E+01
DAV:  21    -0.723865420559E+03    0.23114E+01   -0.86517E+00 12180   0.101E+01    0.128E+01
DAV:  22    -0.723786185063E+03    0.79235E-01   -0.56340E+00 11985   0.695E+00    0.124E+01
DAV:  23    -0.723654135119E+03    0.13205E+00   -0.64217E-01 11190   0.273E+00    0.126E+01
DAV:  24    -0.723655739312E+03   -0.16042E-02   -0.15806E-01 12360   0.183E+00    0.127E+01
DAV:  25    -0.723334016914E+03    0.32172E+00   -0.38400E-01 11265   0.252E+00    0.112E+01
DAV:  26    -0.721793540598E+03    0.15405E+01   -0.10307E+01 10965   0.141E+01    0.113E+01
DAV:  27    -0.721039596735E+03    0.75394E+00   -0.30188E+00 11880   0.847E+00    0.916E+00
DAV:  28    -0.720888153958E+03    0.15144E+00   -0.73395E-01 12090   0.424E+00    0.779E+00
DAV:  29    -0.720865804428E+03    0.22350E-01   -0.12391E-01 11550   0.149E+00    0.757E+00
DAV:  30    -0.720822162183E+03    0.43642E-01   -0.19047E-01 11700   0.226E+00    0.824E+00
DAV:  31    -0.720580170632E+03    0.24199E+00   -0.18253E+00 11130   0.546E+00    0.410E+00
DAV:  32    -0.720607397068E+03   -0.27226E-01   -0.32103E-01 11385   0.230E+00    0.355E+00
DAV:  33    -0.720606659463E+03    0.73760E-03   -0.48775E-02 12150   0.108E+00    0.351E+00
DAV:  34    -0.720608421358E+03   -0.17619E-02   -0.11497E-02 10725   0.459E-01    0.353E+00
DAV:  35    -0.720593198795E+03    0.15223E-01   -0.90126E-03  8355   0.714E-01    0.347E+00
DAV:  36    -0.720574552082E+03    0.18647E-01   -0.33558E-02 11700   0.134E+00    0.317E+00
DAV:  37    -0.720594107360E+03   -0.19555E-01   -0.10394E-01 11790   0.271E+00    0.356E+00
DAV:  38    -0.720563527803E+03    0.30580E-01   -0.10075E-01 12090   0.138E+00    0.357E+00
DAV:  39    -0.720632877173E+03   -0.69349E-01   -0.88531E-02 12105   0.161E+00    0.447E+00
DAV:  40    -0.720586943431E+03    0.45934E-01   -0.37783E-02 11730   0.814E-01    0.403E+00
DAV:  41    -0.720563368623E+03    0.23575E-01   -0.26577E-02 11955   0.100E+00    0.349E+00
DAV:  42    -0.720558267256E+03    0.51014E-02   -0.69458E-03 12075   0.441E-01    0.331E+00
DAV:  43    -0.720558305270E+03   -0.38014E-04   -0.96665E-04  9225   0.185E-01    0.332E+00
DAV:  44    -0.720558784753E+03   -0.47948E-03   -0.23864E-04  6285   0.104E-01    0.332E+00
DAV:  45    -0.720557305516E+03    0.14792E-02   -0.23560E-04  6360   0.101E-01    0.329E+00
DAV:  46    -0.720564679120E+03   -0.73736E-02   -0.44135E-03  7335   0.271E-01    0.346E+00
DAV:  47    -0.720867974049E+03   -0.30329E+00   -0.19331E+00 11640   0.842E+00    0.109E+01
DAV:  48    -0.720882131716E+03   -0.14158E-01   -0.32286E-01 10830   0.251E+00    0.119E+01
DAV:  49    -0.720879311513E+03    0.28202E-02   -0.47823E-02 12480   0.126E+00    0.119E+01
DAV:  50    -0.720900888074E+03   -0.21577E-01   -0.13592E-02 11205   0.621E-01    0.121E+01
DAV:  51    -0.720886167929E+03    0.14720E-01   -0.44860E-03 10500   0.315E-01    0.120E+01
DAV:  52    -0.720582422376E+03    0.30375E+00   -0.32020E+00 11610   0.399E+00    0.704E+00
DAV:  53    -0.720605361270E+03   -0.22939E-01   -0.23178E-01 10830   0.174E+00    0.673E+00
DAV:  54    -0.720628741414E+03   -0.23380E-01   -0.57072E-02 12480   0.154E+00    0.660E+00
DAV:  55    -0.720680673280E+03   -0.51932E-01   -0.83136E-02 11520   0.197E+00    0.657E+00
DAV:  56    -0.720678629614E+03    0.20437E-02   -0.11970E-01 11940   0.167E+00    0.614E+00
DAV:  57    -0.720664557610E+03    0.14072E-01   -0.24030E-02 12165   0.867E-01    0.580E+00
DAV:  58    -0.720654741515E+03    0.98161E-02   -0.12658E-02 11550   0.682E-01    0.550E+00
DAV:  59    -0.720678401095E+03   -0.23660E-01   -0.44901E-02 11655   0.640E-01    0.572E+00
DAV:  60    -0.720687955740E+03   -0.95546E-02   -0.17632E-02 12075   0.668E-01    0.567E+00
DAV:  61    -0.720692955417E+03   -0.49997E-02   -0.47503E-03 11190   0.389E-01    0.559E+00
DAV:  62    -0.720713034554E+03   -0.20079E-01   -0.12483E-01 10935   0.214E+00    0.486E+00
DAV:  63    -0.720803804211E+03   -0.90770E-01   -0.19836E-01 11700   0.299E+00    0.592E+00
DAV:  64    -0.720804631154E+03   -0.82694E-03   -0.46690E-02 11865   0.105E+00    0.615E+00
DAV:  65    -0.720814854345E+03   -0.10223E-01   -0.13677E-02 12375   0.637E-01    0.624E+00
DAV:  66    -0.720824169131E+03   -0.93148E-02   -0.45850E-03 10650   0.366E-01    0.633E+00
DAV:  67    -0.720850884270E+03   -0.26715E-01   -0.31745E-02 10980   0.841E-01    0.693E+00
DAV:  68    -0.720857911919E+03   -0.70276E-02   -0.10827E-02 11895   0.491E-01    0.695E+00
DAV:  69    -0.720823456893E+03    0.34455E-01   -0.48733E-03 11985   0.381E-01    0.670E+00
DAV:  70    -0.720794391521E+03    0.29065E-01   -0.11541E-02 11655   0.474E-01    0.616E+00
DAV:  71    -0.720747953056E+03    0.46438E-01   -0.16545E-02 11850   0.598E-01    0.566E+00
DAV:  72    -0.720730090608E+03    0.17862E-01   -0.77769E-03 10890   0.449E-01    0.548E+00
DAV:  73    -0.720720243225E+03    0.98474E-02   -0.40803E-03 10035   0.332E-01    0.528E+00
DAV:  74    -0.720715136164E+03    0.51071E-02   -0.16174E-03 11370   0.220E-01    0.520E+00
DAV:  75    -0.720712982454E+03    0.21537E-02   -0.62966E-04  7755   0.140E-01    0.517E+00
DAV:  76    -0.720695394239E+03    0.17588E-01   -0.23068E-03  8520   0.289E-01    0.504E+00
DAV:  77    -0.720479130231E+03    0.21626E+00   -0.17916E+00 11580   0.853E+00    0.352E+00
DAV:  78    -0.720495238143E+03   -0.16108E-01   -0.41574E-01 11280   0.273E+00    0.229E+00
DAV:  79    -0.720502913598E+03   -0.76755E-02   -0.54320E-02 12480   0.137E+00    0.204E+00
DAV:  80    -0.720495286255E+03    0.76273E-02   -0.28906E-02 11880   0.845E-01    0.147E+00
DAV:  81    -0.720490616559E+03    0.46697E-02   -0.11821E-02 11685   0.486E-01    0.108E+00
DAV:  82    -0.720493601650E+03   -0.29851E-02   -0.29567E-03 11400   0.382E-01    0.122E+00
DAV:  83    -0.720491398798E+03    0.22029E-02   -0.21389E-03  8385   0.225E-01    0.112E+00
DAV:  84    -0.720489999246E+03    0.13996E-02   -0.13747E-03  9345   0.173E-01    0.101E+00
DAV:  85    -0.720488789122E+03    0.12101E-02   -0.13461E-03 10440   0.205E-01    0.919E-01
DAV:  86    -0.720487349125E+03    0.14400E-02   -0.22925E-03  8400   0.275E-01    0.773E-01
DAV:  87    -0.720486459168E+03    0.88996E-03   -0.16033E-02 11145   0.668E-01    0.530E-01
DAV:  88    -0.720486433368E+03    0.25801E-04   -0.35838E-03 10875   0.281E-01    0.409E-01
DAV:  89    -0.720486451278E+03   -0.17911E-04   -0.59149E-04  7470   0.136E-01    0.357E-01
DAV:  90    -0.720486469345E+03   -0.18067E-04   -0.24782E-04  6795   0.126E-01
   1 F= -.72048647E+03 E0= -.72040762E+03  d E =-.157703E+00

  FREE ENERGIE OF THE ION-ELECTRON SYSTEM (eV)
  ---------------------------------------------------
  free  energy   TOTEN  =      -720.48646935 eV

  energy  without entropy=     -720.32876632  energy(sigma->0) =     -720.40761783

 dipolmoment           0.000000      0.000000     -0.123348 electrons x Angstroem

 POSITION                                       TOTAL-FORCE (eV/Angst)
 -----------------------------------------------------------------------------------
      3.59857      5.62539     22.36428        -0.005065      0.032299      0.190021
      2.13137      2.97977     20.26223        -0.074723      0.072748     -0.088436
      3.81007      5.36781     21.46082        -0.115753     -0.004999     -0.185745
      2.42972      1.67711     10.77370         0.024848      0.017949     -0.014237
     11.18839      7.72118     18.41668        -0.044739      0.009577      0.055810
      8.68793      5.99680      8.36981        -0.095849     -0.065513     -0.226860
      5.23241      7.19729      8.99403         0.080919      0.086284      0.083081
      8.58504      2.34014      8.99403         0.109662      0.041935      0.081542
      3.21503      4.26163      9.22858        -0.217368      0.011043      0.128518
      5.12477      1.49487      9.22858        -0.067986     -0.205433      0.122576
     10.77667      7.43855     10.91002        -0.012335     -0.010649      0.147940
      6.22382      4.29596     11.15258         0.103658      0.074408      0.070573
      5.16582      7.41658     12.92749         0.074305      0.020627     -0.012988
      8.76647      2.20011     12.92749         0.066474      0.074932     -0.026767
      5.26481      1.39782     12.96538        -0.024673      0.028189     -0.016404
      3.17394      4.42699     12.96538         0.030877     -0.027035     -0.009697
      8.11947      5.60443     13.84740        -0.044456     -0.017577      0.069671
      5.57228      3.84624     15.38051         0.043280     -0.014827     -0.069191
      1.92758      5.02368     16.26252         0.029137      0.001417     -0.035067
      5.38075      0.02087     16.26252         0.034356     -0.000951     -0.004139
      8.52593      2.03408     16.30041         0.015618     -0.024427     -0.055309
      4.92529      7.25056     16.30041        -0.053277     -0.003343     -0.027995
      7.48462      5.18237     18.04504        -0.140032     -0.188845     -0.081060
      2.90685      2.02789     18.38505         0.056247      0.057510     -0.024181
     10.51796      5.16721     20.00673         0.275700      0.141896     -0.060681
      8.53075      7.98289     20.00017         0.106161      0.009501      0.004614
      5.04114      7.04692     20.20292        -0.075370     -0.107000      0.057757
      8.54350      2.22445     20.13631         0.044197     -0.073647      0.027849
      5.10237      3.54149     20.87173        -0.084597      0.082567     -0.038952
      6.13996      4.23808      8.01164        -0.092671     -0.066302      0.040885
      7.55927      7.14007     11.05655         0.057053     -0.066070     -0.031182
      9.35667      4.53607     11.05655        -0.037654      0.070995     -0.027103
     10.79829      7.45347     14.21252         0.045461      0.032175     -0.132680
      2.89347      1.99720     15.01538        -0.018746     -0.014743      0.110844
      4.35055      4.87410     18.13637         0.021859     -0.046311     -0.039688
      6.13239      2.30408     18.16855         0.006913      0.111555      0.025228
      7.64873      5.22368     21.19448        -0.021432     -0.039938     -0.008547
 -----------------------------------------------------------------------------------
    total drift:                                0.006219      0.014620      0.048313
```

For H₂O alone:

```
  FREE ENERGIE OF THE ION-ELECTRON SYSTEM (eV)
  ---------------------------------------------------
  free  energy   TOTEN  =       -15.06444121 eV

  energy  without entropy=      -15.06444121  energy(sigma->0) =      -15.06444121
```

So E = −720.4076 − (−701.2286) − (−15.0644) = −4.115 eV, against PET-MAD's −3.963. The largest force on the molecule's atoms is 0.22 eV/Å.

With H₂O:

```
       N       E                     dE             d eps       ncg     rms          rms(c)
DAV:   1    -0.721878996721E+03   -0.72188E+03   -0.32415E+01 10950   0.265E+01    0.223E+01
DAV:   2    -0.917301293417E+03   -0.19542E+03   -0.53922E+02 11670   0.696E+01    0.862E+01
DAV:   3    -0.732507920716E+03    0.18479E+03   -0.31317E+02 11490   0.101E+02    0.433E+01
DAV:   4    -0.721105790826E+03    0.11402E+02   -0.10849E+02 11295   0.316E+01    0.256E+01
DAV:   5    -0.719188768059E+03    0.19170E+01   -0.14090E+01 11985   0.146E+01    0.176E+01
DAV:   6    -0.718694518384E+03    0.49425E+00   -0.27634E+00 12465   0.677E+00    0.152E+01
DAV:   7    -0.718436190154E+03    0.25833E+00   -0.92438E-01 12480   0.455E+00    0.134E+01
DAV:   8    -0.717709046818E+03    0.72714E+00   -0.68699E+00 12360   0.648E+00    0.897E+00
DAV:   9    -0.717780524136E+03   -0.71477E-01   -0.11446E+00 11175   0.325E+00    0.866E+00
DAV:  10    -0.717706375737E+03    0.74148E-01   -0.83217E-01 11820   0.256E+00    0.720E+00
DAV:  11    -0.717543918820E+03    0.16246E+00   -0.15538E+00 11685   0.360E+00    0.594E+00
DAV:  12    -0.717494218284E+03    0.49701E-01   -0.31920E-01 11970   0.206E+00    0.509E+00
DAV:  13    -0.717492823028E+03    0.13953E-02   -0.84302E-02 12270   0.146E+00    0.468E+00
DAV:  14    -0.717445162457E+03    0.47661E-01   -0.13557E-01 11265   0.127E+00    0.352E+00
DAV:  15    -0.717427283400E+03    0.17879E-01   -0.77586E-02 11460   0.984E-01    0.268E+00
DAV:  16    -0.717419894075E+03    0.73893E-02   -0.61549E-02 11775   0.855E-01    0.184E+00
DAV:  17    -0.717415728723E+03    0.41654E-02   -0.50238E-02 11370   0.111E+00    0.114E+00
DAV:  18    -0.717415845955E+03   -0.11723E-03   -0.55727E-02 11715   0.875E-01    0.601E-01
DAV:  19    -0.717416110805E+03   -0.26485E-03   -0.12365E-02 11265   0.487E-01    0.513E-01
DAV:  20    -0.717415373901E+03    0.73690E-03   -0.29338E-03  9615   0.394E-01    0.432E-01
DAV:  21    -0.717415005610E+03    0.36829E-03   -0.47248E-03 10935   0.358E-01    0.295E-01
DAV:  22    -0.717415608439E+03   -0.60283E-03   -0.24416E-03 10020   0.261E-01    0.367E-01
DAV:  23    -0.717415698910E+03   -0.90471E-04   -0.47813E-04  7275   0.129E-01    0.385E-01
DAV:  24    -0.717415415266E+03    0.28364E-03   -0.40126E-04  6090   0.114E-01    0.308E-01
DAV:  25    -0.717415131610E+03    0.28366E-03   -0.11411E-03  7815   0.126E-01    0.155E-01
DAV:  26    -0.717415155036E+03   -0.23425E-04   -0.13583E-04  6060   0.102E-01
   1 F= -.71741516E+03 E0= -.71733882E+03  d E =-.152672E+00

  FREE ENERGIE OF THE ION-ELECTRON SYSTEM (eV)
  ---------------------------------------------------
  free  energy   TOTEN  =      -717.41515504 eV

  energy  without entropy=     -717.26248282  energy(sigma->0) =     -717.33881893

 dipolmoment           0.000000      0.000000     -0.331773 electrons x Angstroem

 POSITION                                       TOTAL-FORCE (eV/Angst)
 -----------------------------------------------------------------------------------
      5.37944      2.92031     24.01010        -0.005194     -0.062260     -0.031317
      6.16634      4.10916     23.35277        -0.049824     -0.024304     -0.051782
      5.33028      3.59414     23.32414         0.017523      0.071256      0.139984
      2.42972      1.67711     10.77370         0.029196      0.019902     -0.026357
     11.19924      7.70907     18.39110        -0.008429      0.030048      0.029320
      8.68793      5.99680      8.36981        -0.113670     -0.078910     -0.238678
      5.23241      7.19729      8.99403         0.088941      0.089438      0.072317
      8.58504      2.34014      8.99403         0.115138      0.050902      0.072384
      3.21503      4.26163      9.22858        -0.217607      0.007165      0.116347
      5.12477      1.49487      9.22858        -0.070506     -0.206160      0.116392
     10.77667      7.43855     10.91002        -0.003696     -0.003173      0.170898
      6.22382      4.29596     11.15258         0.101471      0.069896      0.074775
      5.16582      7.41658     12.92749         0.077076      0.021822     -0.004358
      8.76647      2.20011     12.92749         0.047098      0.064515     -0.004628
      5.26481      1.39782     12.96538        -0.015586      0.006526     -0.043649
      3.17394      4.42699     12.96538         0.001996     -0.018034     -0.043204
      8.11947      5.60443     13.84740        -0.016883     -0.014694      0.039767
      5.57228      3.84624     15.38051         0.024996      0.035093     -0.158378
      1.92758      5.02368     16.26252         0.045686      0.005397     -0.014368
      5.38075      0.02087     16.26252         0.020886      0.042656     -0.024325
      8.52593      2.03408     16.30041        -0.103365     -0.034100     -0.025592
      4.92529      7.25056     16.30041        -0.049873     -0.078884     -0.031618
      7.49435      5.17140     18.02681        -0.212286     -0.144507      0.026597
      2.91719      2.01867     18.31422         0.111198      0.048107     -0.236872
     10.50524      5.16726     19.96757         0.169906      0.074268     -0.059156
      8.56393      7.98032     19.95710         0.148573      0.188216     -0.067627
      5.09298      7.11712     20.12503        -0.091145      0.001794      0.093576
      8.45955      2.22818     20.11308        -0.055169     -0.110424      0.092721
      5.07123      3.48890     20.98125        -0.019308     -0.042109     -0.120066
      6.13996      4.23808      8.01164        -0.086510     -0.060188      0.035768
      7.55927      7.14007     11.05655         0.059777     -0.070739     -0.030777
      9.35667      4.53607     11.05655        -0.045541      0.080582     -0.030653
     10.79829      7.45347     14.21252         0.037891      0.022790     -0.145108
      2.89347      1.99720     15.01538        -0.040980     -0.025649      0.083320
      4.35181      4.88019     18.15950         0.061162     -0.050030      0.052645
      6.09805      2.34658     18.14984        -0.017165      0.025700      0.107792
      7.61948      5.25329     21.15823         0.064222      0.068090      0.063908
 -----------------------------------------------------------------------------------
    total drift:                                0.015498      0.021237      0.058273
```

So E = −717.3388 − (−701.2286) − (−15.0644) = −1.046 eV, against PET-MAD's −1.081. The largest force on the molecule's atoms is 0.16 eV/Å.

### Result

| Molecule | PET-MAD (eV) | DFT at that geometry, where checked (eV) | Closest contacts (Å) |
| --- | --- | --- | --- |
| CO₂ | −4.53 | −4.66 | O–Y 2.12, C–Y 2.29 |
| CO | −4.00 | −4.29 | O–Y 2.20, C–Y 2.27 |
| H₂O, split | −3.96 | −4.11 | H–Y 2.21, O–Y 2.31 |
| NH₃ | −1.21 |  | N–Y 2.47, H–Y 2.97 |
| H₂O | −1.08 | −1.05 | O–Y 2.36, H–Y 2.68 |

DFT differs from PET-MAD by −0.14, −0.28, −0.15 and +0.04 eV. The largest in size, 0.28 eV, is taken as PET-MAD's error bar for the molecules that were checked.

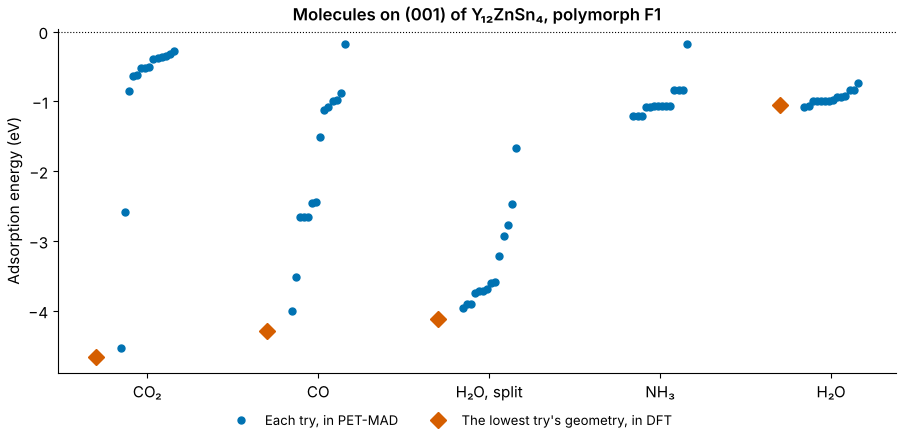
The adsorption energy at the end of each try that counts. Below zero the molecule is bound.

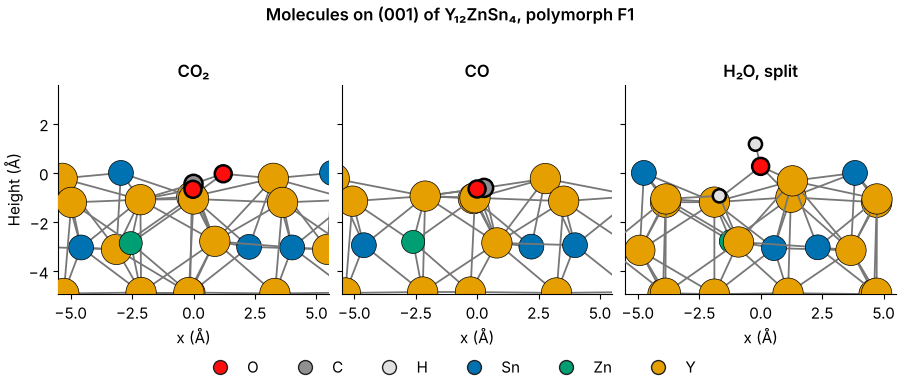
The geometries of the most strongly bound molecules in PET-MAD, seen along y, with a slice of the slab 7.2 Å deep. The molecule's atoms have heavy outlines and are drawn in front, and heights are from the face's outermost atom, which can lie outside the slice.

### Limits

These are static energies at 0 K for one molecule in each cell, with no zero-point energy or entropy. No barrier to splitting was calculated, and a search from random starts can miss the lowest site. Molecules with a spin, such as O₂, were left out, as PET-MAD has none.
